# Simulated properties of RbMg2Tl4HgI10, polymorph F1 (part 1 of 3)

The nominal charges in RbMg2Tl4HgI10 are Rb +1, Mg +2, Tl +1, Hg +1 and I -1. A structure search gave the polymorphs and their orderings their names. “The learned potential” is the interatomic potential of that search. PET-MAD and PET-OMat are open learned potentials, and are named wherever they're used. Our DFT code, like VASP, is a plane-wave DFT code. These logs supplement a report on the compound, whose other calculations supply the inputs that aren't derived here.

F1-1, one ordering of polymorph F1, as relaxed in r²SCAN+rVV10 with no U, in fractional coordinates:
P2; a 10.515, b 13.057, c 10.532, α 90.0, β 103.7, γ 90.0
Rb 1d 0.500 0.511 0.500
Rb 1a 0.000 0.512 0.000
Mg 2e 0.751 0.773 0.744
Mg 2e 0.751 0.254 0.745
Tl 2e 0.357 0.276 0.857
Tl 2e 0.141 0.754 0.641
Tl 1d 0.500 0.017 0.500
Tl 1c 0.500 0.613 0.000
Tl 1c 0.500 0.902 0.000
Tl 1b 0.000 0.391 0.500
Hg 2e 0.076 0.015 0.919
I 2e 0.848 0.930 0.630
I 2e 0.310 0.254 0.520
I 2e 0.195 0.759 0.989
I 2e 0.650 0.419 0.850
I 2e 0.745 0.513 0.253
I 2e 0.755 0.013 0.241
I 2e 0.016 0.268 0.809
I 2e 0.482 0.772 0.690
I 2e 0.148 0.605 0.354
I 2e 0.368 0.098 0.159
Rb has 10 I at 3.80–4.20 Å; Mg has 4 I at 2.70–2.75 Å; Tl has 8 or 10 I at 3.39–4.26 Å; Hg has 1 I at 2.72 Å.
By those neighbours, the Rb polyhedra share corners and edges with one another and form sheets; no two Mg share an anion; the Tl polyhedra share corners and faces with one another and form a three-dimensional network; no two Hg share an anion. All the bonds between cations and anions together form a three-dimensional network.

F1-2, an ordering of polymorph F1, as relaxed in r²SCAN+rVV10 with no U, in fractional coordinates:
P1; a 10.491, b 10.523, c 13.045, α 90.0, β 90.0, γ 103.6
Rb 0.264 0.217 0.490
Rb 0.264 0.217 0.986
Mg 0.007 0.966 0.232
Mg 0.007 0.967 0.742
Mg 0.522 0.469 0.232
Mg 0.521 0.468 0.742
Tl 0.763 0.719 0.494
Tl 0.403 0.863 0.722
Tl 0.622 0.080 0.250
Tl 0.125 0.572 0.722
Tl 0.907 0.356 0.250
Tl 0.264 0.717 0.386
Tl 0.264 0.717 0.097
Tl 0.764 0.218 0.608
Hg 0.688 0.798 0.987
Hg 0.840 0.636 0.987
I 0.910 0.081 0.075
I 0.458 0.203 0.741
I 0.572 0.736 0.245
I 0.106 0.860 0.576
I 0.024 0.460 0.487
I 0.009 0.475 0.987
I 0.505 0.974 0.487
I 0.519 0.960 0.987
I 0.742 0.905 0.728
I 0.276 0.023 0.232
I 0.786 0.531 0.727
I 0.253 0.412 0.232
I 0.071 0.232 0.742
I 0.624 0.372 0.400
I 0.403 0.566 0.899
I 0.956 0.699 0.246
I 0.618 0.354 0.075
I 0.423 0.575 0.577
I 0.126 0.869 0.899
I 0.905 0.063 0.400
Rb has 10 I at 3.78–4.23 Å; Mg has 4 I at 2.70–2.75 Å; Tl has 8 or 10 I at 3.36–4.29 Å; Hg has 1 I at 2.73 Å.
By those neighbours, the Rb polyhedra share edges with one another and form chains; no two Mg share an anion; the Tl polyhedra share corners and faces with one another and form a three-dimensional network; no two Hg share an anion. All the bonds between cations and anions together form a three-dimensional network.

A calculation below may use another cell or other axes, or relax the structure again.

## Charges and bonding of RbMg2Tl4HgI10 in polymorph F1

Values are weighted means over 2 orderings of this polymorph, ordering F1-1 (P2) (72%) and ordering F1-2 (P1) (27%), which together stand for 99% of its weight at 300 K. Each one's share includes the orderings that it stands for, which have no DFT of their own.

Bader's analysis divides space at the surfaces across which the electron density has no gradient, so that each nucleus has a basin. The basins were found in the density of all electrons, rebuilt from the projector-augmented waves, with the weights of Yu and Trinkle in critic2. The smooth valence density was then added up in them, since a grid can't resolve the cusps at the nuclei.

### Ordering F1-1 (P2)

The cell has 36 atoms, and these vectors in Å, which fix the axes x, y and z and all fractional coordinates: a₁ = (10.5151, -0.0308, -0.0001); a₂ = (2.5294, 10.2237, -0.0009); a₃ = (0.0001, 0.0022, 13.0566). The density is that of r²SCAN+rVV10 in VASP at 600 eV, on a 3×3×2 mesh of k-points, and is tabulated on a grid of 180×180×240 points.

```
       N       E                     dE             d eps       ncg     rms          rms(c)
DAV:   1    -0.108693205897E+04   -0.10869E+04   -0.15354E-04  5505   0.314E-02    0.904E-02
DAV:   2    -0.108693205973E+04   -0.76242E-06   -0.79122E-06  3405   0.186E-02    0.864E-02
DAV:   3    -0.108693206339E+04   -0.36578E-05   -0.87791E-06  3525   0.230E-02    0.180E-02
DAV:   4    -0.108693206207E+04    0.13236E-05   -0.34338E-06  2730   0.178E-02    0.609E-03
DAV:   5    -0.108693206148E+04    0.58879E-06   -0.30041E-06  2715   0.115E-02
   1 F= -.10869321E+04 E0= -.10869321E+04  d E =-.129903E-35
```

This is critic2's table, with the atoms in order of atomic number. Volumes are in bohr³, each of 0.14818 Å³. The last column has the valence electrons in each basin, and the columns cp, ncp and mult, which label the sites, aren't used. Nor are Pop and Lap, the sums of the whole density and its Laplacian, which the cusps spoil.

```
* Integrated atomic properties
# Integrable properties 1 to 4
# Id   cp   ncp   Name  Z   mult     Volume            Pop             Lap          electrons
  1    1    1      Mg   12  --   5.02536596E+01  1.02581228E+01 -6.66053768E-01  4.05580673E-01
  2    2    2      Mg   12  --   4.99089107E+01  1.04427055E+01 -2.01639389E-01  4.03077067E-01
  3    3    3      Mg   12  --   5.02518388E+01  1.03290804E+01  2.49630712E-01  4.05593184E-01
  4    4    4      Mg   12  --   4.99062766E+01  1.04664192E+01  1.36010977E-01  4.03065442E-01
  5    5    5      Rb   37  --   2.07170858E+02  3.46833272E+01  6.05414927E-01  8.15210405E+00
  6    6    6      Rb   37  --   2.02822480E+02  3.57002875E+01  3.99417024E-01  8.15692845E+00
  7    7    7      I    53  --   3.53165525E+02  6.40863061E+01 -6.03245674E-01  7.70862590E+00
  8    8    8      I    53  --   3.56725036E+02  5.23025583E+01  1.03857381E+00  7.73945258E+00
  9    9    9      I    53  --   3.34729263E+02  5.22530611E+01 -1.36943961E-01  7.72807795E+00
  10   10   10     I    53  --   3.40799206E+02  5.20518595E+01 -1.39250875E-01  7.74703650E+00
  11   11   11     I    53  --   3.24725125E+02  5.19893245E+01  2.74506344E-01  7.64153445E+00
  12   12   12     I    53  --   3.04142162E+02  5.43772343E+01 -6.28284811E-01  7.35949938E+00
  13   13   13     I    53  --   3.24654882E+02  5.32777964E+01 -5.39124656E-01  7.64116923E+00
  14   14   14     I    53  --   3.04302962E+02  5.16660031E+01  6.83742436E-01  7.35928829E+00
  15   15   15     I    53  --   3.50129058E+02  5.22046980E+01 -2.70030703E+00  7.72365254E+00
  16   16   16     I    53  --   3.38193097E+02  5.27815775E+01  1.64075487E+00  7.73840574E+00
  17   17   17     I    53  --   3.50213353E+02  5.21201504E+01  5.72347106E-01  7.72373172E+00
  18   18   18     I    53  --   3.38153072E+02  5.19780628E+01 -2.63714405E+00  7.73837657E+00
  19   19   19     I    53  --   3.56767876E+02  5.22569596E+01  1.58464153E+00  7.73928644E+00
  20   20   20     I    53  --   3.46031210E+02  5.23044877E+01  3.26349626E-01  7.75299745E+00
  21   21   21     I    53  --   3.27836383E+02  5.19314770E+01 -2.91830527E-01  7.71484284E+00
  22   22   22     I    53  --   3.34592114E+02  5.25666386E+01 -1.21358317E+00  7.72799665E+00
  23   23   23     I    53  --   3.53366256E+02  5.20603712E+01  1.15650271E+00  7.70904195E+00
  24   24   24     I    53  --   3.40806417E+02  5.22075831E+01 -5.71398478E-01  7.74701997E+00
  25   25   25     I    53  --   3.27688067E+02  5.23901370E+01  3.40630687E-01  7.71462980E+00
  26   26   26     I    53  --   3.46123548E+02  5.39646108E+01 -1.38981677E+00  7.75307450E+00
  27   27   27     Hg   80  --   1.95995546E+02  7.84247142E+01 -2.81014744E+00  1.96893364E+01
  28   28   28     Hg   80  --   1.96016403E+02  7.49675559E+01  2.33306360E+00  1.96894242E+01
  29   29   29     Tl   81  --   2.10619650E+02  8.02134930E+01  9.08884865E-01  1.43833620E+01
  30   30   30     Tl   81  --   2.10266418E+02  7.90303811E+01  6.93205479E-01  1.43799558E+01
  31   31   31     Tl   81  --   2.10666231E+02  7.80406333E+01 -5.78517018E-01  1.43833599E+01
  32   32   32     Tl   81  --   2.10252673E+02  8.16132575E+01  2.30930408E+00  1.43798512E+01
  33   33   33     Tl   81  --   2.29436596E+02  7.81329450E+01 -2.37570140E-01  1.43384892E+01
  34   34   34     Tl   81  --   2.15792146E+02  7.85813864E+01 -1.27170591E-01  1.43802200E+01
  35   35   35     Tl   81  --   2.08169734E+02  7.58479160E+01  2.76700164E-01  1.43856427E+01
  36   36   36     Tl   81  --   2.28277921E+02  7.81510076E+01 -5.76525776E-02  1.43562693E+01
------------------------------------------------------------------------------------------------
  Sum                            9.47895196E+03  1.95565413E+03 -4.25759705E-11  3.26000000E+02
```

critic2 took 23.8 s, reading the grids included, with 16 threads (Intel(R) Xeon(R) Processor).

The basins hold 326.000 of the cell's 326 valence electrons, and fill 1404.64 of its 1404.64 Å³. An atom's charge is the valence count that the calculation gives it, less the electrons N in its basin. Its radius is that of a sphere of the basin's volume.

| Site | Atoms | Fractional position | Valence | N | Charge (e) | Volume (Å³) | Radius (Å) |
| --- | --- | --- | --- | --- | --- | --- | --- |
| Rb1 | 1 | 0.264 0.782 0.511 | 9 | 8.152 | +0.848 | 30.70 | 1.94 |
| Rb2 | 1 | 0.765 0.282 0.512 | 9 | 8.157 | +0.843 | 30.06 | 1.93 |
| Mg1 | 2 | 0.014 0.026 0.773 | 2 | 0.406 | +1.594 | 7.45 | 1.21 |
| Mg2 | 2 | 0.013 0.027 0.254 | 2 | 0.403 | +1.597 | 7.40 | 1.21 |
| Tl1 | 2 | 0.407 0.139 0.276 | 15 | 14.383 | +0.617 | 31.21 | 1.95 |
| Tl2 | 2 | 0.624 0.924 0.754 | 15 | 14.380 | +0.620 | 31.16 | 1.95 |
| Tl3 | 1 | 0.265 0.782 0.017 | 15 | 14.338 | +0.662 | 34.00 | 2.01 |
| Tl4 | 1 | 0.265 0.282 0.613 | 15 | 14.380 | +0.620 | 31.98 | 1.97 |
| Tl5 | 1 | 0.265 0.282 0.902 | 15 | 14.386 | +0.614 | 30.85 | 1.95 |
| Tl6 | 1 | 0.765 0.782 0.391 | 15 | 14.356 | +0.644 | 33.83 | 2.01 |
| Hg | 2 | 0.689 0.201 0.015 | 20 | 19.689 | +0.311 | 29.05 | 1.91 |
| I1 | 2 | 0.917 0.912 0.930 | 7 | 7.709 | -0.709 | 52.35 | 2.32 |
| I2 | 2 | 0.454 0.802 0.254 | 7 | 7.739 | -0.739 | 52.86 | 2.33 |
| I3 | 2 | 0.569 0.272 0.759 | 7 | 7.728 | -0.728 | 49.59 | 2.28 |
| I4 | 2 | 0.114 0.132 0.419 | 7 | 7.747 | -0.747 | 50.50 | 2.29 |
| I5 | 2 | 0.019 0.535 0.513 | 7 | 7.641 | -0.641 | 48.11 | 2.26 |
| I6 | 2 | 0.009 0.523 0.013 | 7 | 7.359 | -0.359 | 45.08 | 2.21 |
| I7 | 2 | 0.748 0.091 0.268 | 7 | 7.724 | -0.724 | 51.89 | 2.31 |
| I8 | 2 | 0.282 0.972 0.772 | 7 | 7.738 | -0.738 | 50.11 | 2.29 |
| I9 | 2 | 0.617 0.636 0.605 | 7 | 7.753 | -0.753 | 51.28 | 2.30 |
| I10 | 2 | 0.397 0.441 0.098 | 7 | 7.715 | -0.715 | 48.57 | 2.26 |

For an error bar the charges were found again in r²SCAN with lighter settings: 500 eV, a 1×1×1 mesh, a grid of 150×150×180 points and no rVV10.

```
* Integrated atomic properties
# Integrable properties 1 to 4
# Id   cp   ncp   Name  Z   mult     Volume            Pop             Lap          electrons
  1    1    1      Mg   12  --   5.04929459E+01  1.12560170E+01 -1.78417010E+00  4.06541784E-01
  2    2    2      Mg   12  --   5.02319564E+01  1.06840791E+01 -5.43489242E-02  4.04423225E-01
  3    3    3      Mg   12  --   5.04905679E+01  1.04727631E+01 -6.26952551E-01  4.06527522E-01
  4    4    4      Mg   12  --   5.02236223E+01  1.01813585E+01 -1.74668874E-01  4.04274127E-01
  5    5    5      Rb   37  --   2.07141149E+02  3.53870154E+01  5.45797380E-01  8.14847034E+00
  6    6    6      Rb   37  --   2.02739964E+02  3.50058950E+01 -2.03344727E-02  8.15374227E+00
  7    7    7      I    53  --   3.53139111E+02  5.13923051E+01  6.88754864E-01  7.70185125E+00
  8    8    8      I    53  --   3.56534856E+02  5.23121387E+01  2.58234146E+00  7.74026610E+00
  9    9    9      I    53  --   3.34911394E+02  5.11376115E+01  1.46349842E+00  7.72843217E+00
  10   10   10     I    53  --   3.40415627E+02  5.19129173E+01  2.21692475E-01  7.74215633E+00
  11   11   11     I    53  --   3.24934163E+02  5.21961506E+01 -1.77461567E-01  7.65682056E+00
  12   12   12     I    53  --   3.04210912E+02  5.10318587E+01 -7.42963855E-02  7.36455964E+00
  13   13   13     I    53  --   3.24862900E+02  5.09638349E+01  9.21131464E-02  7.65648167E+00
  14   14   14     I    53  --   3.04371000E+02  5.30233889E+01  7.31682060E-01  7.36432332E+00
  15   15   15     I    53  --   3.49961926E+02  5.21723427E+01 -4.94627526E-01  7.72373031E+00
  16   16   16     I    53  --   3.38455274E+02  5.37413367E+01 -8.12217121E+00  7.73886400E+00
  17   17   17     I    53  --   3.50048429E+02  6.10262706E+01  1.31353045E+00  7.72391214E+00
  18   18   18     I    53  --   3.38411947E+02  8.71983612E+01  6.48209029E+00  7.73876003E+00
  19   19   19     I    53  --   3.56575971E+02  5.21157906E+01 -1.76124718E+00  7.74009368E+00
  20   20   20     I    53  --   3.45531149E+02  5.18286578E+01 -2.68709743E-01  7.74725120E+00
  21   21   21     I    53  --   3.27564815E+02  5.14090522E+01 -1.65034979E-01  7.71018042E+00
  22   22   22     I    53  --   3.34769324E+02  5.22935265E+01  2.13706190E+00  7.72826621E+00
  23   23   23     I    53  --   3.53341487E+02  5.23436306E+01  1.64083540E-01  7.70231948E+00
  24   24   24     I    53  --   3.40423833E+02  5.17467970E+01 -1.75964907E-02  7.74216413E+00
  25   25   25     I    53  --   3.27413861E+02  5.13727466E+01 -3.02115687E-01  7.70991588E+00
  26   26   26     I    53  --   3.45623426E+02  5.37341918E+01 -6.71597827E-01  7.74733843E+00
  27   27   27     Hg   80  --   1.96037464E+02  7.43695239E+01 -4.86830767E-01  1.96907846E+01
  28   28   28     Hg   80  --   1.96060746E+02  7.43906224E+01 -6.41606799E-01  1.96908676E+01
  29   29   29     Tl   81  --   2.10790220E+02  8.22348622E+01 -1.72639192E+00  1.43853073E+01
  30   30   30     Tl   81  --   2.10452225E+02  7.34890828E+01 -1.05004893E+00  1.43813951E+01
  31   31   31     Tl   81  --   2.10835035E+02  7.71298910E+01  1.84712385E-01  1.43852403E+01
  32   32   32     Tl   81  --   2.10439955E+02  8.18360014E+01  1.60014823E+00  1.43813129E+01
  33   33   33     Tl   81  --   2.29060150E+02  8.10032195E+01  4.54804311E-01  1.43374140E+01
  34   34   34     Tl   81  --   2.15345244E+02  7.62632633E+01 -3.22429861E-01  1.43745142E+01
  35   35   35     Tl   81  --   2.08237509E+02  7.42107793E+01  3.91365584E-01  1.43865532E+01
  36   36   36     Tl   81  --   2.28871797E+02  7.41272290E+01 -1.11034699E-01  1.43549462E+01
------------------------------------------------------------------------------------------------
  Sum                            9.47895196E+03  1.96699451E+03 -2.92049440E-11  3.26000002E+02
```

critic2 took 9.8 s, reading the grids included, with 16 threads (Intel(R) Xeon(R) Processor).

Then they were found with those settings in the hybrid HSE06.

```
       N       E                     dE             d eps       ncg     rms          rms(c)
DAV:   1    -0.107766380971E+03   -0.10777E+03   -0.53960E+00   480   0.636E+00    0.513E+00
DAV:   2    -0.107868541094E+03   -0.10216E+00   -0.84839E-01   780   0.240E+00    0.711E+00
DAV:   3    -0.107868466922E+03    0.74172E-04   -0.40673E-02   900   0.448E-01    0.519E+00
DAV:   4    -0.107865331093E+03    0.31358E-02   -0.36439E-03   600   0.171E-01    0.386E+00
DAV:   5    -0.107863851055E+03    0.14800E-02   -0.11975E-03   480   0.120E-01    0.288E+00
DAV:   6    -0.107863142718E+03    0.70834E-03   -0.59493E-04   420   0.956E-02    0.215E+00
DAV:   7    -0.107862788397E+03    0.35432E-03   -0.33447E-04   420   0.817E-02    0.161E+00
DAV:   8    -0.107862611304E+03    0.17709E-03   -0.28801E-04   420   0.745E-02    0.121E+00
DAV:   9    -0.107862522479E+03    0.88825E-04   -0.19316E-04   420   0.689E-02    0.904E-01
DAV:  10    -0.107862480349E+03    0.42130E-04   -0.14523E-04   420   0.632E-02    0.675E-01
DAV:  11    -0.107862462685E+03    0.17663E-04   -0.10845E-04   420   0.529E-02    0.503E-01
DAV:  12    -0.107862456624E+03    0.60620E-05   -0.78586E-05   420   0.454E-02    0.373E-01
DAV:  13    -0.107862456398E+03    0.22579E-06   -0.60185E-05   420   0.409E-02    0.276E-01
DAV:  14    -0.107862458607E+03   -0.22094E-05   -0.46381E-05   420   0.345E-02
   1 F= -.10786246E+03 E0= -.10786246E+03  d E =-.209499E-60
```

```
* Integrated atomic properties
# Integrable properties 1 to 4
# Id   cp   ncp   Name  Z   mult     Volume            Pop             Lap          electrons
  1    1    1      Mg   12  --   5.14915909E+01  1.12756794E+01 -1.93576789E+00  4.24864900E-01
  2    2    2      Mg   12  --   5.12291740E+01  1.07038217E+01 -1.68030240E-01  4.22790039E-01
  3    3    3      Mg   12  --   5.14886124E+01  1.04923917E+01 -1.47903395E+00  4.24859130E-01
  4    4    4      Mg   12  --   5.12210223E+01  1.02010886E+01 -3.29970452E-01  4.22660068E-01
  5    5    5      Rb   37  --   2.07567849E+02  3.53889754E+01  7.05106781E-01  8.15004350E+00
  6    6    6      Rb   37  --   2.03136278E+02  3.50082233E+01 -1.71265090E-01  8.15562006E+00
  7    7    7      I    53  --   3.53197611E+02  5.13959492E+01  6.11433990E-01  7.70581074E+00
  8    8    8      I    53  --   3.56364626E+02  5.23133535E+01  2.57405423E+00  7.74194841E+00
  9    9    9      I    53  --   3.34824945E+02  5.11408756E+01  1.39217355E+00  7.73193232E+00
  10   10   10     I    53  --   3.40241228E+02  5.19138462E+01  1.74951670E-01  7.74359347E+00
  11   11   11     I    53  --   3.25188953E+02  5.22066016E+01 -1.85725466E-01  7.66754659E+00
  12   12   12     I    53  --   3.04651047E+02  5.10472959E+01 -7.74675677E-02  7.38018366E+00
  13   13   13     I    53  --   3.25118561E+02  5.09743259E+01  8.00821031E-02  7.66721185E+00
  14   14   14     I    53  --   3.04813268E+02  5.30388410E+01  6.85328346E-01  7.37994958E+00
  15   15   15     I    53  --   3.49761898E+02  5.21736891E+01 -3.75925574E-01  7.72558370E+00
  16   16   16     I    53  --   3.38339003E+02  5.37443478E+01 -7.66802774E+00  7.74202506E+00
  17   17   17     I    53  --   3.49849549E+02  6.10275824E+01  1.35279681E+00  7.72574133E+00
  18   18   18     I    53  --   3.38296249E+02  8.72013601E+01  7.09163764E+00  7.74193507E+00
  19   19   19     I    53  --   3.56405752E+02  5.21170302E+01 -1.63989377E+00  7.74176286E+00
  20   20   20     I    53  --   3.45332228E+02  5.18293879E+01 -2.78452253E-01  7.74852834E+00
  21   21   21     I    53  --   3.27588555E+02  5.14145328E+01 -1.14786470E-01  7.71573027E+00
  22   22   22     I    53  --   3.34681453E+02  5.22967869E+01  2.14672168E+00  7.73175977E+00
  23   23   23     I    53  --   3.53399548E+02  5.23472712E+01  1.70554714E-01  7.70625672E+00
  24   24   24     I    53  --   3.40249250E+02  5.17477383E+01 -6.68126242E-02  7.74360338E+00
  25   25   25     I    53  --   3.27438077E+02  5.13782347E+01 -2.78277282E-01  7.71547473E+00
  26   26   26     I    53  --   3.45424838E+02  5.37349315E+01 -6.66007753E-01  7.74860975E+00
  27   27   27     Hg   80  --   1.95303858E+02  7.43503682E+01 -4.32081110E-01  1.96715679E+01
  28   28   28     Hg   80  --   1.95326286E+02  7.43714164E+01 -5.72981720E-01  1.96716357E+01
  29   29   29     Tl   81  --   2.10457067E+02  8.22188939E+01 -1.67109428E+00  1.43692955E+01
  30   30   30     Tl   81  --   2.10086378E+02  7.34727212E+01 -1.02174751E+00  1.43649242E+01
  31   31   31     Tl   81  --   2.10501795E+02  7.71139229E+01  2.78932433E-01  1.43692296E+01
  32   32   32     Tl   81  --   2.10074385E+02  8.18195959E+01  1.68019162E+00  1.43648373E+01
  33   33   33     Tl   81  --   2.28607294E+02  8.09841601E+01  2.31250837E-01  1.43186363E+01
  34   34   34     Tl   81  --   2.14924400E+02  7.62460882E+01 -3.35490193E-01  1.43570684E+01
  35   35   35     Tl   81  --   2.07841555E+02  7.41929898E+01  3.82933943E-01  1.43693757E+01
  36   36   36     Tl   81  --   2.28527772E+02  7.41100719E+01 -8.93113942E-02  1.43374058E+01
------------------------------------------------------------------------------------------------
  Sum                            9.47895196E+03  1.96699439E+03 -2.77561307E-11  3.26000002E+02
```

The error bar is the root of the sum of the squares of the two changes in each element's mean. It covers the settings and the choice between these two functionals, and not the choice of how to divide space.

| Element | First run (e) | Lighter settings (e) | HSE06 (e) | ± |
| --- | --- | --- | --- | --- |
| Rb | +0.845 | +0.849 | +0.847 | 0.004 |
| Mg | +1.596 | +1.595 | +1.576 | 0.018 |
| Tl | +0.627 | +0.627 | +0.644 | 0.017 |
| Hg | +0.311 | +0.309 | +0.328 | 0.019 |
| I | -0.685 | -0.685 | -0.690 | 0.005 |

Hirshfeld's rule divides space otherwise. It shares the density at each point among the atoms in proportion to their free, neutral densities, and usually gives smaller charges. Here it was applied to the smooth valence density of the first run.

```
* Integrated atomic properties
# Integrable properties 1 to 4
# Id   cp   ncp   Name  Z   mult     Volume            Pop             Lap          electrons
  1    1    1      Mg   12  --   1.80725368E+02  1.16192947E+01  1.57211283E+00  1.75532295E+00
  2    2    2      Mg   12  --   1.83593792E+02  1.17994367E+01  1.57461268E+00  1.74844846E+00
  3    3    3      Mg   12  --   1.80740447E+02  1.16902603E+01  1.56730824E+00  1.75534531E+00
  4    4    4      Mg   12  --   1.83619344E+02  1.18231686E+01  1.57490994E+00  1.74845493E+00
  5    5    5      Rb   37  --   3.15773554E+02  3.53870372E+01  1.36402618E+00  8.82580410E+00
  6    6    6      Rb   37  --   3.09027374E+02  3.64086826E+01  1.37543129E+00  8.83432167E+00
  7    7    7      I    53  --   2.95889901E+02  6.35577043E+01 -6.56431273E-01  7.18813829E+00
  8    8    8      I    53  --   2.87812479E+02  5.17310748E+01 -7.73631176E-01  7.17880711E+00
  9    9    9      I    53  --   2.71922318E+02  5.16908453E+01 -7.50701407E-01  7.17734555E+00
  10   10   10     I    53  --   2.72301185E+02  5.14469354E+01 -8.55187124E-01  7.15601299E+00
  11   11   11     I    53  --   2.75274443E+02  5.15950477E+01 -6.14039409E-01  7.25859489E+00
  12   12   12     I    53  --   2.78318574E+02  5.41568811E+01 -1.50372618E-01  7.15186660E+00
  13   13   13     I    53  --   2.75237808E+02  5.28837953E+01 -6.13779391E-01  7.25849258E+00
  14   14   14     I    53  --   2.78441940E+02  5.14457687E+01 -1.48600453E-01  7.15178254E+00
  15   15   15     I    53  --   2.84276547E+02  5.16528839E+01 -7.13426413E-01  7.18275149E+00
  16   16   16     I    53  --   2.73027580E+02  5.22023331E+01 -8.03340155E-01  7.17058998E+00
  17   17   17     I    53  --   2.84338635E+02  5.15683611E+01 -7.13579745E-01  7.18284301E+00
  18   18   18     I    53  --   2.72990071E+02  5.13986960E+01 -8.03426290E-01  7.17044470E+00
  19   19   19     I    53  --   2.87848896E+02  5.16856350E+01 -7.73115947E-01  7.17878652E+00
  20   20   20     I    53  --   2.75868984E+02  5.16977296E+01 -8.53399043E-01  7.15962424E+00
  21   21   21     I    53  --   2.69307974E+02  5.13897399E+01 -7.03208680E-01  7.18256150E+00
  22   22   22     I    53  --   2.71818367E+02  5.20043762E+01 -7.50900965E-01  7.17723180E+00
  23   23   23     I    53  --   2.96041854E+02  5.15317143E+01 -6.50691387E-01  7.18848703E+00
  24   24   24     I    53  --   2.72307130E+02  5.16027091E+01 -8.54982635E-01  7.15604432E+00
  25   25   25     I    53  --   2.69199520E+02  5.18484941E+01 -7.02138688E-01  7.18244494E+00
  26   26   26     I    53  --   2.75936417E+02  5.33578606E+01 -8.54386229E-01  7.15969711E+00
  27   27   27     Hg   80  --   2.07837789E+02  7.85297530E+01 -1.81752819E-01  1.97842614E+01
  28   28   28     Hg   80  --   2.07836762E+02  7.50725296E+01 -1.78812454E-01  1.97842973E+01
  29   29   29     Tl   81  --   2.60367247E+02  8.06204235E+01  6.21582400E-01  1.47775046E+01
  30   30   30     Tl   81  --   2.60144903E+02  7.94380353E+01  6.27460135E-01  1.47748486E+01
  31   31   31     Tl   81  --   2.60410102E+02  7.84474873E+01  6.21589045E-01  1.47774313E+01
  32   32   32     Tl   81  --   2.60133852E+02  8.20209060E+01  6.27010043E-01  1.47747405E+01
  33   33   33     Tl   81  --   2.86924166E+02  7.85474638E+01  6.84283796E-01  1.47409131E+01
  34   34   34     Tl   81  --   2.64235704E+02  7.89757492E+01  5.93270926E-01  1.47626717E+01
  35   35   35     Tl   81  --   2.56005794E+02  7.62703002E+01  6.66165808E-01  1.47946012E+01
  36   36   36     Tl   81  --   2.93415133E+02  7.85550160E+01  6.30140972E-01  1.47484859E+01
------------------------------------------------------------------------------------------------
  Sum                            9.47895196E+03  1.95565413E+03 -6.49352905E-10  3.26000000E+02
```

critic2 took 39.0 s, reading the grids included, with 16 threads (Intel(R) Xeon(R) Processor).

| Element | Valence | Mean N | Hirshfeld charge (e) | Bader charge (e) |
| --- | --- | --- | --- | --- |
| Rb | 9 | 8.830 | +0.170 | +0.845 |
| Mg | 2 | 1.752 | +0.248 | +1.596 |
| Tl | 15 | 14.769 | +0.231 | +0.627 |
| Hg | 20 | 19.784 | +0.216 | +0.311 |
| I | 7 | 7.181 | -0.181 | -0.685 |

The nominal charges are oxidation states that were assumed with the composition, and not calculated, so they need not be this structure's. Against them the mean Bader charges are Rb +0.85 for +1 (85%), Mg +1.60 for +2 (80%), Tl +0.63 for +1 (63%), Hg +0.31 for +1 (31%) and I -0.69 for -1 (69%).

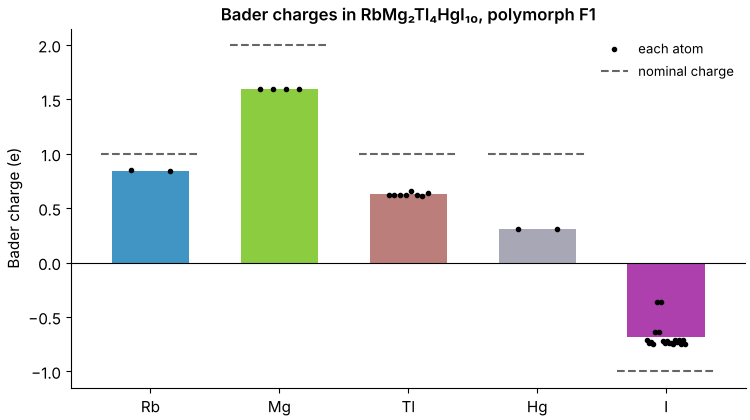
Ordering F1-1 (P2). The Bader charge of each atom (dots) and each element's mean (bars), with the assumed nominal charges (dashed).

Neighbours are pairs with no third atom in the sphere that they span, and within 1.2 times either atom's nearest distance, with each distance scaled by the two covalent radii. A contact with under a fifth of the density of the densest one between the same elements is left out, as is one whose line dips twice. Along each pair's straight line the density of all electrons was interpolated, and its least value found. That lies close to the bond critical point of an unbent bond. It is low where closed shells touch, and higher where electrons are shared. Its place divides the distance into two radii.

| Pair | Distance (Å) | In the cell | Least density (e/Å³) | First radius (Å) | Second radius (Å) |
| --- | --- | --- | --- | --- | --- |
| Hg–Hg | 2.594 | 1 | 0.519 | 1.30 | 1.30 |
| Hg–I6 | 2.723 | 2 | 0.442 | 1.31 | 1.42 |
| Mg1–I1 | 2.698 | 2 | 0.213 | 0.97 | 1.73 |
| Mg2–I7 | 2.708 | 2 | 0.203 | 0.97 | 1.73 |
| Mg2–I2 | 2.713 | 2 | 0.201 | 0.98 | 1.74 |
| Mg2–I10 | 2.719 | 2 | 0.198 | 0.98 | 1.74 |
| Mg1–I3 | 2.736 | 2 | 0.192 | 0.98 | 1.75 |
| Mg1–I8 | 2.740 | 1 | 0.190 | 0.99 | 1.75 |
| Mg1–I8 | 2.741 | 1 | 0.190 | 0.99 | 1.75 |
| Mg1–I9 | 2.744 | 2 | 0.190 | 0.99 | 1.76 |
| Mg2–I4 | 2.753 | 2 | 0.185 | 0.99 | 1.76 |
| Tl1–I5 | 3.388 | 2 | 0.134 | 1.59 | 1.80 |
| Tl2–I5 | 3.454 | 1 | 0.119 | 1.62 | 1.83 |
| Tl2–I5 | 3.456 | 1 | 0.119 | 1.62 | 1.83 |
| Tl1–I2 | 3.470 | 1 | 0.105 | 1.67 | 1.80 |
| Tl1–I2 | 3.471 | 1 | 0.105 | 1.67 | 1.80 |
| Tl4–I5 | 3.489 | 1 | 0.114 | 1.64 | 1.85 |
| Tl4–I5 | 3.490 | 1 | 0.114 | 1.64 | 1.85 |
| Tl1–I7 | 3.505 | 1 | 0.099 | 1.68 | 1.82 |
| Tl1–I7 | 3.506 | 1 | 0.099 | 1.68 | 1.82 |
| Tl5–I10 | 3.509 | 2 | 0.099 | 1.68 | 1.82 |
| Tl2–I8 | 3.517 | 2 | 0.097 | 1.69 | 1.83 |
| Tl5–I6 | 3.530 | 1 | 0.106 | 1.66 | 1.87 |
| Tl5–I6 | 3.531 | 1 | 0.106 | 1.66 | 1.87 |
| Tl4–I4 | 3.542 | 1 | 0.093 | 1.70 | 1.84 |
| Tl4–I4 | 3.543 | 1 | 0.092 | 1.70 | 1.84 |
| Tl2–I3 | 3.573 | 2 | 0.088 | 1.72 | 1.86 |
| Tl6–I7 | 3.596 | 2 | 0.092 | 1.69 | 1.91 |
| Tl2–I9 | 3.615 | 1 | 0.090 | 1.70 | 1.92 |
| Tl2–I9 | 3.616 | 1 | 0.090 | 1.70 | 1.92 |
| Tl2–I9 | 3.617 | 1 | 0.090 | 1.70 | 1.92 |
| Tl1–I4 | 3.618 | 2 | 0.089 | 1.70 | 1.92 |
| Tl2–I9 | 3.619 | 1 | 0.089 | 1.70 | 1.92 |
| Tl6–I5 | 3.628 | 1 | 0.088 | 1.71 | 1.92 |
| Tl6–I5 | 3.630 | 1 | 0.088 | 1.71 | 1.92 |
| Tl1–I4 | 3.631 | 2 | 0.087 | 1.71 | 1.92 |
| Tl5–I8 | 3.651 | 2 | 0.085 | 1.72 | 1.94 |
| Tl2–I6 | 3.674 | 1 | 0.081 | 1.73 | 1.95 |
| Tl2–I6 | 3.675 | 1 | 0.081 | 1.73 | 1.95 |
| Tl6–I2 | 3.681 | 1 | 0.079 | 1.73 | 1.95 |
| Tl6–I2 | 3.682 | 1 | 0.079 | 1.73 | 1.95 |
| Tl3–I10 | 3.687 | 2 | 0.078 | 1.73 | 1.95 |
| Tl2–I1 | 3.688 | 1 | 0.081 | 1.73 | 1.95 |
| Tl2–I1 | 3.689 | 1 | 0.080 | 1.73 | 1.96 |
| Tl5–I3 | 3.694 | 1 | 0.079 | 1.74 | 1.96 |
| Tl5–I3 | 3.695 | 1 | 0.079 | 1.74 | 1.96 |
| Tl6–I9 | 3.702 | 2 | 0.070 | 1.78 | 1.93 |
| Tl1–I6 | 3.703 | 1 | 0.077 | 1.74 | 1.96 |
| Tl1–I6 | 3.704 | 1 | 0.077 | 1.74 | 1.96 |
| Tl4–I3 | 3.706 | 1 | 0.077 | 1.74 | 1.96 |
| Tl4–I3 | 3.707 | 1 | 0.077 | 1.74 | 1.96 |
| Tl3–I2 | 3.721 | 2 | 0.074 | 1.75 | 1.97 |
| Tl1–I10 | 3.743 | 1 | 0.073 | 1.76 | 1.98 |
| Tl1–I10 | 3.744 | 1 | 0.073 | 1.76 | 1.98 |
| Tl3–I1 | 3.765 | 1 | 0.069 | 1.77 | 2.00 |
| Tl3–I1 | 3.767 | 1 | 0.069 | 1.77 | 2.00 |
| Tl3–I8 | 3.795 | 2 | 0.065 | 1.78 | 2.01 |
| Tl2–I1 | 3.817 | 1 | 0.065 | 1.79 | 2.02 |
| Tl2–I1 | 3.819 | 1 | 0.065 | 1.79 | 2.02 |
| Tl4–I8 | 3.842 | 2 | 0.061 | 1.81 | 2.04 |
| Tl1–I10 | 3.923 | 1 | 0.054 | 1.84 | 2.08 |
| Tl1–I10 | 3.926 | 1 | 0.054 | 1.85 | 2.08 |
| Tl2–Tl2 | 3.666 | 1 | 0.060 | 1.83 | 1.83 |
| Tl1–Tl1 | 3.715 | 1 | 0.057 | 1.86 | 1.86 |
| Tl4–Tl5 | 3.784 | 1 | 0.050 | 1.89 | 1.89 |
| Rb2–I7 | 3.803 | 1 | 0.048 | 1.71 | 2.09 |
| Rb2–I7 | 3.804 | 1 | 0.048 | 1.71 | 2.09 |
| Rb2–I3 | 3.829 | 1 | 0.045 | 1.72 | 2.11 |
| Rb2–I3 | 3.832 | 1 | 0.045 | 1.72 | 2.11 |
| Rb1–I4 | 3.837 | 1 | 0.045 | 1.73 | 2.11 |
| Rb2–I4 | 3.837 | 1 | 0.044 | 1.73 | 2.11 |
| Rb1–I4 | 3.838 | 1 | 0.044 | 1.73 | 2.11 |
| Rb2–I4 | 3.838 | 1 | 0.044 | 1.73 | 2.11 |
| Rb1–I9 | 3.859 | 1 | 0.043 | 1.74 | 2.12 |
| Rb1–I9 | 3.860 | 1 | 0.043 | 1.74 | 2.12 |
| Rb2–I9 | 3.871 | 1 | 0.042 | 1.74 | 2.13 |
| Rb2–I9 | 3.874 | 1 | 0.042 | 1.74 | 2.13 |
| Rb1–I2 | 3.926 | 1 | 0.039 | 1.77 | 2.16 |
| Rb1–I2 | 3.929 | 1 | 0.039 | 1.77 | 2.16 |
| Rb1–I8 | 3.982 | 2 | 0.034 | 1.79 | 2.19 |
| Rb1–I5 | 4.077 | 1 | 0.030 | 1.83 | 2.24 |
| Rb1–I5 | 4.080 | 1 | 0.030 | 1.84 | 2.24 |
| Rb2–I5 | 4.195 | 1 | 0.024 | 1.89 | 2.31 |
| Rb2–I5 | 4.202 | 1 | 0.024 | 1.89 | 2.31 |

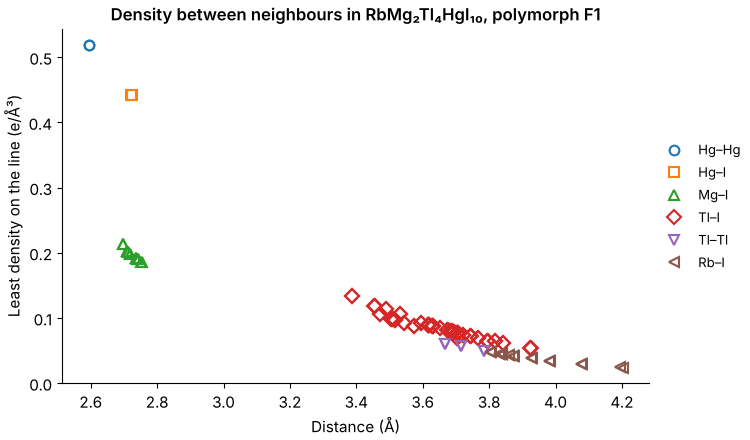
Ordering F1-1 (P2). The least electron density on the straight line between each pair of neighbours, against their distance.

This is the density in e/Å³ along the densest contact of each pair of elements, against the share of the way from the first atom to the second.

| Share | Hg–Hg, 2.59 Å | Hg–I, 2.72 Å | Mg–I, 2.70 Å | Tl–I, 3.39 Å | Tl–Tl, 3.67 Å | Rb–I, 3.80 Å |
| --- | --- | --- | --- | --- | --- | --- |
| 0.15 | 27.4 | 23.5 | 7.23 | 12.9 | 10.1 | 3.26 |
| 0.20 | 11.8 | 10.2 | 2.11 | 4.57 | 3.24 | 1.63 |
| 0.25 | 5.32 | 4.37 | 0.666 | 1.66 | 1.14 | 0.76 |
| 0.30 | 2.43 | 1.92 | 0.288 | 0.682 | 0.475 | 0.323 |
| 0.35 | 1.25 | 0.96 | 0.214 | 0.326 | 0.223 | 0.136 |
| 0.40 | 0.766 | 0.589 | 0.232 | 0.186 | 0.117 | 0.0662 |
| 0.45 | 0.571 | 0.46 | 0.288 | 0.138 | 0.0731 | 0.0483 |
| 0.50 | 0.519 | 0.447 | 0.371 | 0.141 | 0.0605 | 0.0583 |
| 0.55 | 0.571 | 0.503 | 0.486 | 0.184 | 0.0731 | 0.0917 |
| 0.60 | 0.766 | 0.626 | 0.65 | 0.273 | 0.117 | 0.158 |
| 0.65 | 1.25 | 0.843 | 0.894 | 0.424 | 0.223 | 0.276 |
| 0.70 | 2.43 | 1.3 | 1.38 | 0.674 | 0.475 | 0.478 |
| 0.75 | 5.32 | 2.74 | 2.88 | 1.16 | 1.14 | 0.828 |
| 0.80 | 11.8 | 8.18 | 8.53 | 2.83 | 3.24 | 1.72 |
| 0.85 | 27.4 | 24.6 | 25.2 | 11.2 | 10.1 | 6.54 |

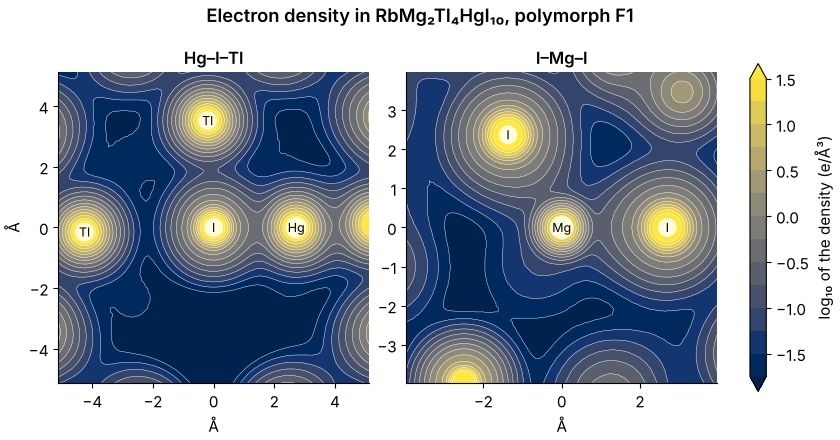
Ordering F1-1 (P2). The density of all electrons in planes through Hg–I–Tl and I–Mg–I, with contours a quarter of a decade apart. Atoms within 0.35 Å of a plane are labelled.

The electron localisation function, ELF, is near 1 where electrons pair, 0.5 in a uniform gas, and near 0 between closed shells. It was found from the smooth valence orbitals on a grid of 64×64×80 points, so it is only qualitative near a nucleus, and means nothing inside the cores. These are its values along the same lines.

| Share | Hg–Hg | Hg–I | Mg–I | Tl–I | Tl–Tl | Rb–I |
| --- | --- | --- | --- | --- | --- | --- |
| 0.25 | 0.52 | 0.51 | 0.49 | 0.31 | 0.38 | 0.86 |
| 0.30 | 0.42 | 0.39 | 0.69 | 0.39 | 0.41 | 0.73 |
| 0.35 | 0.34 | 0.28 | 0.79 | 0.30 | 0.35 | 0.35 |
| 0.40 | 0.30 | 0.24 | 0.85 | 0.18 | 0.24 | 0.06 |
| 0.45 | 0.33 | 0.30 | 0.87 | 0.14 | 0.10 | 0.03 |
| 0.50 | 0.36 | 0.49 | 0.88 | 0.23 | 0.05 | 0.12 |
| 0.55 | 0.33 | 0.68 | 0.88 | 0.51 | 0.10 | 0.53 |
| 0.60 | 0.30 | 0.78 | 0.88 | 0.75 | 0.24 | 0.79 |
| 0.65 | 0.34 | 0.81 | 0.87 | 0.84 | 0.35 | 0.87 |
| 0.70 | 0.42 | 0.80 | 0.85 | 0.87 | 0.41 | 0.90 |
| 0.75 | 0.52 | 0.76 | 0.80 | 0.87 | 0.38 | 0.90 |

| Pair | Mean ELF where the density is least |
| --- | --- |
| Hg–Hg | 0.36 |
| Hg–I | 0.40 |
| Mg–I | 0.78 |
| Tl–I | 0.09 |
| Tl–Tl | 0.05 |
| Rb–I | 0.02 |

Only the outer shell of Mg counts in this ELF, which raises it beside that element even where a bond is ionic. A high value there doesn't show covalent bonding.

Its maxima above 0.6 that lie over 0.45 Å from every nucleus mark bonding pairs, lone pairs, or the closed outer shell of an anion or a cation. One this close to a heavy atom can lie inside its core. In a void with almost no density the function is unreliable. Those over 0.5 Å beyond the nearest atom's covalent radius aren't listed. This is the highest beside each site.

| Nearest site | ELF | Fractional position | Distance (Å) | Next nearest | Its distance (Å) |
| --- | --- | --- | --- | --- | --- |
| I6 | 0.91 | 0.953 0.609 0.038 | 1.02 | Hg | 3.12 |
| I7 | 0.91 | 0.734 0.156 0.325 | 1.00 | Rb2 | 2.84 |
| I2 | 0.90 | 0.391 0.828 0.312 | 1.00 | Rb1 | 3.00 |
| I4 | 0.90 | 0.031 0.188 0.450 | 1.01 | Rb2 | 2.86 |
| I9 | 0.90 | 0.656 0.562 0.562 | 0.96 | Rb2 | 2.97 |
| I3 | 0.90 | 0.625 0.250 0.700 | 0.96 | Rb2 | 2.92 |
| I1 | 0.90 | 0.609 0.625 0.000 | 0.96 | Hg | 3.23 |
| I8 | 0.90 | 0.219 0.656 0.712 | 1.02 | Rb1 | 3.04 |
| I5 | 0.90 | 0.453 0.969 0.512 | 0.97 | Rb1 | 3.11 |
| I10 | 0.90 | 0.453 0.422 0.038 | 0.97 | Hg | 2.98 |
| Rb1 | 0.90 | 0.203 0.766 0.488 | 0.77 | I2 | 3.34 |
| Rb2 | 0.90 | 0.812 0.328 0.512 | 0.77 | I5 | 3.42 |

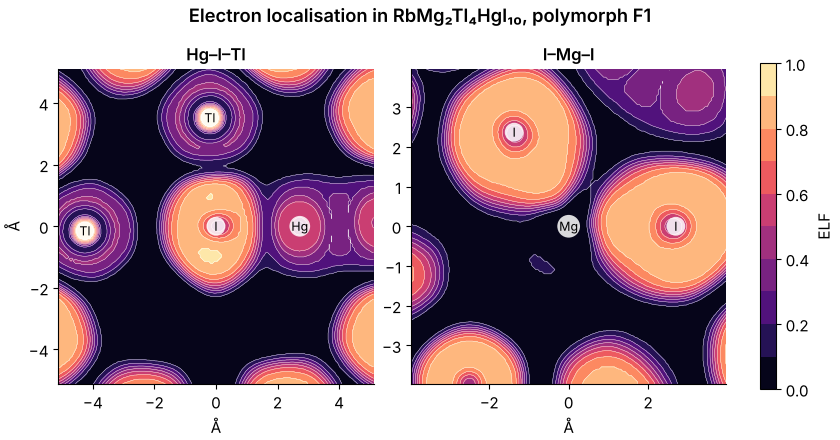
Ordering F1-1 (P2). The electron localisation function of the valence electrons in planes through Hg–I–Tl and I–Mg–I. Atoms within 0.35 Å of a plane are labelled, and values inside their cores mean nothing. Any specks or ragged edges where the density is low are numerical noise.

VASP averages an electron's electrostatic energy in the smooth density over a small sphere round each nucleus. Between atoms of one element, a lower energy tends to bind the core electrons more tightly. It isn't a core level, which also feels exchange and correlation, and the true shape of the atom's own shells inside its sphere. So calculated core levels can split by more or less. These are VASP's values in eV, with the atoms in order of atomic number.

```
 average (electrostatic) potential at core
       1 -42.9902       2 -43.0358       3 -42.9895       4 -43.0348       5 -58.8557
       6 -58.7851       7 -98.0470       8 -98.0792       9 -98.2213      10 -98.2655
      11 -97.5260      12 -98.2770      13 -97.5258      14 -98.2779      15 -98.1059
      16 -98.2137      17 -98.1043      18 -98.2148      19 -98.0791      20 -98.2019
      21 -98.2398      22 -98.2224      23 -98.0435      24 -98.2652      25 -98.2411
      26 -98.2012      27 -98.4623      28 -98.4616      29 -56.5433      30 -56.5464
      31 -56.5435      32 -56.5469      33 -56.6701      34 -56.5383      35 -56.5460
      36 -56.4161
```

| Site | Energy at the core (eV) | Below the element's mean (eV) | Madelung potential of the Bader charges (V) | Of the nominal charges (V) |
| --- | --- | --- | --- | --- |
| Rb1 | -58.856 | +0.04 | -5.15 | -6.88 |
| Rb2 | -58.785 | -0.04 | -5.31 | -6.81 |
| Mg1 | -42.990 | -0.02 | -10.49 | -13.25 |
| Mg2 | -43.035 | +0.02 | -10.90 | -13.94 |
| Tl1 | -56.543 | 0.00 | -4.84 | -7.54 |
| Tl2 | -56.547 | 0.00 | -4.67 | -7.27 |
| Tl3 | -56.670 | +0.13 | -4.59 | -7.34 |
| Tl4 | -56.538 | -0.01 | -4.69 | -7.23 |
| Tl5 | -56.546 | 0.00 | -4.40 | -6.87 |
| Tl6 | -56.416 | -0.13 | -5.40 | -8.33 |
| Hg | -98.462 | 0.00 | -2.37 | -4.98 |
| I1 | -98.045 | -0.07 | +5.58 | +7.95 |
| I2 | -98.079 | -0.04 | +5.74 | +7.17 |
| I3 | -98.222 | +0.10 | +6.33 | +9.13 |
| I4 | -98.265 | +0.15 | +6.34 | +8.17 |
| I5 | -97.526 | -0.59 | +3.35 | +5.27 |
| I6 | -98.277 | +0.16 | +1.39 | +5.52 |
| I7 | -98.105 | -0.01 | +5.74 | +8.12 |
| I8 | -98.214 | +0.10 | +6.31 | +8.21 |
| I9 | -98.202 | +0.08 | +6.35 | +8.10 |
| I10 | -98.240 | +0.12 | +6.06 | +8.70 |

The Madelung potentials are Ewald sums over point charges at the other nuclei. A higher one binds electrons more tightly, but it leaves out the atom's own charge and the shapes of its neighbours, so it need not follow small shifts. Their energy, E = ½ Σ qV, is -2.48 eV per atom with the Bader charges and -4.78 with the nominal ones.

### Ordering F1-2 (P1)

The cell has 36 atoms, and these vectors in Å, which fix the axes x, y and z and all fractional coordinates: a₁ = (10.4910, 0.0297, 0.0003); a₂ = (-2.5046, 10.2202, 0.0001); a₃ = (-0.0004, -0.0013, 13.0450). The density is that of r²SCAN+rVV10 in VASP at 600 eV, on a 3×3×2 mesh of k-points, and is tabulated on a grid of 180×180×240 points.

```
       N       E                     dE             d eps       ncg     rms          rms(c)
DAV:   1    -0.108727615536E+04   -0.10873E+04   -0.11062E+01  6165   0.165E+01    0.832E+00
DAV:   2    -0.108708742474E+04    0.18873E+00   -0.23590E+00  6825   0.611E+00    0.682E+00
DAV:   3    -0.108697141905E+04    0.11601E+00   -0.24937E-01  7140   0.206E+00    0.475E+00
DAV:   4    -0.108690063155E+04    0.70787E-01   -0.14397E-01  6945   0.121E+00    0.810E-01
DAV:   5    -0.108690632374E+04   -0.56922E-02   -0.10867E-01  6555   0.639E-01    0.106E+00
DAV:   6    -0.108690365304E+04    0.26707E-02   -0.91449E-03  7620   0.343E-01    0.131E+00
DAV:   7    -0.108690245059E+04    0.12025E-02   -0.14867E-03  7395   0.137E-01    0.107E+00
DAV:   8    -0.108689986971E+04    0.25809E-02   -0.34519E-03  6435   0.259E-01    0.934E-01
DAV:   9    -0.108689982527E+04    0.44436E-04   -0.12508E-03  6090   0.101E-01    0.778E-01
DAV:  10    -0.108689974974E+04    0.75538E-04   -0.46967E-04  5520   0.491E-02    0.585E-01
DAV:  11    -0.108689977154E+04   -0.21803E-04   -0.14296E-04  6210   0.336E-02    0.237E-01
DAV:  12    -0.108689976843E+04    0.31058E-05   -0.92629E-06  3015   0.160E-02
   1 F= -.10868998E+04 E0= -.10868998E+04  d E =-.391031E-16
```

This is critic2's table, with the atoms in order of atomic number. Volumes are in bohr³, each of 0.14818 Å³. The last column has the valence electrons in each basin, and the columns cp, ncp and mult, which label the sites, aren't used. Nor are Pop and Lap, the sums of the whole density and its Laplacian, which the cusps spoil.

```
* Integrated atomic properties
# Integrable properties 1 to 4
# Id   cp   ncp   Name  Z   mult     Volume            Pop             Lap          electrons
  1    1    1      Mg   12  --   5.01573340E+01  1.04038122E+01  1.17112536E+00  4.05836997E-01
  2    2    2      Mg   12  --   4.98696832E+01  1.04745026E+01 -2.96546651E-01  4.03388979E-01
  3    3    3      Mg   12  --   5.01615721E+01  1.03400784E+01  4.58863071E-01  4.05845562E-01
  4    4    4      Mg   12  --   4.98692470E+01  1.05119278E+01  9.27656985E-02  4.03364927E-01
  5    5    5      Rb   37  --   2.06807257E+02  3.47085446E+01  3.48715856E-01  8.15304297E+00
  6    6    6      Rb   37  --   2.01201841E+02  3.49718037E+01 -2.85465182E-01  8.16157287E+00
  7    7    7      I    53  --   3.60497188E+02  5.24905472E+01 -3.36932261E-01  7.72596200E+00
  8    8    8      I    53  --   3.65932580E+02  5.20474038E+01 -1.11731378E+00  7.76126291E+00
  9    9    9      I    53  --   3.26612318E+02  5.25839832E+01 -3.03145057E+00  7.71108512E+00
  10   10   10     I    53  --   3.30118498E+02  5.26914035E+01 -1.05529106E+00  7.72546676E+00
  11   11   11     I    53  --   3.15244857E+02  5.24923881E+01  3.76482447E-01  7.62700482E+00
  12   12   12     I    53  --   3.13064090E+02  5.16971027E+01 -9.47402794E-01  7.37468887E+00
  13   13   13     I    53  --   3.15082024E+02  5.29301332E+01 -7.38079986E-01  7.62733250E+00
  14   14   14     I    53  --   3.12944399E+02  5.17337854E+01  1.91998408E+00  7.37489944E+00
  15   15   15     I    53  --   3.39729304E+02  5.20790585E+01  1.13221815E+00  7.70237773E+00
  16   16   16     I    53  --   3.44703055E+02  5.21291594E+01 -1.66821882E+00  7.75625558E+00
  17   17   17     I    53  --   3.40059072E+02  5.18722143E+01 -6.09010553E-01  7.70285694E+00
  18   18   18     I    53  --   3.44556818E+02  5.21202050E+01  1.37628127E+00  7.75605154E+00
  19   19   19     I    53  --   3.65757952E+02  5.45102092E+01  1.56445485E-01  7.76116863E+00
  20   20   20     I    53  --   3.35993366E+02  5.40125886E+01 -2.06643279E-01  7.73329352E+00
  21   21   21     I    53  --   3.35343876E+02  5.20624625E+01  6.64615749E-02  7.73400756E+00
  22   22   22     I    53  --   3.26995728E+02  6.52817293E+01 -2.64904299E+00  7.71118621E+00
  23   23   23     I    53  --   3.60486841E+02  5.22916160E+01  8.39513668E-01  7.72585884E+00
  24   24   24     I    53  --   3.29562941E+02  5.20785499E+01  2.71946879E-01  7.72495674E+00
  25   25   25     I    53  --   3.35322686E+02  5.19971734E+01 -3.12986729E-01  7.73403608E+00
  26   26   26     I    53  --   3.35405188E+02  5.23209730E+01 -1.37149369E+00  7.73284351E+00
  27   27   27     Hg   80  --   1.94989107E+02  7.98527032E+01 -3.42362913E+00  1.96854122E+01
  28   28   28     Hg   80  --   1.95125672E+02  7.60005940E+01  2.18875054E+00  1.96855596E+01
  29   29   29     Tl   81  --   2.29886965E+02  7.52021311E+01  1.01070852E+00  1.43279387E+01
  30   30   30     Tl   81  --   2.09686215E+02  7.64051101E+01  5.80967498E-01  1.43855116E+01
  31   31   31     Tl   81  --   2.09458816E+02  8.06622865E+01  1.30660972E+00  1.43825935E+01
  32   32   32     Tl   81  --   2.09634210E+02  7.82497002E+01  5.82122376E-01  1.43855114E+01
  33   33   33     Tl   81  --   2.09483047E+02  8.38545030E+01  3.78769006E+00  1.43827214E+01
  34   34   34     Tl   81  --   2.11224904E+02  7.74293326E+01  4.76440962E-01  1.43850119E+01
  35   35   35     Tl   81  --   2.10294024E+02  7.77536342E+01 -1.26344098E-01  1.43829337E+01
  36   36   36     Tl   81  --   2.24046848E+02  7.78347255E+01  3.17583513E-02  1.43611586E+01
------------------------------------------------------------------------------------------------
  Sum                            9.44530952E+03  1.95607808E+03 -3.22129129E-11  3.26000000E+02
```

critic2 took 28.9 s, reading the grids included, with 16 threads (Intel(R) Xeon(R) Processor).

The basins hold 326.000 of the cell's 326 valence electrons, and fill 1399.65 of its 1399.65 Å³. An atom's charge is the valence count that the calculation gives it, less the electrons N in its basin. Its radius is that of a sphere of the basin's volume.

| Site | Atoms | Fractional position | Valence | N | Charge (e) | Volume (Å³) | Radius (Å) |
| --- | --- | --- | --- | --- | --- | --- | --- |
| Rb1 | 1 | 0.264 0.217 0.490 | 9 | 8.153 | +0.847 | 30.65 | 1.94 |
| Rb2 | 1 | 0.264 0.217 0.986 | 9 | 8.162 | +0.838 | 29.82 | 1.92 |
| Mg1 | 1 | 0.007 0.966 0.232 | 2 | 0.406 | +1.594 | 7.43 | 1.21 |
| Mg2 | 1 | 0.007 0.967 0.742 | 2 | 0.403 | +1.597 | 7.39 | 1.21 |
| Mg3 | 1 | 0.522 0.469 0.232 | 2 | 0.406 | +1.594 | 7.43 | 1.21 |
| Mg4 | 1 | 0.521 0.468 0.742 | 2 | 0.403 | +1.597 | 7.39 | 1.21 |
| Tl1 | 1 | 0.763 0.719 0.494 | 15 | 14.328 | +0.672 | 34.07 | 2.01 |
| Tl2 | 1 | 0.403 0.863 0.722 | 15 | 14.386 | +0.614 | 31.07 | 1.95 |
| Tl3 | 1 | 0.622 0.080 0.250 | 15 | 14.383 | +0.617 | 31.04 | 1.95 |
| Tl4 | 1 | 0.125 0.572 0.722 | 15 | 14.386 | +0.614 | 31.06 | 1.95 |
| Tl5 | 1 | 0.907 0.356 0.250 | 15 | 14.383 | +0.617 | 31.04 | 1.95 |
| Tl6 | 1 | 0.264 0.717 0.387 | 15 | 14.385 | +0.615 | 31.30 | 1.96 |
| Tl7 | 1 | 0.264 0.717 0.097 | 15 | 14.383 | +0.617 | 31.16 | 1.95 |
| Tl8 | 1 | 0.764 0.218 0.608 | 15 | 14.361 | +0.639 | 33.20 | 1.99 |
| Hg1 | 1 | 0.688 0.798 0.987 | 20 | 19.685 | +0.315 | 28.89 | 1.90 |
| Hg2 | 1 | 0.840 0.636 0.987 | 20 | 19.686 | +0.314 | 28.91 | 1.90 |
| I1 | 1 | 0.910 0.081 0.075 | 7 | 7.726 | -0.726 | 53.42 | 2.34 |
| I2 | 1 | 0.458 0.203 0.741 | 7 | 7.761 | -0.761 | 54.23 | 2.35 |
| I3 | 1 | 0.572 0.736 0.245 | 7 | 7.711 | -0.711 | 48.40 | 2.26 |
| I4 | 1 | 0.106 0.860 0.576 | 7 | 7.726 | -0.726 | 48.92 | 2.27 |
| I5 | 1 | 0.024 0.460 0.487 | 7 | 7.627 | -0.627 | 46.71 | 2.23 |
| I6 | 1 | 0.009 0.475 0.987 | 7 | 7.375 | -0.375 | 46.39 | 2.23 |
| I7 | 1 | 0.505 0.974 0.487 | 7 | 7.627 | -0.627 | 46.69 | 2.23 |
| I8 | 1 | 0.519 0.960 0.987 | 7 | 7.375 | -0.375 | 46.37 | 2.23 |
| I9 | 1 | 0.742 0.905 0.728 | 7 | 7.702 | -0.702 | 50.34 | 2.29 |
| I10 | 1 | 0.276 0.023 0.232 | 7 | 7.756 | -0.756 | 51.08 | 2.30 |
| I11 | 1 | 0.786 0.531 0.727 | 7 | 7.703 | -0.703 | 50.39 | 2.29 |
| I12 | 1 | 0.253 0.412 0.232 | 7 | 7.756 | -0.756 | 51.06 | 2.30 |
| I13 | 1 | 0.071 0.232 0.742 | 7 | 7.761 | -0.761 | 54.20 | 2.35 |
| I14 | 1 | 0.624 0.372 0.400 | 7 | 7.733 | -0.733 | 49.79 | 2.28 |
| I15 | 1 | 0.403 0.566 0.899 | 7 | 7.734 | -0.734 | 49.69 | 2.28 |
| I16 | 1 | 0.956 0.699 0.246 | 7 | 7.711 | -0.711 | 48.46 | 2.26 |
| I17 | 1 | 0.618 0.354 0.075 | 7 | 7.726 | -0.726 | 53.42 | 2.34 |
| I18 | 1 | 0.423 0.575 0.577 | 7 | 7.725 | -0.725 | 48.84 | 2.27 |
| I19 | 1 | 0.126 0.869 0.899 | 7 | 7.734 | -0.734 | 49.69 | 2.28 |
| I20 | 1 | 0.905 0.063 0.400 | 7 | 7.733 | -0.733 | 49.70 | 2.28 |

For an error bar the charges were found again in r²SCAN with lighter settings: 500 eV, a 1×1×1 mesh, a grid of 144×150×180 points and no rVV10.

```
* Integrated atomic properties
# Integrable properties 1 to 4
# Id   cp   ncp   Name  Z   mult     Volume            Pop             Lap          electrons
  1    1    1      Mg   12  --   5.04273155E+01  1.08671406E+01 -1.46201577E+00  4.06774909E-01
  2    2    2      Mg   12  --   5.01558393E+01  1.03656594E+01  4.32312410E-01  4.04211244E-01
  3    3    3      Mg   12  --   5.04277682E+01  1.03737633E+01 -2.72358293E-01  4.06726207E-01
  4    4    4      Mg   12  --   5.01613954E+01  1.03253141E+01  3.36144499E-01  4.04278909E-01
  5    5    5      Rb   37  --   2.06765489E+02  3.53845406E+01 -2.41068164E-01  8.15004384E+00
  6    6    6      Rb   37  --   2.01085918E+02  3.46004176E+01 -4.14521384E-01  8.15987979E+00
  7    7    7      I    53  --   3.60383948E+02  5.22409649E+01 -3.02964799E-01  7.71987361E+00
  8    8    8      I    53  --   3.65870991E+02  5.16109683E+01  8.61940781E-02  7.76197276E+00
  9    9    9      I    53  --   3.26795574E+02  5.17899174E+01  8.26890516E-01  7.71356311E+00
  10   10   10     I    53  --   3.29763536E+02  5.31448169E+01  2.66626206E-01  7.72034288E+00
  11   11   11     I    53  --   3.15511736E+02  5.14715352E+01 -8.82387100E-01  7.63983749E+00
  12   12   12     I    53  --   3.13122919E+02  5.09706686E+01  8.43814032E-01  7.37890994E+00
  13   13   13     I    53  --   3.15357114E+02  5.19715809E+01 -2.14508664E+00  7.64002547E+00
  14   14   14     I    53  --   3.12998805E+02  5.18601162E+01  5.23115590E-01  7.37907531E+00
  15   15   15     I    53  --   3.39497146E+02  5.73155180E+01  4.20786126E-01  7.70509708E+00
  16   16   16     I    53  --   3.44844013E+02  5.17162181E+01  1.38974757E+00  7.75608303E+00
  17   17   17     I    53  --   3.39832430E+02  5.21034011E+01 -7.94937258E-01  7.70555977E+00
  18   18   18     I    53  --   3.44699851E+02  5.16462113E+01 -1.07979325E+00  7.75596111E+00
  19   19   19     I    53  --   3.65696478E+02  5.19184094E+01  3.30632638E+00  7.76195701E+00
  20   20   20     I    53  --   3.35623760E+02  5.66556359E+01  6.28784765E-02  7.72763622E+00
  21   21   21     I    53  --   3.35073170E+02  5.54937306E+01 -1.47891788E+00  7.73039258E+00
  22   22   22     I    53  --   3.27184233E+02  5.27947599E+01  1.11113700E+00  7.71369968E+00
  23   23   23     I    53  --   3.60376681E+02  5.24167042E+01 -1.04494432E-01  7.71976601E+00
  24   24   24     I    53  --   3.29205405E+02  5.26690564E+01  1.54625321E+00  7.71972526E+00
  25   25   25     I    53  --   3.35055386E+02  5.21837524E+01  1.83010590E+00  7.73045884E+00
  26   26   26     I    53  --   3.35033385E+02  5.21336733E+01 -1.59051429E+00  7.72709374E+00
  27   27   27     Hg   80  --   1.94874213E+02  7.56244470E+01  8.14287442E-01  1.96851066E+01
  28   28   28     Hg   80  --   1.95009454E+02  7.35888614E+01 -1.12281658E+00  1.96852531E+01
  29   29   29     Tl   81  --   2.29678046E+02  8.99379249E+01  4.16624279E+00  1.43258779E+01
  30   30   30     Tl   81  --   2.09836763E+02  8.07619389E+01 -9.31526874E-01  1.43869926E+01
  31   31   31     Tl   81  --   2.09627001E+02  7.80492997E+01 -1.36215375E+00  1.43835265E+01
  32   32   32     Tl   81  --   2.09789238E+02  9.99822704E+01 -4.47323620E+00  1.43870583E+01
  33   33   33     Tl   81  --   2.09651044E+02  7.51219241E+01  3.80407726E-01  1.43836550E+01
  34   34   34     Tl   81  --   2.10944705E+02  7.41808623E+01  1.72521665E-02  1.43801691E+01
  35   35   35     Tl   81  --   2.10242703E+02  7.47736738E+01 -9.23537230E-03  1.43819583E+01
  36   36   36     Tl   81  --   2.24706069E+02  7.50572525E+01  3.07505902E-01  1.43614628E+01
------------------------------------------------------------------------------------------------
  Sum                            9.44530952E+03  1.96310293E+03 -4.51852444E-11  3.26000006E+02
```

critic2 took 10.3 s, reading the grids included, with 16 threads (Intel(R) Xeon(R) Processor).

Then they were found with those settings in the hybrid HSE06.

```
       N       E                     dE             d eps       ncg     rms          rms(c)
DAV:   1    -0.107739181646E+03   -0.10774E+03   -0.54290E+00   540   0.661E+00    0.514E+00
DAV:   2    -0.107840359920E+03   -0.10118E+00   -0.83287E-01   720   0.237E+00    0.710E+00
DAV:   3    -0.107839714086E+03    0.64583E-03   -0.34284E-02   840   0.434E-01    0.534E+00
DAV:   4    -0.107836746802E+03    0.29673E-02   -0.43615E-03   720   0.177E-01    0.387E+00
DAV:   5    -0.107835312715E+03    0.14341E-02   -0.10456E-03   420   0.114E-01    0.289E+00
DAV:   6    -0.107834620529E+03    0.69219E-03   -0.59050E-04   420   0.109E-01    0.216E+00
DAV:   7    -0.107834280531E+03    0.34000E-03   -0.43556E-04   420   0.870E-02    0.162E+00
DAV:   8    -0.107834120518E+03    0.16001E-03   -0.35023E-04   420   0.869E-02    0.121E+00
DAV:   9    -0.107834043763E+03    0.76755E-04   -0.24187E-04   420   0.708E-02    0.905E-01
DAV:  10    -0.107834010504E+03    0.33259E-04   -0.18107E-04   420   0.714E-02    0.675E-01
DAV:  11    -0.107833997742E+03    0.12762E-04   -0.12765E-04   420   0.553E-02    0.502E-01
DAV:  12    -0.107833994894E+03    0.28484E-05   -0.91482E-05   420   0.490E-02    0.372E-01
DAV:  13    -0.107833996358E+03   -0.14644E-05   -0.66975E-05   420   0.419E-02    0.274E-01
DAV:  14    -0.107833999639E+03   -0.32810E-05   -0.50596E-05   420   0.367E-02
   1 F= -.10783400E+03 E0= -.10783400E+03  d E =-.166652E-70
```

```
* Integrated atomic properties
# Integrable properties 1 to 4
# Id   cp   ncp   Name  Z   mult     Volume            Pop             Lap          electrons
  1    1    1      Mg   12  --   5.14262290E+01  1.08867024E+01 -1.46500963E+00  4.25334961E-01
  2    2    2      Mg   12  --   5.11525511E+01  1.03852531E+01  4.92399166E-01  4.22791275E-01
  3    3    3      Mg   12  --   5.14271390E+01  1.03933125E+01 -2.59254668E-01  4.25297696E-01
  4    4    4      Mg   12  --   5.11571002E+01  1.03448986E+01  3.03801295E-01  4.22861342E-01
  5    5    5      Rb   37  --   2.07213701E+02  3.53861887E+01 -2.90474368E-01  8.15140973E+00
  6    6    6      Rb   37  --   2.01504756E+02  3.46030157E+01 -2.85017752E-01  8.16208198E+00
  7    7    7      I    53  --   3.60311930E+02  5.22420380E+01 -3.00028584E-01  7.72130115E+00
  8    8    8      I    53  --   3.65584768E+02  5.16094370E+01  1.52800700E-01  7.76054601E+00
  9    9    9      I    53  --   3.26789942E+02  5.17952204E+01  7.07756222E-01  7.71897169E+00
  10   10   10     I    53  --   3.29673040E+02  5.31480436E+01  2.48540991E-01  7.72364053E+00
  11   11   11     I    53  --   3.15811188E+02  5.14828588E+01 -1.06237991E+00  7.65097600E+00
  12   12   12     I    53  --   3.13523641E+02  5.09854115E+01  8.37433378E-01  7.39352260E+00
  13   13   13     I    53  --   3.15661688E+02  5.19829967E+01 -2.01036448E+00  7.65124892E+00
  14   14   14     I    53  --   3.13400010E+02  5.18748436E+01  5.32370122E-01  7.39368136E+00
  15   15   15     I    53  --   3.39406448E+02  5.73195817E+01  2.32089184E-01  7.70934738E+00
  16   16   16     I    53  --   3.44624149E+02  5.17167510E+01  1.35578395E+00  7.75671382E+00
  17   17   17     I    53  --   3.39739433E+02  5.21074178E+01 -8.08155327E-01  7.70979005E+00
  18   18   18     I    53  --   3.44480249E+02  5.16467373E+01 -1.03335756E+00  7.75657529E+00
  19   19   19     I    53  --   3.65411708E+02  5.19168813E+01  3.36714322E+00  7.76053254E+00
  20   20   20     I    53  --   3.35505939E+02  5.66586093E+01  7.43923417E-02  7.73067591E+00
  21   21   21     I    53  --   3.34965907E+02  5.54965562E+01 -1.46658396E+00  7.73327434E+00
  22   22   22     I    53  --   3.27179925E+02  5.28000553E+01  1.09438586E+00  7.71910273E+00
  23   23   23     I    53  --   3.60305998E+02  5.24177903E+01 -1.50153540E-01  7.72120439E+00
  24   24   24     I    53  --   3.29115643E+02  5.26723017E+01  1.57613241E+00  7.72304669E+00
  25   25   25     I    53  --   3.34946597E+02  5.21865813E+01  1.81850640E+00  7.73333677E+00
  26   26   26     I    53  --   3.34915836E+02  5.21366484E+01 -1.60712710E+00  7.73015390E+00
  27   27   27     Hg   80  --   1.94167784E+02  7.56058540E+01  7.36451107E-01  1.96666201E+01
  28   28   28     Hg   80  --   1.94300481E+02  7.35702428E+01 -1.13379070E+00  1.96667279E+01
  29   29   29     Tl   81  --   2.29219954E+02  8.99187460E+01  4.24874150E+00  1.43071971E+01
  30   30   30     Tl   81  --   2.09521583E+02  8.07461991E+01 -9.22543318E-01  1.43715898E+01
  31   31   31     Tl   81  --   2.09285699E+02  7.80330845E+01 -1.34702322E+00  1.43677155E+01
  32   32   32     Tl   81  --   2.09473574E+02  9.99664507E+01 -4.38668821E+00  1.43716643E+01
  33   33   33     Tl   81  --   2.09309730E+02  7.51057445E+01  3.78452633E-01  1.43678556E+01
  34   34   34     Tl   81  --   2.10558165E+02  7.41638167E+01  4.14086825E-02  1.43635750E+01
  35   35   35     Tl   81  --   2.09847743E+02  7.47563208E+01  1.35222044E-02  1.43649357E+01
  36   36   36     Tl   81  --   2.24389294E+02  7.50399809E+01  3.15840969E-01  1.43447060E+01
------------------------------------------------------------------------------------------------
  Sum                            9.44530952E+03  1.96310257E+03 -7.77096720E-11  3.26000006E+02
```

The error bar is the root of the sum of the squares of the two changes in each element's mean. It covers the settings and the choice between these two functionals, and not the choice of how to divide space.

| Element | First run (e) | Lighter settings (e) | HSE06 (e) | ± |
| --- | --- | --- | --- | --- |
| Rb | +0.843 | +0.845 | +0.843 | 0.003 |
| Mg | +1.595 | +1.595 | +1.576 | 0.019 |
| Tl | +0.626 | +0.626 | +0.643 | 0.016 |
| Hg | +0.314 | +0.315 | +0.333 | 0.019 |
| I | -0.685 | -0.685 | -0.690 | 0.005 |

Hirshfeld's rule divides space otherwise. It shares the density at each point among the atoms in proportion to their free, neutral densities, and usually gives smaller charges. Here it was applied to the smooth valence density of the first run.

```
* Integrated atomic properties
# Integrable properties 1 to 4
# Id   cp   ncp   Name  Z   mult     Volume            Pop             Lap          electrons
  1    1    1      Mg   12  --   1.80380534E+02  1.17652106E+01  1.57074039E+00  1.75589882E+00
  2    2    2      Mg   12  --   1.83468040E+02  1.18308961E+01  1.57288787E+00  1.74854187E+00
  3    3    3      Mg   12  --   1.80378921E+02  1.17014521E+01  1.56649982E+00  1.75588377E+00
  4    4    4      Mg   12  --   1.83524290E+02  1.18683369E+01  1.57247540E+00  1.74852918E+00
  5    5    5      Rb   37  --   3.13975043E+02  3.54127444E+01  1.36710903E+00  8.82718795E+00
  6    6    6      Rb   37  --   3.10805041E+02  3.56763452E+01  1.36529024E+00  8.83415239E+00
  7    7    7      I    53  --   2.98019610E+02  5.19393360E+01 -6.96026655E-01  7.18468107E+00
  8    8    8      I    53  --   2.91282568E+02  5.14511985E+01 -8.24500070E-01  7.17758911E+00
  9    9    9      I    53  --   2.68439548E+02  5.20425315E+01 -7.03903284E-01  7.17954073E+00
  10   10   10     I    53  --   2.67134291E+02  5.21090986E+01 -8.03050243E-01  7.15537027E+00
  11   11   11     I    53  --   2.71024441E+02  5.21189563E+01 -5.66045221E-01  7.26424605E+00
  12   12   12     I    53  --   2.82269150E+02  5.14548374E+01 -2.01318082E-01  7.14601010E+00
  13   13   13     I    53  --   2.70825563E+02  5.25562500E+01 -5.67653583E-01  7.26410519E+00
  14   14   14     I    53  --   2.82173153E+02  5.14914660E+01 -2.00610344E-01  7.14615799E+00
  15   15   15     I    53  --   2.78931447E+02  5.15475621E+01 -6.70891668E-01  7.18032990E+00
  16   16   16     I    53  --   2.75302071E+02  5.15269993E+01 -8.51895755E-01  7.16733290E+00
  17   17   17     I    53  --   2.79154481E+02  5.13406189E+01 -6.71750470E-01  7.18069013E+00
  18   18   18     I    53  --   2.75209514E+02  5.15182665E+01 -8.51574772E-01  7.16735259E+00
  19   19   19     I    53  --   2.91179209E+02  5.39141580E+01 -8.25708967E-01  7.17764976E+00
  20   20   20     I    53  --   2.71107346E+02  5.34279908E+01 -8.04190954E-01  7.16045545E+00
  21   21   21     I    53  --   2.72216737E+02  5.14987548E+01 -7.47930633E-01  7.18158359E+00
  22   22   22     I    53  --   2.68751962E+02  6.47403758E+01 -7.11720610E-01  7.17972353E+00
  23   23   23     I    53  --   2.98013573E+02  5.17403772E+01 -6.95932040E-01  7.18455765E+00
  24   24   24     I    53  --   2.66737415E+02  5.14963890E+01 -8.02898618E-01  7.15503405E+00
  25   25   25     I    53  --   2.72202909E+02  5.14333816E+01 -7.48198897E-01  7.18153255E+00
  26   26   26     I    53  --   2.70671161E+02  5.17364128E+01 -8.03157708E-01  7.16007195E+00
  27   27   27     Hg   80  --   2.06922159E+02  7.99598555E+01 -1.80813792E-01  1.97824465E+01
  28   28   28     Hg   80  --   2.07050055E+02  7.61075606E+01 -1.77179195E-01  1.97824147E+01
  29   29   29     Tl   81  --   2.87352618E+02  7.56209487E+01  6.96804430E-01  1.47349857E+01
  30   30   30     Tl   81  --   2.58884982E+02  7.68117676E+01  6.19324681E-01  1.47792270E+01
  31   31   31     Tl   81  --   2.58868494E+02  8.10696127E+01  6.23124146E-01  1.47770102E+01
  32   32   32     Tl   81  --   2.58857160E+02  7.86564288E+01  6.19376179E-01  1.47792911E+01
  33   33   33     Tl   81  --   2.58905427E+02  8.42617697E+01  6.23031099E-01  1.47770773E+01
  34   34   34     Tl   81  --   2.58725154E+02  7.78342435E+01  6.14846284E-01  1.47771475E+01
  35   35   35     Tl   81  --   2.58286393E+02  7.81677647E+01  6.47789401E-01  1.47841605E+01
  36   36   36     Tl   81  --   2.88279061E+02  7.82481779E+01  6.47652602E-01  1.47620311E+01
------------------------------------------------------------------------------------------------
  Sum                            9.44530952E+03  1.95607808E+03  4.50591997E-09  3.26000000E+02
```

critic2 took 41.1 s, reading the grids included, with 16 threads (Intel(R) Xeon(R) Processor).

| Element | Valence | Mean N | Hirshfeld charge (e) | Bader charge (e) |
| --- | --- | --- | --- | --- |
| Rb | 9 | 8.831 | +0.169 | +0.843 |
| Mg | 2 | 1.752 | +0.248 | +1.595 |
| Tl | 15 | 14.771 | +0.229 | +0.626 |
| Hg | 20 | 19.782 | +0.218 | +0.314 |
| I | 7 | 7.180 | -0.180 | -0.685 |

The nominal charges are oxidation states that were assumed with the composition, and not calculated, so they need not be this structure's. Against them the mean Bader charges are Rb +0.84 for +1 (84%), Mg +1.60 for +2 (80%), Tl +0.63 for +1 (63%), Hg +0.31 for +1 (31%) and I -0.69 for -1 (69%).

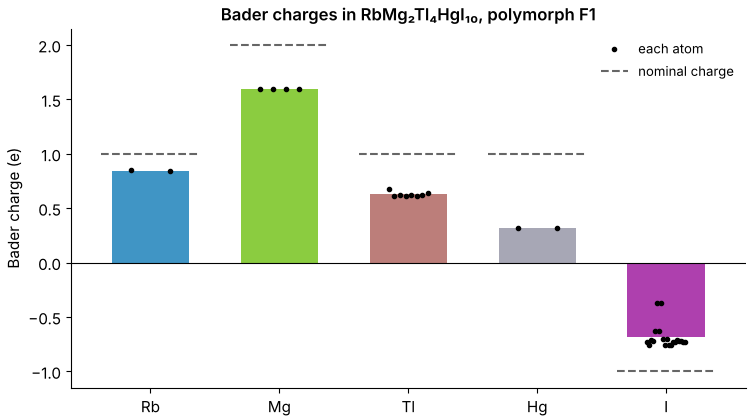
Ordering F1-2 (P1). The Bader charge of each atom (dots) and each element's mean (bars), with the assumed nominal charges (dashed).

Neighbours are pairs with no third atom in the sphere that they span, and within 1.2 times either atom's nearest distance, with each distance scaled by the two covalent radii. A contact with under a fifth of the density of the densest one between the same elements is left out, as is one whose line dips twice. Along each pair's straight line the density of all electrons was interpolated, and its least value found. That lies close to the bond critical point of an unbent bond. It is low where closed shells touch, and higher where electrons are shared. Its place divides the distance into two radii.

| Pair | Distance (Å) | In the cell | Least density (e/Å³) | First radius (Å) | Second radius (Å) |
| --- | --- | --- | --- | --- | --- |
| Hg1–Hg2 | 2.595 | 1 | 0.517 | 1.30 | 1.30 |
| Hg1–I8 | 2.728 | 1 | 0.438 | 1.31 | 1.42 |
| Hg2–I6 | 2.728 | 1 | 0.438 | 1.31 | 1.42 |
| Mg1–I1 | 2.700 | 1 | 0.212 | 0.97 | 1.73 |
| Mg3–I17 | 2.700 | 1 | 0.212 | 0.97 | 1.73 |
| Mg4–I11 | 2.709 | 1 | 0.202 | 0.98 | 1.73 |
| Mg2–I9 | 2.710 | 1 | 0.202 | 0.98 | 1.73 |
| Mg4–I2 | 2.710 | 1 | 0.202 | 0.98 | 1.73 |
| Mg2–I13 | 2.711 | 1 | 0.202 | 0.98 | 1.74 |
| Mg2–I19 | 2.721 | 1 | 0.197 | 0.98 | 1.74 |
| Mg4–I15 | 2.721 | 1 | 0.197 | 0.98 | 1.74 |
| Mg1–I16 | 2.730 | 1 | 0.195 | 0.98 | 1.75 |
| Mg3–I3 | 2.730 | 1 | 0.195 | 0.98 | 1.75 |
| Mg3–I14 | 2.737 | 1 | 0.192 | 0.99 | 1.75 |
| Mg1–I20 | 2.738 | 1 | 0.192 | 0.99 | 1.75 |
| Mg1–I10 | 2.744 | 1 | 0.189 | 0.99 | 1.76 |
| Mg3–I12 | 2.744 | 1 | 0.189 | 0.99 | 1.76 |
| Mg2–I4 | 2.748 | 1 | 0.187 | 0.99 | 1.76 |
| Mg4–I18 | 2.748 | 1 | 0.187 | 0.99 | 1.76 |
| Tl2–I7 | 3.363 | 1 | 0.140 | 1.58 | 1.78 |
| Tl4–I5 | 3.363 | 1 | 0.140 | 1.58 | 1.78 |
| Tl5–I5 | 3.409 | 1 | 0.129 | 1.60 | 1.81 |
| Tl3–I7 | 3.412 | 1 | 0.128 | 1.60 | 1.81 |
| Tl4–I11 | 3.479 | 1 | 0.104 | 1.67 | 1.81 |
| Tl2–I9 | 3.482 | 1 | 0.103 | 1.67 | 1.81 |
| Tl6–I5 | 3.487 | 1 | 0.114 | 1.64 | 1.85 |
| Tl6–I7 | 3.493 | 1 | 0.113 | 1.64 | 1.85 |
| Tl2–I2 | 3.498 | 1 | 0.100 | 1.68 | 1.82 |
| Tl4–I13 | 3.498 | 1 | 0.100 | 1.68 | 1.82 |
| Tl6–I18 | 3.510 | 1 | 0.098 | 1.68 | 1.83 |
| Tl6–I4 | 3.510 | 1 | 0.098 | 1.68 | 1.83 |
| Tl7–I15 | 3.523 | 1 | 0.096 | 1.69 | 1.83 |
| Tl7–I19 | 3.523 | 1 | 0.096 | 1.69 | 1.83 |
| Tl5–I16 | 3.533 | 1 | 0.095 | 1.70 | 1.84 |
| Tl3–I3 | 3.535 | 1 | 0.094 | 1.70 | 1.84 |
| Tl7–I8 | 3.535 | 1 | 0.106 | 1.66 | 1.87 |
| Tl7–I6 | 3.535 | 1 | 0.106 | 1.66 | 1.87 |
| Tl3–I10 | 3.545 | 1 | 0.093 | 1.70 | 1.84 |
| Tl5–I12 | 3.545 | 1 | 0.093 | 1.70 | 1.84 |
| Tl5–I14 | 3.594 | 1 | 0.093 | 1.69 | 1.90 |
| Tl3–I20 | 3.595 | 1 | 0.093 | 1.69 | 1.91 |
| Tl8–I11 | 3.599 | 1 | 0.092 | 1.69 | 1.91 |
| Tl8–I9 | 3.601 | 1 | 0.092 | 1.69 | 1.91 |
| Tl2–I18 | 3.617 | 1 | 0.089 | 1.70 | 1.92 |
| Tl4–I4 | 3.618 | 1 | 0.089 | 1.70 | 1.92 |
| Tl8–I5 | 3.626 | 1 | 0.088 | 1.70 | 1.92 |
| Tl8–I13 | 3.628 | 1 | 0.087 | 1.71 | 1.92 |
| Tl8–I2 | 3.628 | 1 | 0.087 | 1.71 | 1.92 |
| Tl8–I7 | 3.629 | 1 | 0.088 | 1.71 | 1.92 |
| Tl5–I20 | 3.638 | 1 | 0.087 | 1.71 | 1.93 |
| Tl3–I14 | 3.639 | 1 | 0.086 | 1.71 | 1.93 |
| Tl2–I4 | 3.642 | 1 | 0.086 | 1.71 | 1.93 |
| Tl8–I14 | 3.642 | 1 | 0.077 | 1.75 | 1.89 |
| Tl4–I18 | 3.643 | 1 | 0.086 | 1.71 | 1.93 |
| Tl8–I20 | 3.643 | 1 | 0.077 | 1.75 | 1.89 |
| Tl7–I12 | 3.648 | 1 | 0.085 | 1.71 | 1.93 |
| Tl7–I10 | 3.649 | 1 | 0.085 | 1.72 | 1.93 |
| Tl1–I9 | 3.662 | 1 | 0.082 | 1.72 | 1.94 |
| Tl1–I11 | 3.673 | 1 | 0.081 | 1.73 | 1.95 |
| Tl6–I16 | 3.682 | 1 | 0.081 | 1.73 | 1.95 |
| Tl6–I3 | 3.686 | 1 | 0.080 | 1.73 | 1.95 |
| Tl3–I17 | 3.687 | 1 | 0.081 | 1.73 | 1.95 |
| Tl5–I1 | 3.689 | 1 | 0.080 | 1.73 | 1.96 |
| Tl1–I18 | 3.699 | 1 | 0.076 | 1.74 | 1.96 |
| Tl1–I4 | 3.714 | 1 | 0.074 | 1.75 | 1.97 |
| Tl2–I19 | 3.724 | 1 | 0.076 | 1.75 | 1.97 |
| Tl4–I6 | 3.726 | 1 | 0.074 | 1.75 | 1.97 |
| Tl4–I15 | 3.726 | 1 | 0.075 | 1.75 | 1.97 |
| Tl3–I8 | 3.728 | 1 | 0.074 | 1.75 | 1.98 |
| Tl2–I8 | 3.729 | 1 | 0.074 | 1.75 | 1.98 |
| Tl5–I6 | 3.731 | 1 | 0.073 | 1.75 | 1.98 |
| Tl7–I3 | 3.736 | 1 | 0.074 | 1.76 | 1.98 |
| Tl7–I16 | 3.737 | 1 | 0.074 | 1.76 | 1.98 |
| Tl6–I12 | 3.774 | 1 | 0.068 | 1.77 | 2.00 |
| Tl6–I10 | 3.776 | 1 | 0.068 | 1.77 | 2.00 |
| Tl1–I20 | 3.784 | 1 | 0.065 | 1.78 | 2.01 |
| Tl3–I1 | 3.790 | 1 | 0.068 | 1.78 | 2.01 |
| Tl5–I17 | 3.792 | 1 | 0.068 | 1.78 | 2.01 |
| Tl1–I14 | 3.800 | 1 | 0.064 | 1.79 | 2.01 |
| Tl1–I3 | 3.832 | 1 | 0.060 | 1.80 | 2.03 |
| Tl1–I16 | 3.847 | 1 | 0.059 | 1.81 | 2.04 |
| Tl4–I19 | 3.885 | 1 | 0.058 | 1.83 | 2.06 |
| Tl2–I15 | 3.886 | 1 | 0.058 | 1.83 | 2.06 |
| Tl1–I7 | 4.239 | 1 | 0.031 | 1.99 | 2.25 |
| Tl1–I5 | 4.289 | 1 | 0.028 | 2.02 | 2.27 |
| Tl3–Tl5 | 3.648 | 1 | 0.063 | 1.82 | 1.82 |
| Tl2–Tl4 | 3.691 | 1 | 0.059 | 1.85 | 1.85 |
| Tl6–Tl7 | 3.782 | 1 | 0.050 | 1.89 | 1.89 |
| Rb2–I19 | 3.785 | 1 | 0.050 | 1.70 | 2.08 |
| Rb2–I15 | 3.786 | 1 | 0.050 | 1.70 | 2.08 |
| Rb2–I13 | 3.808 | 1 | 0.048 | 1.71 | 2.09 |
| Rb2–I2 | 3.810 | 1 | 0.048 | 1.71 | 2.10 |
| Rb2–I12 | 3.816 | 1 | 0.047 | 1.72 | 2.10 |
| Rb2–I10 | 3.817 | 1 | 0.047 | 1.72 | 2.10 |
| Rb2–I17 | 3.831 | 1 | 0.046 | 1.72 | 2.11 |
| Rb2–I1 | 3.832 | 1 | 0.046 | 1.72 | 2.11 |
| Rb1–I2 | 3.886 | 1 | 0.042 | 1.75 | 2.14 |
| Rb1–I13 | 3.887 | 1 | 0.042 | 1.75 | 2.14 |
| Rb1–I18 | 3.906 | 1 | 0.039 | 1.76 | 2.15 |
| Rb1–I4 | 3.907 | 1 | 0.039 | 1.76 | 2.15 |
| Rb1–I20 | 3.917 | 1 | 0.039 | 1.76 | 2.15 |
| Rb1–I14 | 3.917 | 1 | 0.039 | 1.76 | 2.15 |
| Rb1–I10 | 3.947 | 1 | 0.036 | 1.78 | 2.17 |
| Rb1–I12 | 3.950 | 1 | 0.036 | 1.78 | 2.17 |
| Rb1–I5 | 3.990 | 1 | 0.035 | 1.80 | 2.19 |
| Rb1–I7 | 3.999 | 1 | 0.035 | 1.80 | 2.20 |
| Rb2–I6 | 4.233 | 1 | 0.018 | 1.95 | 2.29 |
| Rb2–I8 | 4.233 | 1 | 0.018 | 1.95 | 2.29 |

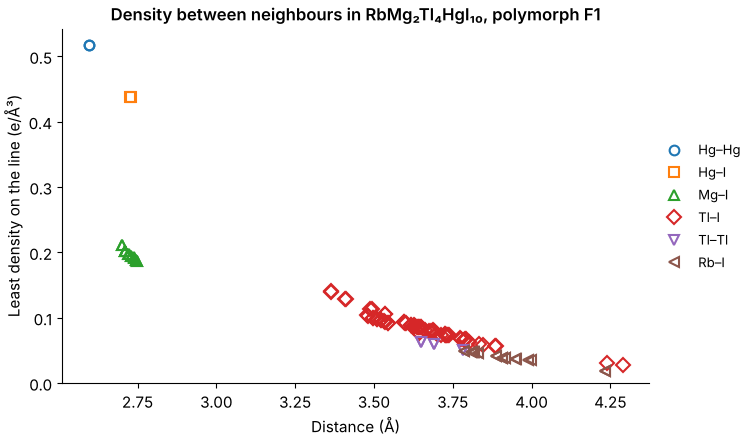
Ordering F1-2 (P1). The least electron density on the straight line between each pair of neighbours, against their distance.

This is the density in e/Å³ along the densest contact of each pair of elements, against the share of the way from the first atom to the second.

| Share | Hg–Hg, 2.59 Å | Hg–I, 2.73 Å | Mg–I, 2.70 Å | Tl–I, 3.36 Å | Tl–Tl, 3.65 Å | Rb–I, 3.79 Å |
| --- | --- | --- | --- | --- | --- | --- |
| 0.15 | 27.4 | 23.4 | 7.21 | 13.2 | 10.2 | 3.3 |
| 0.20 | 11.7 | 10.1 | 2.11 | 4.72 | 3.31 | 1.65 |
| 0.25 | 5.31 | 4.34 | 0.664 | 1.72 | 1.17 | 0.776 |
| 0.30 | 2.42 | 1.9 | 0.287 | 0.708 | 0.487 | 0.332 |
| 0.35 | 1.25 | 0.951 | 0.213 | 0.339 | 0.229 | 0.141 |
| 0.40 | 0.765 | 0.583 | 0.231 | 0.194 | 0.121 | 0.0685 |
| 0.45 | 0.57 | 0.455 | 0.287 | 0.144 | 0.0756 | 0.0497 |
| 0.50 | 0.517 | 0.443 | 0.37 | 0.147 | 0.0627 | 0.0595 |
| 0.55 | 0.57 | 0.5 | 0.485 | 0.191 | 0.0756 | 0.0932 |
| 0.60 | 0.765 | 0.623 | 0.648 | 0.281 | 0.121 | 0.16 |
| 0.65 | 1.25 | 0.84 | 0.891 | 0.435 | 0.229 | 0.279 |
| 0.70 | 2.42 | 1.3 | 1.38 | 0.69 | 0.487 | 0.482 |
| 0.75 | 5.31 | 2.72 | 2.87 | 1.19 | 1.17 | 0.835 |
| 0.80 | 11.7 | 8.11 | 8.51 | 2.93 | 3.31 | 1.75 |
| 0.85 | 27.4 | 24.5 | 25.2 | 11.6 | 10.2 | 6.7 |

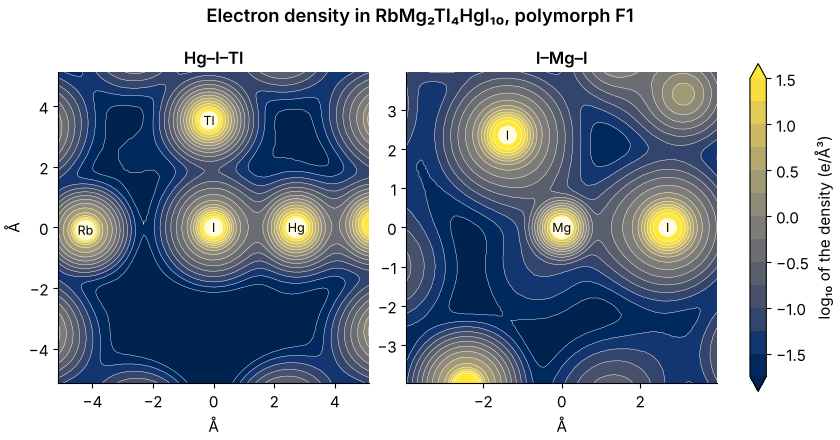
Ordering F1-2 (P1). The density of all electrons in planes through Hg–I–Tl and I–Mg–I, with contours a quarter of a decade apart. Atoms within 0.35 Å of a plane are labelled.

The electron localisation function, ELF, is near 1 where electrons pair, 0.5 in a uniform gas, and near 0 between closed shells. It was found from the smooth valence orbitals on a grid of 64×64×80 points, so it is only qualitative near a nucleus, and means nothing inside the cores. These are its values along the same lines.

| Share | Hg–Hg | Hg–I | Mg–I | Tl–I | Tl–Tl | Rb–I |
| --- | --- | --- | --- | --- | --- | --- |
| 0.25 | 0.52 | 0.51 | 0.48 | 0.31 | 0.38 | 0.86 |
| 0.30 | 0.42 | 0.39 | 0.68 | 0.39 | 0.41 | 0.74 |
| 0.35 | 0.34 | 0.28 | 0.79 | 0.30 | 0.36 | 0.36 |
| 0.40 | 0.30 | 0.24 | 0.84 | 0.18 | 0.25 | 0.06 |
| 0.45 | 0.33 | 0.30 | 0.87 | 0.14 | 0.10 | 0.03 |
| 0.50 | 0.36 | 0.48 | 0.88 | 0.24 | 0.06 | 0.12 |
| 0.55 | 0.33 | 0.68 | 0.88 | 0.52 | 0.10 | 0.51 |
| 0.60 | 0.30 | 0.78 | 0.88 | 0.75 | 0.25 | 0.78 |
| 0.65 | 0.34 | 0.81 | 0.87 | 0.84 | 0.36 | 0.86 |
| 0.70 | 0.42 | 0.81 | 0.85 | 0.87 | 0.41 | 0.89 |
| 0.75 | 0.52 | 0.76 | 0.80 | 0.86 | 0.38 | 0.90 |

| Pair | Mean ELF where the density is least |
| --- | --- |
| Hg–Hg | 0.36 |
| Hg–I | 0.40 |
| Mg–I | 0.78 |
| Tl–I | 0.09 |
| Tl–Tl | 0.05 |
| Rb–I | 0.02 |

Only the outer shell of Mg counts in this ELF, which raises it beside that element even where a bond is ionic. A high value there doesn't show covalent bonding.

Its maxima above 0.6 that lie over 0.45 Å from every nucleus mark bonding pairs, lone pairs, or the closed outer shell of an anion or a cation. One this close to a heavy atom can lie inside its core. In a void with almost no density the function is unreliable. Those over 0.5 Å beyond the nearest atom's covalent radius aren't listed. This is the highest beside each site.

| Nearest site | ELF | Fractional position | Distance (Å) | Next nearest | Its distance (Å) |
| --- | --- | --- | --- | --- | --- |
| I6 | 0.91 | 0.953 0.391 0.962 | 1.00 | Hg2 | 3.10 |
| I8 | 0.91 | 0.578 0.047 0.975 | 0.99 | Hg1 | 3.10 |
| I13 | 0.90 | 0.141 0.250 0.688 | 1.00 | Rb1 | 2.95 |
| I2 | 0.90 | 0.391 0.172 0.688 | 1.00 | Rb1 | 2.99 |
| I17 | 0.90 | 0.547 0.312 0.025 | 1.01 | Rb2 | 2.94 |
| I1 | 0.90 | 0.984 0.109 0.025 | 1.01 | Rb2 | 2.93 |
| I18 | 0.90 | 0.375 0.500 0.538 | 0.97 | Rb1 | 2.99 |
| I4 | 0.90 | 0.156 0.938 0.538 | 1.00 | Rb1 | 2.96 |
| I20 | 0.90 | 0.984 0.109 0.438 | 0.99 | Rb1 | 2.97 |
| I14 | 0.90 | 0.547 0.328 0.438 | 0.96 | Rb1 | 3.00 |
| I15 | 0.90 | 0.359 0.484 0.938 | 1.00 | Rb2 | 2.82 |
| I19 | 0.90 | 0.172 0.953 0.938 | 1.03 | Rb2 | 2.80 |
| I11 | 0.90 | 0.812 0.609 0.688 | 0.96 | Tl1 | 2.88 |
| I12 | 0.90 | 0.234 0.344 0.175 | 1.02 | Rb2 | 2.85 |
| I10 | 0.90 | 0.297 0.094 0.175 | 1.04 | Rb2 | 2.84 |
| I9 | 0.90 | 0.719 0.828 0.688 | 0.95 | Tl1 | 2.86 |
| I16 | 0.90 | 0.891 0.672 0.300 | 0.98 | Tl1 | 2.95 |
| I3 | 0.90 | 0.641 0.766 0.300 | 1.01 | Tl1 | 2.93 |
| I5 | 0.90 | 0.078 0.391 0.488 | 1.03 | Rb1 | 2.97 |
| I7 | 0.90 | 0.438 0.031 0.488 | 1.03 | Rb1 | 2.97 |
| Rb1 | 0.90 | 0.281 0.156 0.512 | 0.77 | I4 | 3.33 |
| Rb2 | 0.90 | 0.219 0.266 0.988 | 0.77 | I6 | 3.46 |

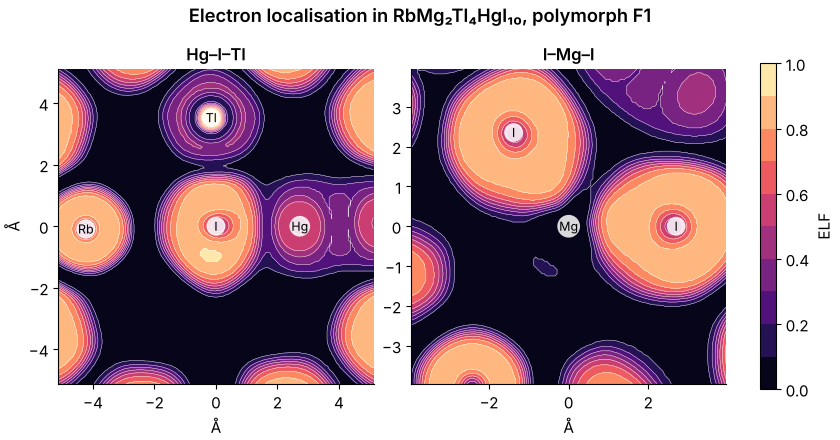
Ordering F1-2 (P1). The electron localisation function of the valence electrons in planes through Hg–I–Tl and I–Mg–I. Atoms within 0.35 Å of a plane are labelled, and values inside their cores mean nothing. Any specks or ragged edges where the density is low are numerical noise.

VASP averages an electron's electrostatic energy in the smooth density over a small sphere round each nucleus. Between atoms of one element, a lower energy tends to bind the core electrons more tightly. It isn't a core level, which also feels exchange and correlation, and the true shape of the atom's own shells inside its sphere. So calculated core levels can split by more or less. These are VASP's values in eV, with the atoms in order of atomic number.

```
 average (electrostatic) potential at core
       1 -42.9611       2 -43.0111       3 -42.9613       4 -43.0108       5 -58.8144
       6 -58.8362       7 -98.0113       8 -98.0205       9 -98.2055      10 -98.2659
      11 -97.4910      12 -98.2514      13 -97.4938      14 -98.2504      15 -98.1241
      16 -98.1807      17 -98.1215      18 -98.1802      19 -98.0195      20 -98.1929
      21 -98.1978      22 -98.2039      23 -98.0126      24 -98.2681      25 -98.1981
      26 -98.1960      27 -98.4442      28 -98.4446      29 -56.5899      30 -56.5100
      31 -56.5073      32 -56.5091      33 -56.5066      34 -56.4559      35 -56.5574
      36 -56.3325
```

| Site | Energy at the core (eV) | Below the element's mean (eV) | Madelung potential of the Bader charges (V) | Of the nominal charges (V) |
| --- | --- | --- | --- | --- |
| Rb1 | -58.814 | -0.01 | -5.15 | -6.89 |
| Rb2 | -58.836 | +0.01 | -5.18 | -7.21 |
| Mg1 | -42.961 | -0.02 | -10.48 | -13.23 |
| Mg2 | -43.011 | +0.03 | -10.89 | -13.93 |
| Mg3 | -42.961 | -0.02 | -10.48 | -13.23 |
| Mg4 | -43.011 | +0.02 | -10.89 | -13.93 |
| Tl1 | -56.590 | +0.09 | -4.77 | -6.99 |
| Tl2 | -56.510 | +0.01 | -4.82 | -7.54 |
| Tl3 | -56.507 | +0.01 | -4.67 | -7.28 |
| Tl4 | -56.509 | +0.01 | -4.83 | -7.55 |
| Tl5 | -56.507 | +0.01 | -4.67 | -7.28 |
| Tl6 | -56.456 | -0.04 | -4.77 | -7.33 |
| Tl7 | -56.557 | +0.06 | -4.34 | -6.79 |
| Tl8 | -56.333 | -0.16 | -5.47 | -8.41 |
| Hg1 | -98.444 | 0.00 | -2.40 | -4.99 |
| Hg2 | -98.445 | 0.00 | -2.39 | -4.99 |
| I1 | -98.011 | -0.08 | +5.83 | +8.04 |
| I2 | -98.020 | -0.07 | +6.00 | +7.19 |
| I3 | -98.206 | +0.11 | +6.11 | +9.11 |
| I4 | -98.266 | +0.17 | +6.10 | +8.18 |
| I5 | -97.491 | -0.60 | +3.16 | +5.23 |
| I6 | -98.251 | +0.16 | +1.59 | +5.55 |
| I7 | -97.494 | -0.60 | +3.16 | +5.24 |
| I8 | -98.250 | +0.16 | +1.59 | +5.54 |
| I9 | -98.124 | +0.03 | +5.51 | +8.09 |
| I10 | -98.181 | +0.09 | +6.54 | +8.24 |
| I11 | -98.121 | +0.03 | +5.51 | +8.10 |
| I12 | -98.180 | +0.09 | +6.54 | +8.24 |
| I13 | -98.019 | -0.07 | +6.00 | +7.19 |
| I14 | -98.193 | +0.10 | +6.12 | +8.11 |
| I15 | -98.198 | +0.10 | +6.30 | +8.75 |
| I16 | -98.204 | +0.11 | +6.11 | +9.11 |
| I17 | -98.013 | -0.08 | +5.83 | +8.04 |
| I18 | -98.268 | +0.17 | +6.10 | +8.18 |
| I19 | -98.198 | +0.10 | +6.31 | +8.76 |
| I20 | -98.196 | +0.10 | +6.13 | +8.12 |

The Madelung potentials are Ewald sums over point charges at the other nuclei. A higher one binds electrons more tightly, but it leaves out the atom's own charge and the shapes of its neighbours, so it need not follow small shifts. Their energy, E = ½ Σ qV, is -2.48 eV per atom with the Bader charges and -4.79 with the nominal ones.

### Means over the orderings

The weights are scaled to add to one: 0.731 and 0.269. The spread is the weighted standard deviation.

| Element | Bader charge (e) | Spread between orderings (e) | Volume (Å³) |
| --- | --- | --- | --- |
| Rb | +0.845 | 0.001 | 30.34 |
| Mg | +1.596 | 0.000 | 7.42 |
| Tl | +0.626 | 0.000 | 31.88 |
| Hg | +0.312 | 0.002 | 29.01 |
| I | -0.685 | 0.000 | 50.00 |

| Pair | Distance (Å) | Least density (e/Å³) | Orderings that have it |
| --- | --- | --- | --- |
| Hg–Hg | 2.594 | 0.519 | F1-1 (P2) and F1-2 (P1) |
| Hg–I | 2.724 | 0.441 | F1-1 (P2) and F1-2 (P1) |
| Mg–I | 2.726 | 0.197 | F1-1 (P2) and F1-2 (P1) |
| Tl–I | 3.644 | 0.086 | F1-1 (P2) and F1-2 (P1) |
| Tl–Tl | 3.717 | 0.056 | F1-1 (P2) and F1-2 (P1) |
| Rb–I | 3.920 | 0.040 | F1-1 (P2) and F1-2 (P1) |

## Elastic constants of RbMg2Tl4HgI10, polymorph F1

The elastic tensor says how hard the crystal is to deform in each way, and so whether it is mechanically stable, how stiff a polycrystal or a film of it would be, and how fast sound travels in it. It is found here by straining the cell a little, relaxing the atoms and reading the stress.

This polymorph has several orderings, and the values are for one of them: F1-1, 36 atoms in P2, standing for 72% of the weight at 300 K.

### The set-up

The calculations are in VASP, with the projector augmented-wave method, plane waves up to 600 eV and r²SCAN+rVV10. The cell has 36 atoms, and its k-mesh is 2×2×2, centred on Γ. There is no spin polarisation or spin–orbit coupling. Every distorted cell keeps that mesh and the same Fourier grids, of which the finer is 216×216×270, so that the errors of the grids cancel between cells. VASP calculates one fixed geometry at a time, which is called a point, and a quasi-Newton optimiser outside it moves the atoms between points, with a first guess at the curvatures that it corrects as it goes. The first point of a run starts from rough orbitals in PBE.

These settings move the minimum a little, so the cell was relaxed again, from where an earlier relaxation had ended, and then the atoms alone. The points' volumes were 1404.64, 1376.71, 1395.61, 1394.80, 1395.36, 1395.36, 1395.36, 1395.36, 1395.36, 1395.36 and 1395.36 Å³. The second is a deliberate change, which tests the stress against the energy. A soft crystal's stress depends strongly on where its atoms sit, so the limit on forces is 3 meV/Å, or 6 after eight points. VASP's input for the last of these points was:

```
ENCUT = 600
PREC = Normal
LASPH = True
GGA_COMPAT = False
LMAXMIX = 6
LREAL = False
ISIF = 2
ALGO = Normal
EDIFF = 1.8e-06
NELM = 100
NELMIN = 14
NBANDS = 196
ISMEAR = 0
SIGMA = 0.03
NGXF = 216
NGYF = 216
NGZF = 270
NGX = 72
NGY = 72
NGZ = 90
AMIX = 0.4
AMIX_MAG = 0.6
BMIX_MAG = 0.3
AMIN = 0.1
METAGGA = R2SCAN
LUSE_VDW = True
IVDW_NL = 2
BPARAM = 11.95
CPARAM = 0.0093
```

At the first point the electrons settled in these cycles, whose columns are the step, the energy in eV, its change, the change of the band energy, the number of evaluations, and the residuals of the orbitals and of the density:

```
DAV:   1    -0.108736555167E+04   -0.10874E+04   -0.10102E+01  4965   0.179E+01    0.681E+00
DAV:   2    -0.108714761292E+04    0.21794E+00   -0.26565E+00  5175   0.638E+00    0.547E+00
DAV:   3    -0.108700874316E+04    0.13887E+00   -0.28607E-01  5715   0.244E+00    0.471E+00
DAV:   4    -0.108692655286E+04    0.82190E-01   -0.14384E-01  5730   0.151E+00    0.117E+00
DAV:   5    -0.108692999524E+04   -0.34424E-02   -0.14208E-01  5250   0.801E-01    0.980E-01
DAV:   6    -0.108692805218E+04    0.19431E-02   -0.13067E-02  5880   0.409E-01    0.126E+00
DAV:   7    -0.108692681402E+04    0.12382E-02   -0.15398E-03  5505   0.147E-01    0.927E-01
DAV:   8    -0.108692447939E+04    0.23346E-02   -0.38768E-03  4560   0.265E-01    0.549E-01
DAV:   9    -0.108692452172E+04   -0.42336E-04   -0.12592E-03  5610   0.107E-01    0.541E-01
DAV:  10    -0.108692457261E+04   -0.50890E-04   -0.13802E-04  5625   0.607E-02    0.256E-01
DAV:  11    -0.108692457635E+04   -0.37335E-05   -0.61835E-05  4770   0.392E-02    0.157E-01
DAV:  12    -0.108692458183E+04   -0.54852E-05   -0.10578E-04  4725   0.241E-02    0.278E-01
DAV:  13    -0.108692456961E+04    0.12223E-04   -0.24827E-05  4680   0.297E-02    0.461E-02
DAV:  14    -0.108692456976E+04   -0.14945E-06   -0.61884E-06  3645   0.808E-03
```

For each point the next listing has VASP's last cycle, its energy in eV and its stress, and then the largest force. The stress is in kbar, in the order xx, yy, zz, xy, yz, zx, and is positive in compression. Below, stresses are multiplied by −0.1, to be in GPa and positive in tension, and are put in the order xx, yy, zz, yz, xz, xy.

```
point 1
DAV:  14    -0.108692456976E+04   -0.14945E-06   -0.61884E-06  3645   0.808E-03
   1 F= -.10869246E+04 E0= -.10869246E+04  d E =-.872105E-36
  in kB      -0.63818    -2.46908    -0.71126     0.00000     0.00000    -0.11177
  largest force 60.7 meV/Å
point 2
DAV:  17    -0.108691629404E+04    0.62701E-06   -0.36044E-06  2580   0.703E-03
   1 F= -.10869163E+04 E0= -.10869163E+04  d E =-.199537E-31
  in kB       2.48788     0.66421     2.42833     0.00000     0.00000    -0.09342
  largest force 61.2 meV/Å
point 3
DAV:  11    -0.108693891326E+04    0.15718E-05   -0.37335E-06  3405   0.918E-03
   1 F= -.10869389E+04 E0= -.10869389E+04  d E =-.387175E-30
  in kB      -0.35945    -0.16617    -0.37854     0.00000     0.00000     0.01993
  largest force 16.0 meV/Å
point 4
DAV:   8    -0.108693852713E+04   -0.46258E-06   -0.52944E-06  3450   0.928E-03
   1 F= -.10869385E+04 E0= -.10869385E+04  d E =-.244926E-30
  in kB      -0.25578    -0.17446    -0.24915     0.00000     0.00000    -0.00010
  largest force 30.7 meV/Å
point 5
DAV:   8    -0.108693938857E+04   -0.53609E-06   -0.88344E-06  3645   0.108E-02
   1 F= -.10869394E+04 E0= -.10869394E+04  d E =-.489814E-29
  in kB      -0.23222    -0.25750    -0.22258     0.00000     0.00000    -0.07517
  largest force 10.8 meV/Å
point 6
DAV:   5    -0.108693938550E+04    0.17456E-06   -0.46258E-07  2040   0.440E-03
   1 F= -.10869394E+04 E0= -.10869394E+04  d E =-.205687E-28
  in kB      -0.26653    -0.32378    -0.25959    -0.00000    -0.00000    -0.01798
  largest force 5.2 meV/Å
point 7
DAV:   9    -0.108693937503E+04    0.75981E-06   -0.14984E-06  2460   0.564E-03
   1 F= -.10869394E+04 E0= -.10869394E+04  d E =-.199715E-27
  in kB      -0.31926    -0.37033    -0.29464    -0.00000    -0.00000    -0.01425
  largest force 12.3 meV/Å
point 8
DAV:   8    -0.108693941119E+04   -0.91445E-06   -0.72136E-06  2895   0.727E-03
   1 F= -.10869394E+04 E0= -.10869394E+04  d E =-.979536E-27
  in kB      -0.28838    -0.35035    -0.28125    -0.00000    -0.00000    -0.01629
  largest force 12.4 meV/Å
point 9
DAV:   8    -0.108693939734E+04   -0.48138E-06   -0.25706E-06  2445   0.450E-03
   1 F= -.10869394E+04 E0= -.10869394E+04  d E =-.246488E-26
  in kB      -0.28856    -0.34269    -0.26194    -0.00000    -0.00000    -0.02065
  largest force 6.0 meV/Å
point 10
DAV:  14    -0.108693940029E+04    0.63665E-08   -0.34672E-08  2010   0.127E-03
   1 F= -.10869394E+04 E0= -.10869394E+04  d E =-.170595E-25
  in kB      -0.27610    -0.32772    -0.25660    -0.00000    -0.00000    -0.01527
  largest force 2.5 meV/Å
point 11
DAV:  14    -0.108693940029E+04   -0.16589E-08   -0.31782E-09  1800   0.497E-04
   1 F= -.10869394E+04 E0= -.10869394E+04  d E =-.396441E-25
  in kB      -0.27543    -0.32708    -0.25603    -0.00000    -0.00000    -0.01529
  largest force 2.3 meV/Å
```

The last point's cell, and its atoms' positions in Å and forces in eV/Å, follow. The atoms are in the order 4 Mg, 2 Rb, 20 I, 2 Hg and 8 Tl.

```
  volume of cell :     1395.36
      direct lattice vectors                 reciprocal lattice vectors
   -10.544729032  0.000000000  0.017968605    -0.094873905  0.000000000 -0.023353245
    -2.524013291  0.000000000 10.253949688     0.000166253 -0.000000000  0.097564320
     0.000000000 12.910434633  0.000000000    -0.000000000  0.077456726 -0.000000000

 POSITION                                       TOTAL-FORCE (eV/Angst)
 -----------------------------------------------------------------------------------
     -0.21107      9.98283      0.25932         0.000011      0.000202      0.000054
     -0.21530      3.28006      0.27474        -0.000004      0.000125     -0.000120
     -6.79121      9.98283      5.53649        -0.000011      0.000202     -0.000054
     -6.78697      3.28006      5.52106         0.000004      0.000125      0.000120
     -4.76314      6.59433      8.02488        -0.000000      0.000107      0.000000
     -8.77350      6.61361      2.90689        -0.000000     -0.000068     -0.000000
    -11.96971     12.03309      9.37021         0.000027     -0.000124      0.000054
     -6.81194      3.28689      8.23175         0.000279      0.000075      0.000051
     -6.69549      9.78950      2.81047        -0.000045     -0.000041     -0.000137
     -1.55056      5.42662      1.35632         0.000020      0.000123      0.000174
     -1.53562      6.62701      5.47288         0.000040      0.000080     -0.000051
     -1.41167      0.16115      5.35634        -0.000209      0.000623     -0.000200
     -5.46665      6.62701      0.32293        -0.000040      0.000080      0.000051
     -5.59061      0.16115      0.43947         0.000209      0.000623      0.000200
     -8.13670      3.45605      0.93806        -0.000097      0.000020      0.000020
     -5.41889      9.96218      9.96338         0.000252      0.000480      0.000158
     -9.41031      3.45605      4.87572         0.000097      0.000020     -0.000020
     -4.10740      9.96218      6.08638        -0.000252      0.000480     -0.000158
     -2.71435      3.28689      7.81801        -0.000279      0.000075     -0.000051
     -8.10692      7.79881      6.53799        -0.000063     -0.000024     -0.000220
     -5.28939      1.24318      4.52266        -0.001481     -0.000498      0.001709
    -10.85151      9.78950      3.00331         0.000045     -0.000041      0.000137
     -8.10131     12.03309      6.69751        -0.000027     -0.000124     -0.000054
     -5.45171      5.42662      4.43949        -0.000020      0.000123     -0.000174
     -1.71289      1.24318      1.27315         0.001481     -0.000498     -0.001709
    -11.96409      7.79881      9.52974         0.000063     -0.000024      0.000220
     -7.77743      0.18872      2.07484         0.000049     -0.001650     -0.000040
     -9.76957      0.18872      3.73894        -0.000049     -0.001650      0.000040
     -4.67026      3.54329      1.41748        -0.000214      0.000135     -0.000304
     -8.90030      9.74376      9.50980         0.000134      0.000172     -0.000095
     -2.33201      3.54329      4.37833         0.000214      0.000135      0.000304
    -11.17072      9.74376      6.55793        -0.000134      0.000172      0.000095
     -4.76314      0.21008      8.02488        -0.000000      0.001005      0.000000
     -3.50114      7.92009      2.89790        -0.000000     -0.000375     -0.000000
     -3.50114     11.62903      2.89790        -0.000000      0.000046      0.000000
    -10.03551      5.04908      8.03386        -0.000000     -0.000107     -0.000000
 -----------------------------------------------------------------------------------
    total drift:                                0.003402     -0.001209      0.001563
```

This is the unstrained structure of polymorph F1. Reduced by its symmetry, with the conventional cell in Å and degrees and one atom of each site, it is:

```
P2; a 10.545, b 12.910, c 10.560, α 90.0, β 103.9, γ 90.0
Rb 1d 0.500 0.511 0.500
Rb 1a 0.000 0.512 0.000
Mg 2e 0.751 0.773 0.743
Mg 2e 0.750 0.254 0.745
Tl 2e 0.355 0.274 0.855
Tl 2e 0.142 0.755 0.644
Tl 1d 0.500 0.016 0.500
Tl 1c 0.500 0.613 0.000
Tl 1c 0.500 0.901 0.000
Tl 1b 0.000 0.391 0.500
Hg 2e 0.075 0.015 0.919
I 2e 0.848 0.932 0.630
I 2e 0.310 0.255 0.520
I 2e 0.195 0.758 0.991
I 2e 0.649 0.420 0.850
I 2e 0.747 0.513 0.252
I 2e 0.756 0.012 0.240
I 2e 0.014 0.268 0.808
I 2e 0.483 0.772 0.689
I 2e 0.148 0.604 0.354
I 2e 0.368 0.096 0.158
Rb has 10 I at 3.78–4.20 Å; Mg has 4 I at 2.70–2.75 Å; Tl has 8 or 10 I at 3.37–4.28 Å; Hg has 1 I at 2.73 Å.
```

Tensors and directions refer to the frame that has x along a and y along b. In it the conventional cell's vectors, in Å, are:

```
a = 10.5447 0.0000 -0.0180
b = 0.0000 12.9104 0.0000
c = -2.5240 0.0000 10.2539
```

### The strained cells

Hooke's law in Voigt's notation is σ = C ε, where the indices 1 to 6 stand for xx, yy, zz, yz, xz and xy, and a shear is the engineering strain, twice the tensor's entry. The symmetry of this cell leaves 13 independent constants. Each strain gives six stresses, and 4 strains fix them all. Each is taken with both signs, and half the difference of the two stresses is used, which cancels the stress at rest and the term of second order. In each run the first point has the atoms carried along by the strain, and the later ones relax them at a fixed cell. The last geometry is calculated again, from its own orbitals, since the stress settles later than the energy. The forces' change between such repeats is their noise, and can take them a little over the limit.

Strain 1 is ε₁ = 1%.

```
point 1
DAV:  15    -0.108691955219E+04    0.33021E-06   -0.10673E-05  3465   0.776E-03
   1 F= -.10869196E+04 E0= -.10869196E+04  d E =-.252505E-20
  in kB      -4.82068    -1.76084    -1.55850     0.00000     0.00000     0.11080
  largest force 92.2 meV/Å
point 2
DAV:  11    -0.108692599076E+04   -0.15450E-06   -0.33775E-06  3060   0.644E-03
   1 F= -.10869260E+04 E0= -.10869260E+04  d E =-.774238E-25
  in kB      -3.29345    -1.38051    -1.01420     0.00000     0.00000    -0.05517
  largest force 7.6 meV/Å
point 3
DAV:   9    -0.108692597856E+04   -0.18628E-06   -0.24185E-06  2880   0.606E-03
   1 F= -.10869260E+04 E0= -.10869260E+04  d E =-.803673E-25
  in kB      -3.37025    -1.40566    -1.03650     0.00000     0.00000    -0.06137
  largest force 8.1 meV/Å
point 4
DAV:   8    -0.108692602117E+04   -0.10390E-05   -0.77821E-06  2835   0.651E-03
   1 F= -.10869260E+04 E0= -.10869260E+04  d E =-.138145E-24
  in kB      -3.41703    -1.41065    -1.04556     0.00000     0.00000    -0.06191
  largest force 5.7 meV/Å
point 5
DAV:  14    -0.108692602784E+04    0.17280E-07   -0.41341E-08  2040   0.151E-03
   1 F= -.10869260E+04 E0= -.10869260E+04  d E =-.111928E-24
  in kB      -3.37693    -1.39242    -1.03588     0.00000     0.00000    -0.05258
  largest force 2.3 meV/Å
point 6
DAV:  14    -0.108692602783E+04    0.10186E-09   -0.23887E-09  2040   0.272E-04
   1 F= -.10869260E+04 E0= -.10869260E+04  d E =-.112088E-24
  in kB      -3.37643    -1.39213    -1.03527     0.00000     0.00000    -0.05257
  largest force 3.0 meV/Å
```

The last point's cell, positions and forces are:

```
  volume of cell :     1409.31
      direct lattice vectors                 reciprocal lattice vectors
   -10.650176300  0.000000000  0.017968600    -0.093934560  0.000000000 -0.023353245
    -2.549253400  0.000000000 10.253949700     0.000164607  0.000000000  0.097564320
    -0.000000000 12.910434600  0.000000000     0.000000000  0.077456726  0.000000000

 POSITION                                       TOTAL-FORCE (eV/Angst)
 -----------------------------------------------------------------------------------
     -0.22524      9.98166      0.24991         0.000118     -0.000198     -0.000010
     -0.21549      3.28030      0.28125         0.000008     -0.000174     -0.000025
     -6.84705      9.98166      5.54590        -0.000118     -0.000198      0.000010
     -6.85681      3.28030      5.51456        -0.000008     -0.000174      0.000025
     -4.81077      6.59355      8.02488        -0.000000     -0.000299     -0.000000
     -8.86124      6.61758      2.90689        -0.000000     -0.000152     -0.000000
    -12.09741     12.03035      9.37322        -0.000252     -0.000287     -0.000052
     -6.87182      3.28992      8.22775        -0.000214      0.000003      0.000115
     -6.75717      9.78579      2.81852        -0.000192     -0.000158     -0.000018
     -1.56961      5.42414      1.35519         0.000003     -0.000071     -0.000123
     -1.54958      6.62665      5.47297        -0.000006     -0.000014     -0.000221
     -1.40857      0.16175      5.34276         0.000160     -0.000226     -0.000093
     -5.52271      6.62665      0.32284         0.000006     -0.000014      0.000221
     -5.66373      0.16175      0.45305        -0.000160     -0.000226      0.000093
     -8.23410      3.45558      0.93264        -0.000156     -0.000127      0.000041
     -5.46779      9.96307      9.96671         0.000091     -0.000267     -0.000077
     -9.48837      3.45558      4.88114         0.000156     -0.000127     -0.000041
     -4.15376      9.96307      6.08304        -0.000091     -0.000267      0.000077
     -2.74973      3.28992      7.82201         0.000214      0.000003     -0.000115
     -8.18740      7.80242      6.53675         0.000045     -0.000145      0.000267
     -5.33570      1.24669      4.53137        -0.000074     -0.000037     -0.000222
    -10.96530      9.78579      2.99526         0.000192     -0.000158      0.000018
     -8.17432     12.03035      6.69451         0.000252     -0.000287      0.000052
     -5.50268      5.42414      4.44062        -0.000003     -0.000071      0.000123
     -1.73660      1.24669      1.26443         0.000074     -0.000037      0.000222
    -12.08433      7.80242      9.53097        -0.000045     -0.000145     -0.000267
     -7.85992      0.17245      2.07946        -0.000284      0.002991     -0.000339
     -9.86255      0.17245      3.73431         0.000284      0.002991      0.000339
     -4.72702      3.54637      1.41245        -0.000052     -0.000556      0.000070
     -8.98566      9.74155      9.51230         0.000137     -0.000246     -0.000031
     -2.34528      3.54637      4.38336         0.000052     -0.000556     -0.000070
    -11.28607      9.74155      6.55542        -0.000137     -0.000246      0.000031
     -4.81077      0.22977      8.02488        -0.000000     -0.000323     -0.000000
     -3.53615      7.91518      2.89790         0.000000     -0.000027      0.000000
     -3.53615     11.63739      2.89790        -0.000000     -0.000046      0.000000
    -10.13586      5.05161      8.03386         0.000000     -0.000129     -0.000000
 -----------------------------------------------------------------------------------
    total drift:                                0.002677     -0.001748      0.001218
```

Strain 1 reversed is ε₁ = −1%.

```
point 1
DAV:  20    -0.108691790842E+04   -0.10145E-05   -0.16526E-06  2460   0.602E-03
   1 F= -.10869179E+04 E0= -.10869179E+04  d E =-.137511E-39
  in kB       4.69740     1.18768     1.13218     0.00000     0.00000    -0.12296
  largest force 99.0 meV/Å
point 2
DAV:   8    -0.108692434789E+04   -0.18392E-06   -0.58876E-06  3450   0.800E-03
   1 F= -.10869243E+04 E0= -.10869243E+04  d E =-.100637E-31
  in kB       3.06115     0.72444     0.52766     0.00000     0.00000     0.04324
  largest force 7.5 meV/Å
point 3
DAV:   8    -0.108692435325E+04   -0.64698E-06   -0.67892E-06  2880   0.733E-03
   1 F= -.10869244E+04 E0= -.10869244E+04  d E =-.520116E-31
  in kB       3.09971     0.78195     0.55683     0.00000     0.00000     0.04025
  largest force 8.8 meV/Å
point 4
DAV:  13    -0.108691817059E+04   -0.89218E-07   -0.31671E-06  2835   0.583E-03
   1 F= -.10869182E+04 E0= -.10869182E+04  d E =-.389271E-29
  in kB       3.04287     0.87653     0.45723     0.00000     0.00000     0.02557
  largest force 87.4 meV/Å
point 5
DAV:  14    -0.108692429211E+04    0.15610E-05   -0.36459E-06  3120   0.757E-03
   1 F= -.10869243E+04 E0= -.10869243E+04  d E =-.146374E-30
  in kB       3.12560     0.80130     0.56503     0.00000     0.00000     0.03159
  largest force 45.3 meV/Å
point 6
DAV:  14    -0.108692436473E+04   -0.55807E-07   -0.12099E-07  2040   0.191E-03
   1 F= -.10869244E+04 E0= -.10869244E+04  d E =-.159307E-30
  in kB       3.14822     0.82743     0.58462     0.00000     0.00000     0.04223
  largest force 3.9 meV/Å
point 7
DAV:  14    -0.108692437227E+04   -0.48603E-08   -0.48845E-08  1995   0.161E-03
   1 F= -.10869244E+04 E0= -.10869244E+04  d E =-.181708E-30
  in kB       3.14741     0.82711     0.58584     0.00000     0.00000     0.04424
  largest force 3.8 meV/Å
point 8
DAV:  14    -0.108692437866E+04   -0.32014E-09   -0.27102E-08  1905   0.889E-04
   1 F= -.10869244E+04 E0= -.10869244E+04  d E =-.241598E-30
  in kB       3.14861     0.82511     0.58317     0.00000     0.00000     0.04456
  largest force 4.3 meV/Å
point 9
DAV:  14    -0.108692438453E+04   -0.30996E-08   -0.26121E-07  1950   0.243E-03
   1 F= -.10869244E+04 E0= -.10869244E+04  d E =-.258566E-30
  in kB       3.16127     0.82466     0.58334     0.00000     0.00000     0.04888
  largest force 8.2 meV/Å
point 10
DAV:  15    -0.108692438701E+04    0.24587E-06   -0.17834E-06  1920   0.633E-03
   1 F= -.10869244E+04 E0= -.10869244E+04  d E =-.297774E-30
  in kB       3.15642     0.82916     0.58971     0.00000     0.00000     0.04752
  largest force 3.8 meV/Å
point 11
DAV:  14    -0.108692438710E+04   -0.91677E-09   -0.29874E-09  1770   0.318E-04
   1 F= -.10869244E+04 E0= -.10869244E+04  d E =-.334770E-30
  in kB       3.15592     0.82764     0.58987     0.00000     0.00000     0.04763
  largest force 3.1 meV/Å
```

The last point's cell, positions and forces are:

```
  volume of cell :     1381.40
      direct lattice vectors                 reciprocal lattice vectors
   -10.439281700 -0.000000000  0.017968600    -0.095832228  0.000000000 -0.023353245
    -2.498773200 -0.000000000 10.253949700     0.000167932  0.000000000  0.097564320
     0.000000000 12.910434600 -0.000000000     0.000000000  0.077456726  0.000000000

 POSITION                                       TOTAL-FORCE (eV/Angst)
 -----------------------------------------------------------------------------------
     -0.19411      9.98520      0.27079         0.000399      0.000113      0.000155
     -0.21615      3.28101      0.26676        -0.000575     -0.000008      0.000044
     -6.73814      9.98520      5.52502        -0.000399      0.000113     -0.000155
     -6.71610      3.28101      5.52905         0.000575     -0.000008     -0.000044
     -4.71551      6.59752      8.02488        -0.000000     -0.000019     -0.000000
     -8.68577      6.60816      2.90689        -0.000000      0.000011     -0.000000
    -11.84016     12.03561      9.36633        -0.000175      0.000187      0.000315
     -6.75027      3.28504      8.23727         0.000140      0.000038     -0.000108
     -6.63430      9.79178      2.80035         0.000499      0.000012     -0.000113
     -1.53127      5.42933      1.35830        -0.000001      0.000213      0.000011
     -1.52287      6.62725      5.47368         0.000201      0.000115      0.000212
     -1.41435      0.16160      5.36986         0.000094      0.000288     -0.000254
     -5.40938      6.62725      0.32213        -0.000201      0.000115     -0.000212
     -5.51790      0.16160      0.42595        -0.000094      0.000288      0.000254
     -8.04091      3.45511      0.94231        -0.000075      0.000396      0.000244
     -5.36670      9.96317      9.96176        -0.000603     -0.000533     -0.000091
     -9.33062      3.45511      4.87147         0.000075      0.000396     -0.000244
     -4.06432      9.96317      6.08800         0.000603     -0.000533      0.000091
     -2.68075      3.28504      7.81249        -0.000140      0.000038      0.000108
     -8.02683      7.79545      6.53781        -0.000054      0.000062      0.000030
     -5.24690      1.23752      4.51694         0.000798      0.000579     -0.000253
    -10.73724      9.79178      3.01342        -0.000499      0.000012      0.000113
     -8.03014     12.03561      6.70140         0.000175      0.000187     -0.000315
     -5.40098      5.42933      4.43751         0.000001      0.000213     -0.000011
     -1.68535      1.23752      1.27887        -0.000798      0.000579      0.000253
    -11.84348      7.79545      9.52991         0.000054      0.000062     -0.000030
     -7.69698      0.19712      2.06805         0.002704     -0.001102      0.001120
     -9.67455      0.19712      3.74573        -0.002704     -0.001102     -0.001120
     -4.61366      3.54023      1.42211        -0.000020     -0.000196      0.000602
     -8.81247      9.74591      9.50632         0.000064      0.000353     -0.000309
     -2.31859      3.54023      4.37370         0.000020     -0.000196     -0.000602
    -11.05784      9.74591      6.56141        -0.000064      0.000353      0.000309
     -4.71551      0.19664      8.02488        -0.000000     -0.000797      0.000000
     -3.46612      7.92511      2.89790        -0.000000     -0.000188      0.000000
     -3.46612     11.62392      2.89790        -0.000000     -0.000028      0.000000
     -9.93515      5.04850      8.03386        -0.000000     -0.000014     -0.000000
 -----------------------------------------------------------------------------------
    total drift:                                0.001225     -0.000797      0.001109
```

Strain 2 is ε₂ = 1%.

```
point 1
DAV:  15    -0.108692305379E+04   -0.70002E-07   -0.25919E-06  2745   0.635E-03
   1 F= -.10869231E+04 E0= -.10869231E+04  d E =-.344953E-31
  in kB      -1.71602    -3.95267    -1.46411     0.00000     0.00000     0.43669
  largest force 93.1 meV/Å
point 2
DAV:   8    -0.108692938758E+04   -0.10752E-06   -0.37006E-06  3060   0.942E-03
   1 F= -.10869294E+04 E0= -.10869294E+04  d E =-.320408E-34
  in kB      -1.30658    -2.40269    -1.24606     0.00000     0.00000     0.13013
  largest force 8.3 meV/Å
point 3
DAV:   7    -0.108692943657E+04   -0.11501E-05   -0.10485E-05  4185   0.110E-02
   1 F= -.10869294E+04 E0= -.10869294E+04  d E =-.169862E-32
  in kB      -1.35143    -2.53129    -1.25900     0.00000     0.00000     0.14283
  largest force 2.7 meV/Å
point 4
DAV:   8    -0.108692942096E+04   -0.44995E-06   -0.30880E-06  2655   0.592E-03
   1 F= -.10869294E+04 E0= -.10869294E+04  d E =-.431029E-31
  in kB      -1.36755    -2.56003    -1.27052     0.00000     0.00000     0.13922
  largest force 2.2 meV/Å
point 5
DAV:  14    -0.108692941512E+04    0.13155E-07   -0.30648E-08  2040   0.109E-03
   1 F= -.10869294E+04 E0= -.10869294E+04  d E =-.246984E-29
  in kB      -1.35319    -2.53004    -1.25470     0.00000     0.00000     0.13640
  largest force 4.2 meV/Å
point 6
DAV:  14    -0.108692944279E+04   -0.83652E-07   -0.46462E-07  2040   0.297E-03
   1 F= -.10869294E+04 E0= -.10869294E+04  d E =-.977104E-29
  in kB      -1.35366    -2.50849    -1.26583     0.00000     0.00000     0.13651
  largest force 5.1 meV/Å
point 7
DAV:  14    -0.108692943842E+04   -0.24658E-07   -0.37377E-08  2040   0.118E-03
   1 F= -.10869294E+04 E0= -.10869294E+04  d E =-.174742E-28
  in kB      -1.34001    -2.50343    -1.24635     0.00000     0.00000     0.13741
  largest force 4.3 meV/Å
point 8
DAV:  14    -0.108692944370E+04   -0.11787E-08   -0.12591E-08  1860   0.717E-04
   1 F= -.10869294E+04 E0= -.10869294E+04  d E =-.204882E-28
  in kB      -1.34081    -2.51060    -1.24673     0.00000     0.00000     0.13777
  largest force 1.1 meV/Å
point 9
DAV:  14    -0.108692944369E+04    0.58208E-09   -0.86157E-10  1815   0.209E-04
   1 F= -.10869294E+04 E0= -.10869294E+04  d E =-.219105E-28
  in kB      -1.34061    -2.51013    -1.24680     0.00000     0.00000     0.13767
  largest force 1.9 meV/Å
```

The last point's cell, positions and forces are:

```
  volume of cell :     1409.31
      direct lattice vectors                 reciprocal lattice vectors
   -10.544729000  0.000000000  0.017968600    -0.094873906  0.000000000 -0.023353245
    -2.524013300  0.000000000 10.253949700     0.000166253  0.000000000  0.097564320
    -0.000000000 13.039538900  0.000000000     0.000000000  0.076689828  0.000000000

 POSITION                                       TOTAL-FORCE (eV/Angst)
 -----------------------------------------------------------------------------------
     -0.21321     10.07496      0.26292        -0.000028      0.000072     -0.000021
     -0.21795      3.31532      0.27875        -0.000044      0.000040      0.000003
     -6.78906     10.07496      5.53289         0.000028      0.000072      0.000021
     -6.78432      3.31532      5.51706         0.000044      0.000040     -0.000003
     -4.76314      6.65785      8.02488        -0.000000     -0.000011      0.000000
     -8.77350      6.67893      2.90689        -0.000000      0.000030      0.000000
    -11.97732     12.12896      9.37366         0.000040     -0.000037      0.000045
     -6.81371      3.32004      8.22969        -0.000022     -0.000014     -0.000034
     -6.69086      9.89075      2.80465         0.000056      0.000020     -0.000011
     -1.55069      5.46747      1.35695         0.000035     -0.000007     -0.000032
     -1.53517      6.69214      5.47444        -0.000008      0.000046      0.000018
     -1.40679      0.16339      5.35761         0.000039      0.000106      0.000066
     -5.46710      6.69214      0.32137         0.000008      0.000046     -0.000018
     -5.59549      0.16339      0.43820        -0.000039      0.000106     -0.000066
     -8.13630      3.48986      0.93837         0.000022     -0.000100     -0.000021
     -5.42297     10.06605      9.96923        -0.000028      0.000060      0.000039
     -9.41070      3.48986      4.87541        -0.000022     -0.000100      0.000021
     -4.10331     10.06605      6.08052         0.000028      0.000060     -0.000039
     -2.71257      3.32004      7.82007         0.000022     -0.000014      0.000034
     -8.10211      7.88739      6.53367         0.000057      0.000184     -0.000041
     -5.28970      1.27062      4.52634        -0.000043      0.000180      0.000082
    -10.85614      9.89075      3.00913        -0.000056      0.000020      0.000011
     -8.09369     12.12896      6.69407        -0.000040     -0.000037     -0.000045
     -5.45158      5.46747      4.43886        -0.000035     -0.000007      0.000032
     -1.71257      1.27062      1.26947         0.000043      0.000180     -0.000082
    -11.96890      7.88739      9.53406        -0.000057      0.000184      0.000041
     -7.77798      0.19281      2.07414         0.000823     -0.001377      0.000945
     -9.76902      0.19281      3.73963        -0.000823     -0.001377     -0.000945
     -4.67487      3.58744      1.40692        -0.000157      0.000044     -0.000053
     -8.89469      9.83275      9.51367         0.000092      0.000148      0.000100
     -2.32740      3.58744      4.38888         0.000157      0.000044      0.000053
    -11.17632      9.83275      6.55406        -0.000092      0.000148     -0.000100
     -4.76314      0.21730      8.02488        -0.000000      0.000194      0.000000
     -3.50114      7.99329      2.89790        -0.000000      0.000694      0.000000
     -3.50114     11.75914      2.89790        -0.000000      0.000318      0.000000
    -10.03551      5.10672      8.03386        -0.000000      0.000043      0.000000
 -----------------------------------------------------------------------------------
    total drift:                                0.003454     -0.000615      0.001678
```

Strain 2 reversed is ε₂ = −1%.

```
point 1
DAV:  20    -0.108692287353E+04   -0.57931E-07   -0.33131E-06  2520   0.719E-03
   1 F= -.10869229E+04 E0= -.10869229E+04  d E =-.170338E-24
  in kB       1.27122     3.59219     1.03520     0.00000     0.00000    -0.51241
  largest force 97.3 meV/Å
point 2
DAV:   9    -0.108692924959E+04   -0.68663E-07   -0.25976E-06  3375   0.605E-03
   1 F= -.10869292E+04 E0= -.10869292E+04  d E =-.894861E-22
  in kB       0.85312     2.02507     0.79702     0.00000     0.00000    -0.18890
  largest force 4.2 meV/Å
point 3
DAV:   8    -0.108692921429E+04   -0.43104E-06   -0.33689E-06  2760   0.604E-03
   1 F= -.10869292E+04 E0= -.10869292E+04  d E =-.176009E-21
  in kB       0.87028     2.02679     0.77822     0.00000     0.00000    -0.19100
  largest force 14.7 meV/Å
point 4
DAV:   8    -0.108692924528E+04   -0.56185E-06   -0.43587E-06  2925   0.589E-03
   1 F= -.10869292E+04 E0= -.10869292E+04  d E =-.255247E-21
  in kB       0.86572     2.04776     0.78932     0.00000     0.00000    -0.19339
  largest force 13.0 meV/Å
point 5
DAV:  14    -0.108692926888E+04   -0.12828E-07   -0.87887E-08  2040   0.138E-03
   1 F= -.10869293E+04 E0= -.10869293E+04  d E =-.125268E-21
  in kB       0.88772     2.08118     0.81742     0.00000     0.00000    -0.18915
  largest force 3.5 meV/Å
point 6
DAV:  14    -0.108692927739E+04   -0.13228E-07   -0.26014E-08  2040   0.944E-04
   1 F= -.10869293E+04 E0= -.10869293E+04  d E =-.164461E-21
  in kB       0.89147     2.08154     0.81506     0.00000     0.00000    -0.19097
  largest force 2.2 meV/Å
point 7
DAV:  14    -0.108692927741E+04   -0.32014E-08   -0.25533E-09  1860   0.331E-04
   1 F= -.10869293E+04 E0= -.10869293E+04  d E =-.165497E-21
  in kB       0.89100     2.08098     0.81449     0.00000     0.00000    -0.19094
  largest force 2.1 meV/Å
```

The last point's cell, positions and forces are:

```
  volume of cell :     1381.40
      direct lattice vectors                 reciprocal lattice vectors
   -10.544729000 -0.000000000  0.017968600    -0.094873906  0.000000000 -0.023353245
    -2.524013300 -0.000000000 10.253949700     0.000166253  0.000000000  0.097564320
     0.000000000 12.781330300 -0.000000000     0.000000000  0.078239117  0.000000000

 POSITION                                       TOTAL-FORCE (eV/Angst)
 -----------------------------------------------------------------------------------
     -0.20915      9.89075      0.25630         0.000152     -0.000062     -0.000046
     -0.21076      3.24571      0.27055        -0.000087     -0.000102     -0.000083
     -6.79313      9.89075      5.53951        -0.000152     -0.000062      0.000046
     -6.79151      3.24571      5.52526         0.000087     -0.000102      0.000083
     -4.76314      6.53146      8.02488        -0.000000      0.000054      0.000000
     -8.77350      6.54752      2.90689        -0.000000     -0.000375      0.000000
    -11.96036     11.93570      9.36680        -0.000079     -0.000157     -0.000058
     -6.80986      3.25536      8.23406        -0.000027     -0.000106      0.000049
     -6.69949      9.68725      2.81573        -0.000078     -0.000131     -0.000130
     -1.54946      5.38553      1.35600         0.000001     -0.000164     -0.000032
     -1.53695      6.56194      5.47209        -0.000065     -0.000175      0.000053
     -1.41714      0.16002      5.35461        -0.000041     -0.000043     -0.000192
     -5.46533      6.56194      0.32372         0.000065     -0.000175     -0.000053
     -5.58513      0.16002      0.44120         0.000041     -0.000043      0.000192
     -8.13576      3.42206      0.93804        -0.000029     -0.000138     -0.000025
     -5.41464      9.85962      9.95825         0.000090     -0.000122      0.000042
     -9.41124      3.42206      4.87574         0.000029     -0.000138      0.000025
     -4.11165      9.85962      6.09151        -0.000090     -0.000122     -0.000042
     -2.71643      3.25536      7.81569         0.000027     -0.000106     -0.000049
     -8.11151      7.71020      6.54125        -0.000198     -0.000106     -0.000065
     -5.29214      1.21508      4.52212        -0.000021     -0.000136     -0.000003
    -10.84751      9.68725      2.99805         0.000078     -0.000131      0.000130
     -8.11066     11.93570      6.70093         0.000079     -0.000157      0.000058
     -5.45281      5.38553      4.43981        -0.000001     -0.000164      0.000032
     -1.71014      1.21508      1.27369         0.000021     -0.000136      0.000003
    -11.95950      7.71020      9.52648         0.000198     -0.000106      0.000065
     -7.77765      0.17982      2.07457         0.000347      0.002062     -0.000007
     -9.76935      0.17982      3.73920        -0.000347      0.002062      0.000007
     -4.66378      3.50088      1.42794         0.000184     -0.000111      0.000001
     -8.90588      9.65454      9.50481         0.000093     -0.000077     -0.000054
     -2.33849      3.50088      4.36787        -0.000184     -0.000111     -0.000001
    -11.16514      9.65454      6.56291        -0.000093     -0.000077      0.000054
     -4.76314      0.20731      8.02488        -0.000000     -0.000078      0.000000
     -3.50114      7.84612      2.89790        -0.000000      0.000024      0.000000
     -3.50114     11.50099      2.89790        -0.000000     -0.000204      0.000000
    -10.03551      4.98959      8.03386        -0.000000     -0.000290      0.000000
 -----------------------------------------------------------------------------------
    total drift:                                0.003130      0.001438      0.001313
```

Strain 3 is ε₃ = 1%, ε₄ = 1.5%.

```
point 1
DAV:  17    -0.108691026625E+04    0.80906E-06   -0.56681E-06  3675   0.923E-03
   1 F= -.10869103E+04 E0= -.10869103E+04  d E =-.302905E-36
  in kB      -1.56119    -1.46247    -4.51482     0.55732    -1.60140     0.36122
  largest force 102.2 meV/Å
point 2
DAV:   9    -0.108691945506E+04    0.25782E-06   -0.28848E-06  2775   0.577E-03
   1 F= -.10869195E+04 E0= -.10869195E+04  d E =-.637239E-16
  in kB      -1.03275    -1.27614    -3.03153     0.30078    -1.07728     0.23508
  largest force 10.1 meV/Å
point 3
DAV:  10    -0.108691930956E+04    0.50001E-06   -0.15500E-06  2475   0.477E-03
   1 F= -.10869193E+04 E0= -.10869193E+04  d E =-.771728E-40
  in kB      -1.12670    -1.40009    -3.23364     0.27378    -1.14591     0.22059
  largest force 7.0 meV/Å
point 4
DAV:  10    -0.108691957983E+04    0.28752E-06   -0.11014E-06  2295   0.433E-03
   1 F= -.10869196E+04 E0= -.10869196E+04  d E =-.131207E-32
  in kB      -1.11537    -1.37432    -3.20154     0.30176    -1.10468     0.23277
  largest force 13.1 meV/Å
point 5
DAV:  14    -0.108691956017E+04    0.10148E-06   -0.50159E-07  2040   0.988E-03
   1 F= -.10869196E+04 E0= -.10869196E+04  d E =-.581996E-23
  in kB      -1.04794    -1.30616    -3.19380     0.29556    -1.13318     0.23087
  largest force 19.6 meV/Å
point 6
DAV:  14    -0.108691961655E+04    0.10501E-05   -0.17310E-06  2670   0.663E-03
   1 F= -.10869196E+04 E0= -.10869196E+04  d E =-.669285E-23
  in kB      -1.03936    -1.30222    -3.14346     0.29780    -1.12109     0.22410
  largest force 6.1 meV/Å
point 7
DAV:  14    -0.108691962243E+04    0.10303E-07   -0.72997E-08  2040   0.183E-03
   1 F= -.10869196E+04 E0= -.10869196E+04  d E =-.581260E-23
  in kB      -1.01355    -1.26988    -3.10268     0.30054    -1.11903     0.22564
  largest force 3.3 meV/Å
point 8
DAV:  14    -0.108691962042E+04    0.30414E-08   -0.53987E-08  1995   0.155E-03
   1 F= -.10869196E+04 E0= -.10869196E+04  d E =-.556610E-23
  in kB      -1.01611    -1.27125    -3.10389     0.29621    -1.11401     0.22695
  largest force 4.3 meV/Å
point 9
DAV:  14    -0.108691963372E+04    0.78828E-07   -0.56978E-08  1905   0.220E-03
   1 F= -.10869196E+04 E0= -.10869196E+04  d E =-.643582E-23
  in kB      -1.02852    -1.28819    -3.13266     0.29740    -1.11641     0.22810
  largest force 3.6 meV/Å
point 10
DAV:  14    -0.108691963352E+04   -0.16153E-08   -0.29018E-09  1815   0.377E-04
   1 F= -.10869196E+04 E0= -.10869196E+04  d E =-.643808E-23
  in kB      -1.01557    -1.27463    -3.11930     0.29727    -1.11619     0.22822
  largest force 1.9 meV/Å
```

The last point's cell, positions and forces are:

```
  volume of cell :     1409.23
      direct lattice vectors                 reciprocal lattice vectors
   -10.544729000  0.000134800  0.018148300    -0.094873906  0.000173425 -0.023123313
    -2.524013300  0.076904600 10.356489200     0.000166253 -0.000724528  0.096603716
     0.000000000 12.910434600  0.096828300     0.000000000  0.077461040 -0.000575206

 POSITION                                       TOTAL-FORCE (eV/Angst)
 -----------------------------------------------------------------------------------
     -0.20729      9.97864      0.33325        -0.000027     -0.000091      0.000326
     -0.21865      3.29047      0.29740        -0.000019      0.000115     -0.000180
     -6.79487     10.03124      5.65879         0.000086      0.000089     -0.000217
     -6.77970      3.30942      5.61905         0.000037     -0.000028      0.000205
     -4.76103      6.65895      8.14497         0.000278      0.000079     -0.000095
     -8.78647      6.63273      3.00489        -0.000143      0.000033      0.000309
    -11.96573     12.10121      9.53661         0.000114      0.000085      0.000298
     -6.79682      3.35752      8.33486         0.000016      0.000000     -0.000240
     -6.69089      9.80137      2.92909        -0.000090      0.000097      0.000365
     -1.55409      5.42666      1.41268         0.000051      0.000117     -0.000041
     -1.53208      6.66867      5.57388         0.000060      0.000054      0.000095
     -1.41757      0.18831      5.37990         0.000070     -0.000051      0.000342
     -5.46272      6.63518      0.37907        -0.000002     -0.000042     -0.000066
     -5.60852      0.17228      0.45018        -0.000213     -0.000073      0.000123
     -8.14970      3.48732      0.99796        -0.000036     -0.000131     -0.000006
     -5.41750     10.05170     10.14229         0.000136     -0.000028     -0.000075
     -9.40603      3.47921      4.97961         0.000098      0.000147      0.000015
     -4.11467     10.01094      6.22389         0.000070     -0.000069     -0.000123
     -2.68981      3.34233      7.93820        -0.000046      0.000087      0.000328
     -8.10840      7.84825      6.67107         0.000019      0.000174     -0.000050
     -5.29749      1.27875      4.57361         0.000154      0.000109      0.000083
    -10.85323      9.81929      3.08351        -0.000025     -0.000019     -0.000143
     -8.10122     12.07326      6.84929         0.000163     -0.000009     -0.000090
     -5.45176      5.45704      4.52329        -0.000031      0.000064     -0.000045
     -1.71363      1.24134      1.27271         0.000008      0.000259      0.000323
    -11.96997      7.87094      9.68160         0.000002      0.000136      0.000092
     -7.77959      0.21400      2.10331        -0.000520     -0.001338     -0.001194
     -9.77065      0.22072      3.76962        -0.000584     -0.000155     -0.001160
     -4.67404      3.54733      1.45710         0.000390      0.000077     -0.000027
     -8.90199      9.82754      9.67691        -0.000161      0.000210      0.000473
     -2.33256      3.59345      4.46999         0.000038      0.000063      0.000105
    -11.17658      9.77739      6.68493         0.000217      0.000128     -0.000017
     -4.73360      0.25818      8.11691        -0.000130      0.000003      0.000177
     -3.51128      7.93221      2.95830        -0.000142      0.000103     -0.000231
     -3.50286     11.65434      3.01486         0.000052     -0.000228      0.000243
    -10.02711      5.10755      8.15140         0.000107      0.000032      0.000099
 -----------------------------------------------------------------------------------
    total drift:                                0.002120     -0.000960     -0.003387
```

Strain 3 reversed is ε₃ = −1%, ε₄ = −1.5%.

```
point 1
DAV:  16    -0.108690734036E+04    0.47681E-06   -0.48862E-07  2400   0.396E-03
   1 F= -.10869073E+04 E0= -.10869073E+04  d E =-.164732E-34
  in kB       1.13993     1.03334     4.56120    -0.59861     1.73654    -0.41387
  largest force 109.7 meV/Å
point 2
DAV:   9    -0.108691651480E+04   -0.11437E-05   -0.41600E-06  2925   0.775E-03
   1 F= -.10869165E+04 E0= -.10869165E+04  d E =-.265900E-25
  in kB       0.45225     0.64877     2.83091    -0.32292     1.22254    -0.28269
  largest force 23.8 meV/Å
point 3
DAV:  11    -0.108691417864E+04   -0.96796E-06   -0.42173E-06  3375   0.104E-02
   1 F= -.10869142E+04 E0= -.10869142E+04  d E =-.959239E-24
  in kB       0.53697     0.73288     2.80154    -0.26912     1.09210    -0.25620
  largest force 35.7 meV/Å
point 4
DAV:   9    -0.108691653929E+04   -0.77828E-06   -0.66600E-06  3360   0.986E-03
   1 F= -.10869165E+04 E0= -.10869165E+04  d E =-.864637E-24
  in kB       0.60231     0.77985     2.98491    -0.32675     1.21976    -0.28225
  largest force 15.6 meV/Å
point 5
DAV:  14    -0.108691649159E+04    0.12606E-06   -0.30204E-07  2040   0.368E-03
   1 F= -.10869165E+04 E0= -.10869165E+04  d E =-.697687E-24
  in kB       0.60834     0.77591     3.08145    -0.33127     1.23599    -0.29427
  largest force 15.7 meV/Å
point 6
DAV:  14    -0.108691677008E+04   -0.24353E-06   -0.99259E-06  3855   0.135E-02
   1 F= -.10869168E+04 E0= -.10869168E+04  d E =-.726124E-24
  in kB       0.61267     0.79046     3.04727    -0.33044     1.22710    -0.28019
  largest force 6.8 meV/Å
point 7
DAV:  14    -0.108691678769E+04   -0.49236E-07   -0.18726E-07  2040   0.301E-03
   1 F= -.10869168E+04 E0= -.10869168E+04  d E =-.762370E-24
  in kB       0.58944     0.78570     3.02630    -0.32402     1.22817    -0.28567
  largest force 5.8 meV/Å
point 8
DAV:  14    -0.108691683506E+04   -0.46413E-07   -0.55666E-07  1995   0.671E-03
   1 F= -.10869168E+04 E0= -.10869168E+04  d E =-.687547E-24
  in kB       0.64899     0.83994     3.09409    -0.32927     1.23527    -0.29102
  largest force 10.1 meV/Å
point 9
DAV:  14    -0.108691132300E+04    0.31231E-06   -0.93717E-07  2340   0.559E-03
   1 F= -.10869113E+04 E0= -.10869113E+04  d E =-.122862E-23
  in kB       0.68708     0.80874     3.19294    -0.41223     1.32317    -0.33794
  largest force 67.9 meV/Å
point 10
DAV:  14    -0.108691683331E+04   -0.46050E-06   -0.24553E-06  2565   0.568E-03
   1 F= -.10869168E+04 E0= -.10869168E+04  d E =-.645039E-24
  in kB       0.61690     0.79573     3.05572    -0.33535     1.24181    -0.29559
  largest force 21.7 meV/Å
point 11
DAV:  14    -0.108691684584E+04   -0.56716E-07   -0.23128E-07  2040   0.223E-03
   1 F= -.10869168E+04 E0= -.10869168E+04  d E =-.703613E-24
  in kB       0.58638     0.77160     3.02869    -0.33134     1.23823    -0.28972
  largest force 6.8 meV/Å
point 12
DAV:  14    -0.108691683592E+04   -0.14988E-08   -0.48251E-08  2040   0.129E-03
   1 F= -.10869168E+04 E0= -.10869168E+04  d E =-.787980E-24
  in kB       0.59593     0.78541     3.03850    -0.33175     1.23608    -0.29034
  largest force 1.7 meV/Å
point 13
DAV:  14    -0.108691683589E+04   -0.98225E-09   -0.43078E-09  1770   0.750E-04
   1 F= -.10869168E+04 E0= -.10869168E+04  d E =-.791150E-24
  in kB       0.59576     0.78536     3.03871    -0.33169     1.23580    -0.29029
  largest force 2.5 meV/Å
```

The last point's cell, positions and forces are:

```
  volume of cell :     1381.32
      direct lattice vectors                 reciprocal lattice vectors
   -10.544729000 -0.000134800  0.017788900    -0.094873906 -0.000176929 -0.023590477
    -2.524013300 -0.076904600 10.151410200     0.000166253  0.000739166  0.098555417
     0.000000000 12.910434600 -0.096828300    -0.000000000  0.077461128  0.000586826

 POSITION                                       TOTAL-FORCE (eV/Angst)
 -----------------------------------------------------------------------------------
     -0.21461      9.99032      0.18126        -0.000127     -0.000431      0.000172
     -0.20696      3.26489      0.25708        -0.000167      0.000188     -0.000242
     -6.78555      9.93115      5.41906        -0.000290      0.000387     -0.000096
     -6.79902      3.25409      5.41846        -0.000007     -0.000234      0.000193
     -4.76816      6.52917      7.90908        -0.000053     -0.000235     -0.000162
     -8.75724      6.59490      2.80360        -0.000115      0.000000     -0.000057
    -11.97032     11.96565      9.19985         0.000094      0.000161      0.000152
     -6.83389      3.21402      8.12354        -0.000163      0.000028     -0.000139
     -6.69719      9.77715      2.69676         0.000179     -0.000268      0.000195
     -1.54450      5.42060      1.30338         0.000037      0.000207     -0.000018
     -1.54208      6.58807      5.37225        -0.000027      0.000031     -0.000035
     -1.40606      0.13782      5.33136        -0.000252      0.000006     -0.000668
     -5.46881      6.61811      0.26583        -0.000137      0.000125     -0.000055
     -5.56987      0.14867      0.43317        -0.000580      0.000052      0.000230
     -8.11843      3.42171      0.87500        -0.000447     -0.000109      0.000116
     -5.42108      9.87327      9.78587         0.000108      0.000029      0.000185
     -9.41849      3.43678      4.76548         0.000122     -0.000024      0.000044
     -4.09917      9.91845      5.95476        -0.000282     -0.000007     -0.000028
     -2.74395      3.23829      7.70293         0.000090     -0.000011      0.000295
     -8.10692      7.74636      6.40427        -0.000243     -0.000027      0.000080
     -5.28561      1.20857      4.47479         0.000253      0.000285     -0.000073
    -10.84713      9.76030      2.91882         0.000032      0.000199     -0.000113
     -8.10538     11.98938      6.54399         0.000422     -0.000273     -0.000008
     -5.45266      5.39856      4.35565         0.000030      0.000057     -0.000036
     -1.70817      1.23625      1.26592        -0.000008      0.000186      0.000367
    -11.95873      7.72803      9.37793        -0.000025      0.000003     -0.000068
     -7.77017      0.16040      2.05316        -0.000510      0.000356      0.000064
     -9.76621      0.15454      3.71126         0.000976     -0.002132      0.000807
     -4.66327      3.53572      1.37521         0.001110      0.000648     -0.000557
     -8.90082      9.66280      9.34342         0.001046     -0.000488     -0.000310
     -2.33641      3.49839      4.29460         0.000560      0.000237     -0.000071
    -11.16342      9.71009      6.42746        -0.000659     -0.000774      0.000728
     -4.79359      0.16801      7.93394         0.000025      0.000707      0.000294
     -3.49047      7.90542      2.82766        -0.000331      0.000484     -0.000618
     -3.49699     11.60290      2.78813        -0.000363      0.000833     -0.000720
    -10.04879      4.99039      7.91212        -0.000299     -0.000197      0.000154
 -----------------------------------------------------------------------------------
    total drift:                                0.000144     -0.001385      0.004829
```

Strain 4 is ε₅ = 1.5%, ε₆ = 1.5%.

```
point 1
DAV:  14    -0.108691488138E+04    0.14072E-05   -0.46091E-06  3210   0.109E-02
   1 F= -.10869149E+04 E0= -.10869149E+04  d E =-.128812E-37
  in kB       0.00915     0.46447     0.38630    -1.98122     0.60685    -1.74692
  largest force 108.3 meV/Å
point 2
DAV:   9    -0.108692393097E+04   -0.50524E-06   -0.11978E-05  3750   0.139E-02
   1 F= -.10869239E+04 E0= -.10869239E+04  d E =-.238328E-34
  in kB      -0.42554    -0.20610     0.03209    -1.45829     0.32732    -0.81110
  largest force 33.4 meV/Å
point 3
DAV:  14    -0.108692118162E+04    0.46850E-07   -0.34963E-06  3180   0.797E-03
   1 F= -.10869212E+04 E0= -.10869212E+04  d E =-.142431E-31
  in kB      -0.29984    -0.08402     0.15586    -1.41303     0.26196    -0.66234
  largest force 32.5 meV/Å
point 4
DAV:  19    -0.108692388369E+04    0.98572E-06   -0.39857E-07  2130   0.365E-03
   1 F= -.10869239E+04 E0= -.10869239E+04  d E =-.191137E-30
  in kB      -0.27138    -0.04347     0.18427    -1.47746     0.32412    -0.84450
  largest force 73.6 meV/Å
point 5
DAV:  14    -0.108692380039E+04    0.18199E-06   -0.17511E-06  2640   0.477E-03
   1 F= -.10869238E+04 E0= -.10869238E+04  d E =-.803950E-30
  in kB      -0.25924    -0.00721     0.18252    -1.47257     0.31384    -0.87466
  largest force 18.3 meV/Å
point 6
DAV:  15    -0.108692396296E+04   -0.11772E-05   -0.78381E-06  4305   0.796E-03
   1 F= -.10869240E+04 E0= -.10869240E+04  d E =-.189798E-29
  in kB      -0.27219    -0.03243     0.19187    -1.47669     0.32873    -0.83331
  largest force 25.9 meV/Å
point 7
DAV:  14    -0.108692398080E+04   -0.31723E-08   -0.37592E-08  2040   0.119E-03
   1 F= -.10869240E+04 E0= -.10869240E+04  d E =-.519329E-29
  in kB      -0.26547    -0.02085     0.19126    -1.47981     0.32618    -0.82590
  largest force 6.7 meV/Å
point 8
DAV:  14    -0.108692400269E+04    0.85420E-08   -0.11928E-07  2040   0.171E-03
   1 F= -.10869240E+04 E0= -.10869240E+04  d E =-.996642E-29
  in kB      -0.27413    -0.02012     0.17522    -1.48625     0.32328    -0.82656
  largest force 7.2 meV/Å
point 9
DAV:  14    -0.108692400385E+04    0.13649E-06   -0.14566E-07  1905   0.385E-03
   1 F= -.10869240E+04 E0= -.10869240E+04  d E =-.126076E-28
  in kB      -0.28343    -0.02706     0.17365    -1.48603     0.32460    -0.82694
  largest force 4.9 meV/Å
point 10
DAV:  14    -0.108692400379E+04   -0.33469E-09   -0.18075E-09  1770   0.268E-04
   1 F= -.10869240E+04 E0= -.10869240E+04  d E =-.166939E-28
  in kB      -0.27458    -0.01741     0.18437    -1.48595     0.32446    -0.82650
  largest force 5.1 meV/Å
```

The last point's cell, positions and forces are:

```
  volume of cell :     1395.20
      direct lattice vectors                 reciprocal lattice vectors
   -10.544594200 -0.079085500 -0.061116900    -0.094709411  0.000710321 -0.022642925
    -2.447108700 -0.018930100 10.235019600    -0.000565543  0.000004242  0.097568561
     0.096828300 12.910434600  0.000000000    -0.000580991  0.077461084  0.000004357

 POSITION                                       TOTAL-FORCE (eV/Angst)
 -----------------------------------------------------------------------------------
     -0.13392      9.99046      0.25513        -0.000252     -0.000047      0.000030
     -0.17376      3.25445      0.27434        -0.000176     -0.000081     -0.000135
     -6.68363      9.93485      5.49252        -0.000321      0.000048     -0.000165
     -6.72502      3.24813      5.47177         0.000403     -0.000140     -0.000085
     -4.64001      6.55801      7.99534         0.000003      0.000035     -0.000221
     -8.70321      6.54502      2.83949        -0.000202      0.000076     -0.000265
    -11.79284     11.93762      9.28383        -0.000035      0.000147     -0.000103
     -6.71945      3.24540      8.17998        -0.000339     -0.000232     -0.000187
     -6.59817      9.74235      2.76868        -0.000166      0.000066     -0.000073
     -1.49814      5.40898      1.34808        -0.000085     -0.000199     -0.000364
     -1.44916      6.61503      5.45813        -0.000172     -0.000055     -0.000199
     -1.40061      0.14405      5.34528         0.000107      0.000441     -0.000551
     -5.41287      6.58770      0.28953        -0.000215     -0.000080     -0.000298
     -5.56158      0.11755      0.39022        -0.000180     -0.000174     -0.000306
     -8.09943      3.39321      0.86475        -0.000147     -0.000053     -0.000162
     -5.25963      9.90904      9.92818        -0.000086      0.000096     -0.000463
     -9.34508      3.37027      4.81578        -0.000008      0.000286     -0.000102
     -4.00134      9.93476      6.04674        -0.000159      0.000167     -0.000286
     -2.61217      3.26065      7.80167        -0.000116     -0.000016     -0.000203
     -8.00318      7.74554      6.48487        -0.000225      0.000016     -0.000156
     -5.24904      1.20351      4.47502         0.000102      0.000024      0.000020
    -10.76149      9.70683      2.91678        -0.000023      0.000175     -0.000144
     -7.98673     11.99013      6.64339         0.000045     -0.000012     -0.000068
     -5.37527      5.39200      4.40279        -0.000128     -0.000022     -0.000217
     -1.69309      1.22714      1.26197        -0.000275     -0.000025     -0.000047
    -11.81918      7.70428      9.43441        -0.000180      0.000137     -0.000216
     -7.75132      0.12791      2.01490         0.001439      0.000916      0.002540
     -9.74842      0.10706      3.66955         0.002691     -0.001441      0.004092
     -4.62939      3.50819      1.38701        -0.000000     -0.000192     -0.000185
     -8.75906      9.69049      9.44695        -0.000383      0.000222      0.000107
     -2.26811      3.53371      4.36234        -0.000285     -0.000212     -0.000323
    -11.06160      9.64993      6.47088        -0.000539     -0.000160     -0.000283
     -4.71710      0.18557      7.97400         0.000140      0.000334     -0.000201
     -3.42853      7.89304      2.85717         0.000070      0.000120     -0.000448
     -3.38910     11.59806      2.87227         0.000013     -0.000254     -0.000466
     -9.94322      4.97961      7.95532        -0.000314      0.000088      0.000134
 -----------------------------------------------------------------------------------
    total drift:                                0.001593     -0.000260      0.001575
```

Strain 4 reversed is ε₅ = −1.5%, ε₆ = −1.5%.

```
point 1
DAV:  17    -0.108691591534E+04    0.48835E-06   -0.10748E-05  3720   0.947E-03
   1 F= -.10869159E+04 E0= -.10869159E+04  d E =-.255939E-26
  in kB      -0.32228    -0.93848    -0.77080     1.94655    -0.54682     1.66095
  largest force 98.4 meV/Å
point 2
DAV:   9    -0.108692462202E+04    0.11432E-05   -0.11426E-05  4110   0.188E-02
   1 F= -.10869246E+04 E0= -.10869246E+04  d E =-.544114E-23
  in kB      -0.12163    -0.52484    -0.63625     1.40617    -0.28015     0.74280
  largest force 9.2 meV/Å
point 3
DAV:   9    -0.108692468463E+04   -0.44318E-06   -0.46462E-06  3180   0.809E-03
   1 F= -.10869247E+04 E0= -.10869247E+04  d E =-.404390E-22
  in kB      -0.15100    -0.54177    -0.63549     1.43152    -0.30837     0.80101
  largest force 14.6 meV/Å
point 4
DAV:   9    -0.108692457057E+04    0.39705E-07   -0.89847E-06  3270   0.918E-03
   1 F= -.10869246E+04 E0= -.10869246E+04  d E =-.857885E-22
  in kB      -0.15784    -0.54182    -0.62811     1.44949    -0.32756     0.85145
  largest force 32.4 meV/Å
point 5
DAV:  14    -0.108692473885E+04   -0.74797E-08   -0.32465E-07  2040   0.336E-03
   1 F= -.10869247E+04 E0= -.10869247E+04  d E =-.977834E-22
  in kB      -0.10711    -0.50166    -0.59616     1.43889    -0.31072     0.80949
  largest force 4.6 meV/Å
point 6
DAV:  14    -0.108692478394E+04    0.26535E-07   -0.44750E-08  2040   0.160E-03
   1 F= -.10869248E+04 E0= -.10869248E+04  d E =-.139131E-21
  in kB      -0.11936    -0.51419    -0.60778     1.44935    -0.30366     0.81570
  largest force 2.2 meV/Å
point 7
DAV:  14    -0.108692479717E+04    0.18255E-07   -0.33882E-08  2040   0.221E-03
   1 F= -.10869248E+04 E0= -.10869248E+04  d E =-.161626E-21
  in kB      -0.11203    -0.50482    -0.60113     1.45515    -0.30206     0.81468
  largest force 1.8 meV/Å
point 8
DAV:  14    -0.108692479716E+04   -0.43656E-10   -0.22343E-09  1815   0.270E-04
   1 F= -.10869248E+04 E0= -.10869248E+04  d E =-.162827E-21
  in kB      -0.11091    -0.50358    -0.59993     1.45511    -0.30196     0.81466
  largest force 1.7 meV/Å
```

The last point's cell, positions and forces are:

```
  volume of cell :     1395.20
      direct lattice vectors                 reciprocal lattice vectors
   -10.544863800  0.079085500  0.097054100    -0.095059749 -0.000712948 -0.024066193
    -2.600917900  0.018930100 10.272879800     0.000898087  0.000006736  0.097571055
    -0.096828300 12.910434600  0.000000000     0.000580991  0.077461084  0.000004357

 POSITION                                       TOTAL-FORCE (eV/Angst)
 -----------------------------------------------------------------------------------
     -0.28421      9.97647      0.26617         0.000187     -0.000240     -0.000136
     -0.25572      3.30591      0.27628        -0.000171      0.000211     -0.000079
     -6.90112     10.03201      5.58014        -0.000037      0.000026     -0.000049
     -6.84910      3.31297      5.57221        -0.000050      0.000059     -0.000066
     -4.88696      6.63252      8.05758        -0.000068      0.000041      0.000162
     -8.83969      6.68005      2.97387         0.000172      0.000032      0.000122
    -12.14561     12.12923      9.45466        -0.000265      0.000118      0.000026
     -6.90414      3.33018      8.28500         0.000016     -0.000079     -0.000105
     -6.79463      9.83869      2.85182        -0.000043     -0.000059     -0.000065
     -1.60130      5.44326      1.36763         0.000071      0.000163     -0.000069
     -1.62187      6.63929      5.49066        -0.000061     -0.000086     -0.000056
     -1.42402      0.17774      5.36507         0.000002      0.000013     -0.000148
     -5.51723      6.66625      0.35903         0.000028      0.000103      0.000008
     -5.61776      0.20621      0.48957        -0.000200      0.000112     -0.000091
     -8.17275      3.51854      1.00942        -0.000032     -0.000220      0.000049
     -5.57325     10.01498     10.00067        -0.000029      0.000119     -0.000065
     -9.47403      3.54037      4.93343        -0.000020      0.000193     -0.000240
     -4.21595      9.99028      6.12553        -0.000071     -0.000042     -0.000118
     -2.81736      3.31614      7.83561        -0.000216      0.000053     -0.000207
     -8.21047      7.85231      6.59232         0.000050     -0.000030     -0.000165
     -5.33543      1.28079      4.57179        -0.000107      0.000037      0.000207
    -10.93890      9.86930      3.09217         0.000033      0.000011      0.000005
     -8.22079     12.07589      6.75000         0.000067     -0.000109     -0.000064
     -5.52685      5.46090      4.47797        -0.000106      0.000037      0.000004
     -1.73112      1.25722      1.28077         0.000175      0.000060      0.000022
    -12.10571      7.89476      9.62807        -0.000217      0.000026      0.000093
     -7.80929      0.24734      2.12589         0.000361     -0.000577      0.000509
     -9.79889      0.26750      3.79650         0.000729     -0.000070      0.001492
     -4.71128      3.57761      1.44966        -0.000137      0.000266     -0.000264
     -9.03448      9.79338      9.57375        -0.000165      0.000787     -0.000324
     -2.39393      3.55486      4.39737         0.000116     -0.000131     -0.000262
    -11.28134      9.84202      6.64686        -0.000120     -0.000324     -0.000282
     -4.81343      0.23677      8.07121         0.000442     -0.000327      0.000801
     -3.57330      7.94827      2.94355        -0.000628     -0.000058     -0.000647
     -3.61594     11.65987      2.92296         0.000244      0.000243      0.000211
    -10.12849      5.11458      8.10777         0.000050     -0.000359     -0.000208
 -----------------------------------------------------------------------------------
    total drift:                                0.002330     -0.000834      0.001496
```

### From the stresses to their changes

With a finite basis, VASP's normal stresses carry an offset, which its energies don't, and which falls as one over the volume. It can be read from any strain that changes the volume, provided that both its cells settled and stayed in the same state. Between the two signs, Simpson's rule gives the work per volume as (σ₊ + 4σ₀ + σ₋)·ε/3, and the excess of that over the rise in energy per volume, divided by the change in relative volume, is the offset.

| strain | work (MPa) | rise in energy (MPa) | change in relative volume | offset (GPa) |
| --- | --- | --- | --- | --- |
| 1 | 0.44 | -0.19 | 0.020 | 0.031 |
| 2 | 0.58 | -0.02 | 0.020 | 0.030 |
| 3 | 0.31 | -0.32 | 0.020 | 0.031 |

Their median, 0.031 GPa, times the unstrained volume over the cell's own, is taken off every normal stress from here on. The values span 0.002 GPa. That leaves the unstrained cell with a stress of -0.004 0.001 -0.006 0.000 0.002 0.000 GPa.

Strain 1. Less the offset, the relaxed stress is 0.306 0.108 0.072 0.000 0.005 0.000 GPa, and the opposite strain's -0.347 -0.115 -0.091 0.000 -0.005 0.000. Half their difference is 0.327 0.111 0.082 0.000 0.005 0.000 GPa. From the first points, with the atoms clamped, it is 0.476 0.148 0.135 0.000 -0.012 0.000 GPa. The atoms relaxed away from where the strain put them. Taking half the difference between the two signs, the root mean square and the largest shift of each element are, in mÅ: Mg 13.3 and 17.1; Rb 3.6 and 4.7; I 11.1 and 21.7; Hg 14.1 and 14.1; Tl 9.0 and 16.6.

Strain 2. Less the offset, the relaxed stress is 0.103 0.220 0.094 0.000 -0.014 0.000 GPa, and the opposite strain's -0.121 -0.240 -0.113 0.000 0.019 0.000. Half their difference is 0.112 0.230 0.103 0.000 -0.016 0.000 GPa. From the first points, with the atoms clamped, it is 0.150 0.378 0.125 0.000 -0.047 0.000 GPa. The atoms relaxed away from where the strain put them. Taking half the difference between the two signs, the root mean square and the largest shift of each element are, in mÅ: Mg 7.4 and 8.6; Rb 2.0 and 2.7; I 11.7 and 25.4; Hg 4.6 and 4.6; Tl 10.7 and 14.2.

Strain 3. Less the offset, the relaxed stress is 0.070 0.096 0.281 0.112 -0.023 -0.030 GPa, and the opposite strain's -0.091 -0.110 -0.336 -0.124 0.029 0.033. Half their difference is 0.081 0.103 0.308 0.118 -0.026 -0.031 GPa. From the first points, with the atoms clamped, it is 0.135 0.125 0.454 0.167 -0.039 -0.058 GPa. The atoms relaxed away from where the strain put them. Taking half the difference between the two signs, the root mean square and the largest shift of each element are, in mÅ: Mg 17.2 and 26.5; Rb 21.0 and 26.5; I 20.3 and 39.9; Hg 11.8 and 12.5; Tl 19.9 and 34.9.

Strain 4. Less the offset, the relaxed stress is -0.004 -0.030 -0.050 -0.032 0.083 0.149 GPa, and the opposite strain's -0.020 0.019 0.029 0.030 -0.081 -0.146. Half their difference is 0.008 -0.024 -0.039 -0.031 0.082 0.147 GPa. From the first points, with the atoms clamped, it is -0.017 -0.070 -0.058 -0.058 0.170 0.196 GPa. The atoms relaxed away from where the strain put them. Taking half the difference between the two signs, the root mean square and the largest shift of each element are, in mÅ: Mg 18.4 and 28.1; Rb 10.7 and 14.7; I 16.0 and 30.4; Hg 12.6 and 12.7; Tl 14.4 and 21.3.

### Checks

The energies give a second estimate of each strain's stiffness, ε·Cε/|ε|², which owes nothing to the stresses. It can be much noisier, since the number of plane waves changes in steps with the cell, and so is only a check against gross errors. The sag is the work done on a cell, by the trapezoid rule, less its rise in energy, as a mean over the two signs. It is near zero if the response is linear, and large if the atoms or electrons fell into another state.

| strain | stiffness from the stresses (GPa) | from the energies (GPa) | mean sag (meV/atom) | largest shift of an atom (mÅ) | largest stress that the fit misses (GPa) |
| --- | --- | --- | --- | --- | --- |
| 1 | 32.7 | 32.6 | 0.001 | 21.9 | 0.000 |
| 2 | 23.0 | 23.1 | -0.001 | 25.8 | 0.000 |
| 3 | 14.9 | 15.0 | -0.002 | 43.0 | 0.000 |
| 4 | 7.6 | 7.7 | -0.001 | 32.1 | 0.000 |

To test the k-mesh, strain 1's relaxed cells were calculated again on a 3×3×2 mesh, without relaxing further. Less the offset, the stress came out, in GPa, as:

```
strain 1          0.3092 0.1111 0.0771 0.0000 0.0077 0.0000
strain 1 reversed -0.3437 -0.1109 -0.0854 0.0000 -0.0016 0.0000
```

Divided by the strain's smallest component, 1%, the change in half their difference moves a constant by at most 0.05 GPa.

To test the strain's size, strain 4 was repeated at half of it.

For ε₅ = 0.75%, ε₆ = 0.75%, the points were:

```
point 1
DAV:  35    -0.108693322811E+04    0.17878E-05   -0.31688E-06  2565   0.852E-03
   1 F= -.10869332E+04 E0= -.10869332E+04  d E =-.285640E-27
  in kB      -0.17829     0.03245     0.03517    -0.98700     0.29595    -0.87106
  largest force 53.2 meV/Å
point 2
DAV:   8    -0.108693542139E+04   -0.10792E-05   -0.85207E-06  3945   0.109E-02
   1 F= -.10869354E+04 E0= -.10869354E+04  d E =-.443200E-27
  in kB      -0.35419    -0.26522    -0.11909    -0.72561     0.16008    -0.41140
  largest force 6.3 meV/Å
point 3
DAV:   8    -0.108693520602E+04   -0.17328E-05   -0.13003E-05  3540   0.108E-02
   1 F= -.10869352E+04 E0= -.10869352E+04  d E =-.531292E-27
  in kB      -0.31934    -0.24361    -0.08346    -0.69928     0.15188    -0.39207
  largest force 9.0 meV/Å
point 4
DAV:   8    -0.108693544715E+04   -0.45807E-06   -0.73169E-06  2655   0.939E-03
   1 F= -.10869354E+04 E0= -.10869354E+04  d E =-.606227E-27
  in kB      -0.30153    -0.20951    -0.07085    -0.72588     0.16241    -0.41917
  largest force 3.9 meV/Å
point 5
DAV:  14    -0.108693543833E+04    0.98880E-08   -0.31489E-08  2040   0.101E-03
   1 F= -.10869354E+04 E0= -.10869354E+04  d E =-.699091E-27
  in kB      -0.28701    -0.18608    -0.04593    -0.73827     0.15855    -0.43274
  largest force 5.5 meV/Å
point 6
DAV:  14    -0.108693547227E+04   -0.37689E-08   -0.23526E-08  1995   0.100E-03
   1 F= -.10869355E+04 E0= -.10869355E+04  d E =-.918861E-27
  in kB      -0.29052    -0.18813    -0.05003    -0.73835     0.15765    -0.42379
  largest force 1.2 meV/Å
point 7
DAV:  14    -0.108693547229E+04   -0.56752E-09   -0.13826E-09  1860   0.234E-04
   1 F= -.10869355E+04 E0= -.10869355E+04  d E =-.937955E-27
  in kB      -0.28990    -0.18733    -0.04939    -0.73849     0.15778    -0.42383
  largest force 1.2 meV/Å
```

For ε₅ = −0.75%, ε₆ = −0.75%, the points were:

```
point 1
DAV:  18    -0.108693356168E+04   -0.11813E-05   -0.16393E-06  2370   0.683E-03
   1 F= -.10869336E+04 E0= -.10869336E+04  d E =-.163232E-30
  in kB      -0.33103    -0.65469    -0.53161     0.97837    -0.28087     0.83045
  largest force 50.3 meV/Å
point 2
DAV:   8    -0.108693580249E+04   -0.13190E-05   -0.80171E-06  4185   0.112E-02
   1 F= -.10869358E+04 E0= -.10869358E+04  d E =-.576373E-28
  in kB      -0.24705    -0.47055    -0.48257     0.71149    -0.14608     0.37414
  largest force 6.8 meV/Å
point 3
DAV:   9    -0.108693569102E+04    0.27730E-06   -0.68696E-06  3165   0.778E-03
   1 F= -.10869357E+04 E0= -.10869357E+04  d E =-.107118E-25
  in kB      -0.27054    -0.48516    -0.49053     0.71600    -0.15136     0.37684
  largest force 21.5 meV/Å
point 4
DAV:   9    -0.108693580620E+04    0.95359E-07   -0.36776E-06  2925   0.553E-03
   1 F= -.10869358E+04 E0= -.10869358E+04  d E =-.228022E-24
  in kB      -0.24415    -0.46536    -0.46677     0.72177    -0.15651     0.39938
  largest force 32.6 meV/Å
point 5
DAV:  14    -0.108693564437E+04    0.17128E-07   -0.14799E-07  2040   0.223E-03
   1 F= -.10869356E+04 E0= -.10869356E+04  d E =-.109341E-23
  in kB      -0.24662    -0.45284    -0.44313     0.74345    -0.17003     0.45032
  largest force 9.8 meV/Å
point 6
DAV:  14    -0.108693578437E+04    0.44820E-08   -0.47385E-08  2040   0.147E-03
   1 F= -.10869358E+04 E0= -.10869358E+04  d E =-.268299E-23
  in kB      -0.23897    -0.45244    -0.44737     0.73501    -0.16096     0.42826
  largest force 7.0 meV/Å
point 7
DAV:  14    -0.108693580447E+04   -0.52896E-08   -0.36633E-08  1995   0.127E-03
   1 F= -.10869358E+04 E0= -.10869358E+04  d E =-.289628E-23
  in kB      -0.21828    -0.43554    -0.43785     0.73641    -0.15668     0.40892
  largest force 2.4 meV/Å
point 8
DAV:  14    -0.108693582064E+04   -0.59226E-08   -0.46662E-08  2040   0.152E-03
   1 F= -.10869358E+04 E0= -.10869358E+04  d E =-.392376E-23
  in kB      -0.21324    -0.43225    -0.43686     0.73547    -0.15137     0.39725
  largest force 4.4 meV/Å
point 9
DAV:  14    -0.108693582868E+04   -0.31316E-07   -0.86429E-08  1965   0.141E-03
   1 F= -.10869358E+04 E0= -.10869358E+04  d E =-.380704E-23
  in kB      -0.20973    -0.43199    -0.43979     0.73100    -0.15278     0.39318
  largest force 3.0 meV/Å
point 10
DAV:  14    -0.108693582865E+04   -0.85129E-09   -0.20005E-09  1815   0.310E-04
   1 F= -.10869358E+04 E0= -.10869358E+04  d E =-.384383E-23
  in kB      -0.20785    -0.43015    -0.43813     0.73123    -0.15295     0.39312
  largest force 1.2 meV/Å
```

Less the offset, the relaxed stress is -0.002 -0.013 -0.027 -0.016 0.042 0.074 GPa, and the opposite strain's -0.011 0.012 0.012 0.015 -0.039 -0.073. Half their difference is 0.004 -0.012 -0.019 -0.016 0.041 0.073 GPa. Doubled, that is 0.008 -0.024 -0.039 -0.031 0.082 0.147 GPa, against the whole strain's 0.008 -0.024 -0.039 -0.031 0.082 0.147. The difference has a part of 0.0001 GPa that is common to the three normal stresses, and at most 0.0004 GPa besides. The first is read as noise in the pressure, which any strain would have, and over a normal strain of 1% it is 0.01 GPa in a constant. The second holds noise as well as any curvature, and over the whole strain's smallest component, 1.5%, it is 0.02 GPa.

### The tensor

A least-squares fit of a tensor with the crystal's symmetry to all these stresses has 7 to spare. It leaves at most 0.03 GPa unexplained in a constant, and a standard deviation of 0.03 GPa. With the atoms relaxed it is, in GPa:

```
    32.7     11.2      8.1      0.0      0.5      0.0
    11.2     23.0     10.3      0.0     -1.6      0.0
     8.1     10.3     30.8      0.0     -2.6      0.0
     0.0      0.0      0.0      7.8      0.0     -2.1
     0.5     -1.6     -2.6      0.0      5.5      0.0
     0.0      0.0      0.0     -2.1      0.0      9.8
```

With the atoms clamped it is:

```
    47.6     14.9     13.5      0.0     -1.1      0.0
    14.9     37.8     12.5      0.0     -4.7      0.0
    13.5     12.5     45.4      0.0     -3.9      0.0
     0.0      0.0      0.0     11.1      0.0     -3.8
    -1.1     -4.7     -3.9      0.0     11.4      0.0
     0.0      0.0      0.0     -3.8      0.0     13.1
```

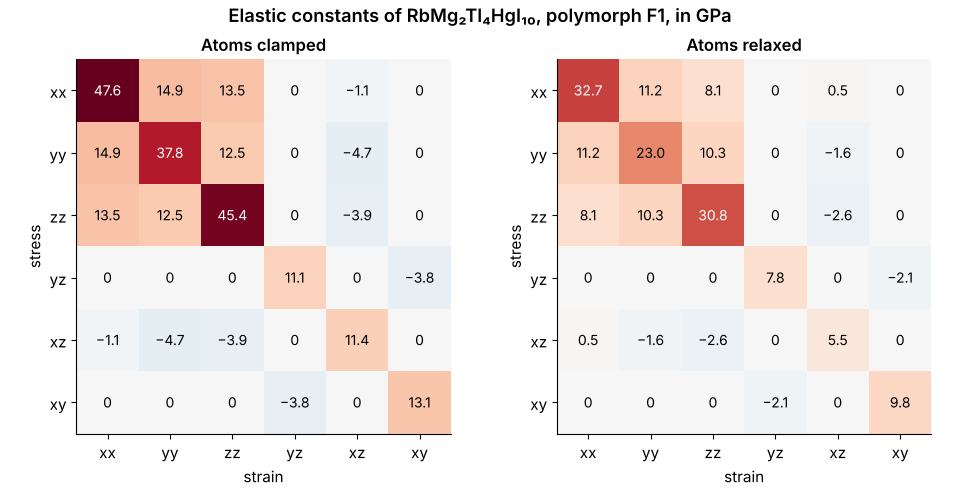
The elastic constants of polymorph F1 in GPa, with the atoms carried along by the strain (left) and after they relax (right). The atoms' own relaxation lowers the six diagonal constants by 25 to 52%.

The error bar of a constant is taken as the root of the summed squares of the fit's scatter, the change with the mesh and the change with the size of the strain, which is √(0.03² + 0.05² + 0.02²) = 0.06 GPa. A constant with an index of 1, 2 or 3 also has the noise in the pressure, which makes √(0.06² + 0.01²) = 0.06 GPa. It covers those alone, as far as the runs here test them. It leaves out the cutoff, the Fourier grids, the limit on forces, the stress left in the unstrained cell, the functional's error and the effect of temperature.

A crystal is mechanically stable if every strain costs energy, which needs all six eigenvalues to be positive in Kelvin's form, where each shear's row and column is multiplied by √2. They are 9.8, 13.0, 14.2, 22.3, 24.4 and 49.1 GPa. It is mechanically stable, since the tensor's least eigenvalue is 9.8 GPa, for a strain in the proportions ε₁ = −0.14, ε₂ = 0.16, ε₃ = 0.1, ε₅ = 1. This tests uniform strains only. The atoms relax within each strained cell's own size and symmetry, so an unstable vibration need not show.

### A polycrystal's moduli

The compliance is the tensor's inverse. In 1/TPa it is:

```
   37.81   -16.77    -5.29     0.00   -11.18     0.00
  -16.77    58.95   -14.30     0.00    12.35     0.00
   -5.29   -14.30    39.93     0.00    15.29     0.00
    0.00     0.00     0.00   135.26     0.00    28.87
  -11.18    12.35    15.29     0.00   194.85     0.00
    0.00     0.00     0.00    28.87     0.00   108.16
```

Voigt's bound gives every grain the same strain. With A = C₁₁ + C₂₂ + C₃₃ = 86.5, B = C₁₂ + C₁₃ + C₂₃ = 29.6 and D = C₄₄ + C₅₅ + C₆₆ = 23.1 GPa, the bulk modulus is (A + 2B)/9 = 16.2 GPa and the shear modulus (A − B + 3D)/15 = 8.4 GPa. Reuss's bound gives every grain the same stress. The same sums of the compliance are A′ = 136.68, B′ = -36.36 and D′ = 438.27 per TPa, so the bulk modulus is 1/(A′ + 2B′) = 15.6 GPa and the shear modulus 15/(4A′ − 4B′ + 3D′) = 7.5 GPa.

Hill's means of the two bounds are K = 15.9 GPa and G = 7.9 GPa. Young's modulus is then 9KG/(3K + G) = 20.4 GPa, and Poisson's ratio (3K − 2G)/(6K + 2G) = 0.286. The universal index of anisotropy comes from the ratios of the bounds, as 5 × 8.415/7.474 + 16.193/15.633 − 6 = 0.67, where an isotropic solid has 0.

Pugh's ratio K/G is 2.00. The larger it is, the more easily the crystal shears for its resistance to compression.

### How it depends on direction

Written with four indices, C_ijkl is the entry of Voigt's matrix, and S_ijkl is that of the compliance above, halved for each of its two pairs of indices that is a shear. Along a unit vector n, Young's modulus is 1/(S_ijkl n_i n_j n_k n_l), and the linear compressibility, by which a pressure shortens that direction, is S_ijkk n_i n_j. The shear modulus and Poisson's ratio also depend on a second direction at right angles, so the table has their ranges. The squares of the three sound speeds are the eigenvalues of C_ijkl n_j n_l over the density. The directions are those of the conventional cell.

| direction | Young's modulus (GPa) | linear compressibility (1/TPa) | shear modulus (GPa) | Poisson's ratio | sound speeds (km/s) |
| --- | --- | --- | --- | --- | --- |
| [1 0 0] | 26.4 | 15.72 | 5.1 to 9.3 | 0.14 to 0.44 | 0.97, 1.30, 2.38 |
| [0 1 0] | 17.0 | 27.88 | 6.5 to 11.1 | 0.16 to 0.37 | 1.06, 1.39, 2.00 |
| [0 0 1] | 25.5 | 16.26 | 5.2 to 8.3 | 0.14 to 0.44 | 0.98, 1.24, 2.35 |
| [1 1 0] | 22.1 | 23.01 | 6.2 to 7.9 | 0.17 to 0.32 | 1.06, 1.20, 2.24 |
| [1 0 1] | 14.4 | 26.58 | 6.5 to 12.2 | 0.13 to 0.48 | 1.07, 1.45, 1.99 |
| [1 0 −1] | 15.4 | 9.51 | 11.1 to 12.2 | 0.34 to 0.52 | 1.39, 1.45, 2.18 |
| [0 1 1] | 20.8 | 23.22 | 6.4 to 7.8 | 0.17 to 0.35 | 1.09, 1.20, 2.20 |
| [1 1 1] | 15.2 | 27.23 | 6.8 to 11.6 | 0.16 to 0.42 | 1.10, 1.42, 1.98 |
| [1 1 −1] | 22.4 | 16.42 | 6.1 to 9.2 | 0.08 to 0.55 | 1.07, 1.32, 2.29 |

Over all directions, given as Cartesian unit vectors, Young's modulus runs from 14.4 GPa along (0.62, 0.00, 0.79) to 27.2 GPa along (1.00, 0.00, 0.10), and the linear compressibility runs from 9.50 per TPa along (0.80, 0.00, -0.60) to 27.88 per TPa along (0.00, 1.00, 0.00). The shear modulus runs from 5.0 to 12.2 GPa, and Poisson's ratio from 0.06 to 0.56.

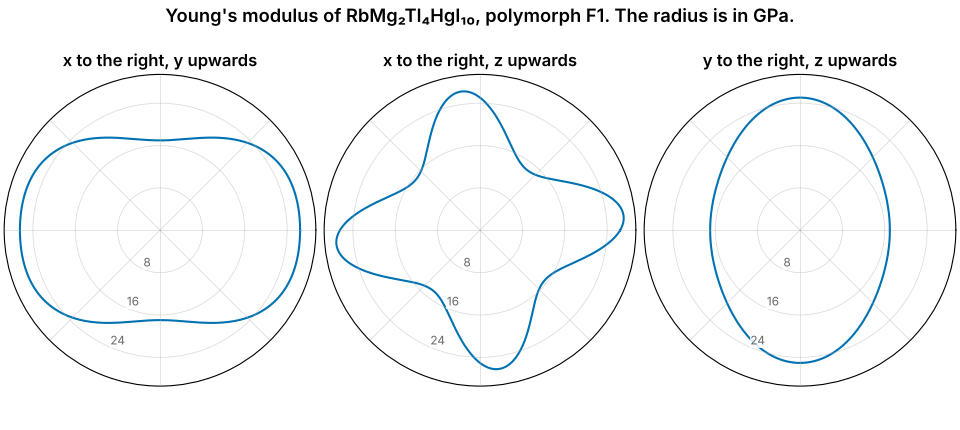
Young's modulus of polymorph F1 along each direction in the three Cartesian planes. An isotropic solid would give three equal circles. Over all directions, in these planes or not, it runs from 14.4 to 27.2 GPa.

### Sound and the Debye temperature

With the standard atomic masses, the cell's 4842.47 u in 1395.36 Å³ make a density ρ of 5.763 g/cm³. In a polycrystal the longitudinal speed is √((K + 4G/3)/ρ) = 2.145 km/s and the transverse √(G/ρ) = 1.174 km/s. With these as v_l and v_t, Debye's mean speed is v = [(2/v_t³ + 1/v_l³)/3]^(−1/3) = 1.309 km/s. Averaging the single crystal's own 1/v³ over directions gives 1.296 km/s instead. With 36 atoms in the cell, Debye's wave number is k_D = (6π² N/V)^(1/3) = 1.1517 per Å, and the Debye temperature is ħ k_D v/k_B = 115 K. It governs the lattice's heat capacity at low temperatures, and ignores the optical branches.

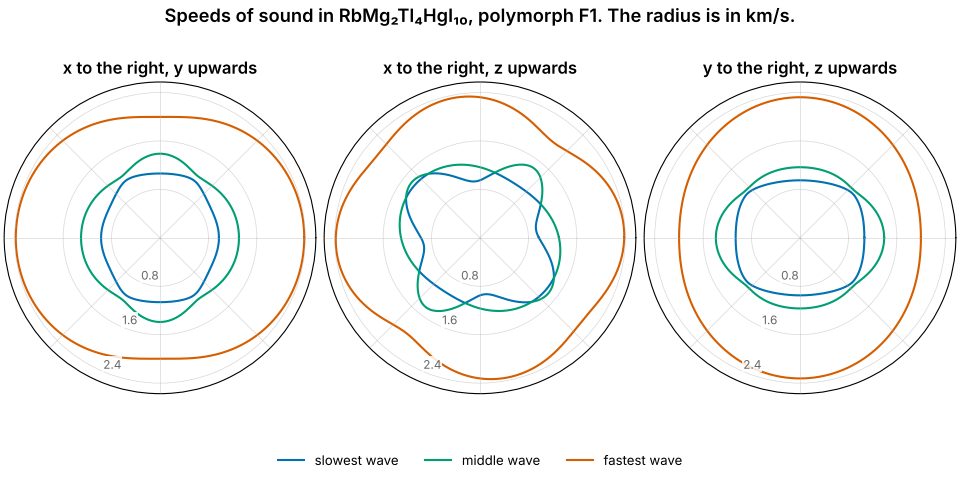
The phase speeds of the three sound waves of polymorph F1 along each direction in the three Cartesian planes. In these planes the slowest falls to 0.94 km/s, and the fastest reaches 2.38 km/s.

For error bars, the working above was repeated on 1,000 tensors. In each, every independent constant was shifted by a Gaussian draw with a standard deviation of 0.06 GPa. The noise in the pressure, 0.01 GPa, was drawn once for all the constants whose indices are both at most 3, and separately for each that has one such index. Half the range that holds the middle 68% of the results gives K = 15.91 ± 0.03 GPa, G = 7.94 ± 0.03 GPa, a Young's modulus of 20.4 ± 0.1 GPa, a Poisson's ratio of 0.286 ± 0.001, a longitudinal speed of 2.145 ± 0.002 km/s, a transverse speed of 1.174 ± 0.002 km/s and a Debye temperature of 115.2 ± 0.2 K. These leave out the uncertainty of Hill's mean itself, which the bounds put within ±0.3 GPa for K and ±0.5 GPa for G.

### Films

A film that is held to a substrate has an equal strain e in its plane and no stress on its faces. Its energy per volume is M e², where M is the plane's biaxial modulus, and its strain along the normal is proportional to e. The tensor gives these for the low-index planes:

| plane | biaxial modulus (GPa) | normal strain over e | energy at a misfit of 2% (meV/atom) |
| --- | --- | --- | --- |
| (1 0 0) | 33.0 | -0.60 | 3.2 |
| (0 1 0) | 29.8 | -0.94 | 2.9 |
| (0 0 1) | 33.4 | -0.61 | 3.2 |
| (1 1 0) | 32.1 | -0.73 | 3.1 |
| (1 0 1) | 25.0 | -1.05 | 2.4 |
| (1 0 −1) | 18.3 | -1.00 | 1.8 |
| (0 1 1) | 31.3 | -0.78 | 3.0 |
| (1 1 1) | 25.5 | -1.05 | 2.5 |
| (1 1 −1) | 25.9 | -0.75 | 2.5 |

### How far to trust it

These are the constants of a perfect crystal at 0 K without vibrations. Warming usually softens a crystal, and pores soften a polycrystal much more. No error bar here covers the functional's own error. The cell has no centre of inversion, so a strain may polarise it. These constants are at zero electric field, and the sound speeds leave out the stiffening that such a polarisation would bring.

## Compression and biaxial strain of RbMg2Tl4HgI10, polymorph F1

The elastic constants hold for small strains. These calculations go further, to see how the crystal stiffens under pressure, which of its bonds give way, and what it would cost to hold it to a substrate. They also follow its gap.

This polymorph has several orderings, and the values are for one of them: F1-1, 36 atoms in P2, standing for 72% of the weight at 300 K.

### The set-up

The settings and the unstrained structure are those of the elastic constants: VASP with plane waves up to 600 eV and r²SCAN+rVV10, in a cell of 36 atoms with a 2×2×2 k-mesh. There is no spin polarisation or spin–orbit coupling. Normal stresses first have the finite basis's offset taken off, which the strained cells put at 0.031 GPa, with tension positive, times the unstrained volume over the cell's own. The unstrained cell keeps a stress of -0.004 0.001 -0.006 0.000 0.002 0.000 GPa, with tension positive and in the order xx, yy, zz, yz, xz, xy. All pressures, stresses and energies here are counted from the unstrained cell's. A gap is the least over the k-mesh and the two k-points at which an earlier k-mesh had its band edges, so an edge that moved elsewhere, or to another k-point that was equivalent before the strain, would be missed. The k-points are in the calculated cell's reciprocal vectors. A relaxation starts from a guess in the open learned potential PET-OMat, as far as that stays near the start, and DFT takes it to forces under 10 meV/Å, or 20 after eight points. One that doesn't get there may end by repeating its best geometry. For each point the listings have VASP's last cycle, its energy in eV and its stress, and then the largest force. The stress is in kbar, in the order xx, yy, zz, xy, yz, zx, and is positive in compression, so a tenth of the mean of the first three is a pressure in GPa. The unstrained cell's last point was:

```
DAV:  14    -0.108693940029E+04   -0.16589E-08   -0.31782E-09  1800   0.497E-04
   1 F= -.10869394E+04 E0= -.10869394E+04  d E =-.396441E-25
  in kB      -0.27543    -0.32708    -0.25603    -0.00000    -0.00000    -0.01529
```

The levels, in eV, are:

```
on the mesh  k = 0.5000 0.5000 0.5000  highest filled 1.3334  lowest empty 3.7850
on the mesh  k = 0.5000 0.5000 0.0000  highest filled 1.3094  lowest empty 3.7523
at an edge   k = 0.3333 0.3333 0.5000  highest filled 1.3008  lowest empty 3.9494
at an edge   k = -0.3333 0.3333 0.0000  highest filled 1.2429  lowest empty 3.8722
```

The gap is 3.7523 − 1.3334 = 2.4189 eV.

### Under pressure

At each pressure the cell and the atoms relax to the least enthalpy, E + PV. The cell keeps its atoms and whatever symmetry it has, so a transition that needs a larger or less symmetric one would not show. Space groups are those found within 0.01 Å.

At a target of 0.30 GPa the points were:

```
point 1
DAV:  15    -0.108691541045E+04   -0.26718E-06   -0.22596E-06  2805   0.669E-03
   1 F= -.10869154E+04 E0= -.10869154E+04  d E =-.140146E-39
  in kB       2.67770     2.65010     2.72118     0.00000     0.00000     0.02997
  largest force 7.0 meV/Å
```

The last point's cell, positions and forces are:

```
  volume of cell :     1369.81
      direct lattice vectors                 reciprocal lattice vectors
   -10.498261800  0.000000000  0.047047400    -0.095360326  0.000000000 -0.023756105
    -2.541258000  0.000000000 10.200964600     0.000439807 -0.000000000  0.098139510
     0.000000000 12.805226600  0.000000000     0.000000000  0.078093112  0.000000000

 POSITION                                       TOTAL-FORCE (eV/Angst)
 -----------------------------------------------------------------------------------
     -0.20593      9.90680      0.25962        -0.000700     -0.000889      0.000278
     -0.21233      3.25412      0.27553        -0.000459     -0.000585     -0.000383
     -6.78149      9.90680      5.52167         0.000700     -0.000889     -0.000278
     -6.77510      3.25412      5.50576         0.000459     -0.000585      0.000383
     -4.76434      6.54078      7.99113        -0.000000      0.000261     -0.000000
     -8.74284      6.56026      2.91417        -0.000000      0.000222     -0.000000
    -11.93930     11.95676      9.34582        -0.001231     -0.002118      0.004092
     -6.80185      3.25807      8.21228         0.001741      0.000637     -0.003618
     -6.68347      9.70735      2.79955        -0.001023      0.000880      0.003488
     -1.54444      5.39828      1.35259         0.002692     -0.003434     -0.001072
     -1.54547      6.57235      5.44830        -0.000130     -0.000118      0.000111
     -1.42656      0.16358      5.34108         0.001617     -0.000158     -0.001564
     -5.44195      6.57235      0.33299         0.000130     -0.000118     -0.000111
     -5.56087      0.16358      0.44021        -0.001617     -0.000158      0.001564
     -8.08999      3.42934      0.96331        -0.004478     -0.001087     -0.000402
     -5.42712      9.87450      9.91061         0.003613      0.001074      0.000779
     -9.39570      3.42934      4.86503         0.004478     -0.001087      0.000402
     -4.10156      9.87450      6.07164        -0.003613      0.001074     -0.000779
     -2.72684      3.25807      7.76997        -0.001741      0.000637      0.003618
     -8.09207      7.72423      6.52052         0.001185      0.001991     -0.002271
     -5.28160      1.21973      4.50517        -0.005249      0.003045      0.003453
    -10.80222      9.70735      3.02879         0.001023      0.000880     -0.003488
     -8.08764     11.95676      6.68349         0.001231     -0.002118     -0.004092
     -5.44298      5.39828      4.42870        -0.002692     -0.003434      0.001072
     -1.70582      1.21973      1.27612         0.005249      0.003045     -0.003453
    -11.93487      7.72423      9.50879        -0.001185      0.001991      0.002271
     -7.74940      0.18560      2.07961         0.002022     -0.001007     -0.000920
     -9.73628      0.18560      3.74873        -0.002022     -0.001007      0.000920
     -4.64160      3.50288      1.43735        -0.001637      0.001188     -0.002038
     -8.89460      9.67308      9.46903        -0.000055     -0.000576      0.001178
     -2.34582      3.50288      4.34394         0.001637      0.001188      0.002038
    -11.13234      9.67308      6.56028         0.000055     -0.000576     -0.001178
     -4.76434      0.20348      7.99113        -0.000000      0.001379     -0.000000
     -3.49371      7.86825      2.89065        -0.000000     -0.001984     -0.000000
     -3.49371     11.51837      2.89065        -0.000000      0.002972     -0.000000
    -10.01347      4.99805      8.01465        -0.000000     -0.000542     -0.000000
 -----------------------------------------------------------------------------------
    total drift:                                0.002605      0.000807      0.001609
```

The levels, in eV, are:

```
on the mesh  k = 0.5000 0.5000 0.5000  highest filled 1.5165  lowest empty 3.9241
on the mesh  k = 0.5000 0.5000 0.0000  highest filled 1.4803  lowest empty 3.8886
at an edge   k = 0.3333 0.3333 0.5000  highest filled 1.4703  lowest empty 4.0905
at an edge   k = -0.3333 0.3333 0.0000  highest filled 1.4140  lowest empty 4.0165
```

The gap is 3.8886 − 1.5165 = 2.3721 eV.

At a target of 0.75 GPa the points were:

```
point 1
DAV:  14    -0.108680351283E+04    0.17310E-05   -0.31261E-06  2895   0.734E-03
   1 F= -.10868035E+04 E0= -.10868035E+04  d E =-.679016E-27
  in kB       7.16674     7.23708     7.27835     0.00000     0.00000     0.10980
  largest force 12.7 meV/Å
point 2
DAV:   7    -0.108681087292E+04    0.10492E-06   -0.40144E-06  3315   0.817E-03
   1 F= -.10868109E+04 E0= -.10868109E+04  d E =-.553839E-25
  in kB       7.27527     7.36862     7.38651     0.00000     0.00000     0.14410
  largest force 8.8 meV/Å
point 3
DAV:  10    -0.108682740286E+04   -0.12806E-05   -0.61999E-06  3120   0.120E-02
   1 F= -.10868274E+04 E0= -.10868274E+04  d E =-.112394E-25
  in kB       7.16080     6.70030     6.88908     0.00000     0.00000    -0.45551
  largest force 17.5 meV/Å
point 4
DAV:  10    -0.108681493345E+04    0.82044E-06   -0.22499E-06  2490   0.106E-02
   1 F= -.10868149E+04 E0= -.10868149E+04  d E =-.307446E-23
  in kB       7.11432     6.95854     7.05925     0.00000     0.00000    -0.14225
  largest force 5.6 meV/Å
point 5
DAV:   7    -0.108681224447E+04    0.16682E-05   -0.16825E-05  4275   0.194E-02
   1 F= -.10868122E+04 E0= -.10868122E+04  d E =-.111291E-22
  in kB       7.20721     7.07903     7.17437     0.00000     0.00000    -0.10644
  largest force 14.4 meV/Å
point 6
DAV:  11    -0.108680064782E+04    0.16169E-05   -0.92756E-07  2325   0.639E-03
   1 F= -.10868006E+04 E0= -.10868006E+04  d E =-.649544E-21
  in kB       7.47273     7.53545     7.58063     0.00000     0.00000     0.14409
  largest force 4.5 meV/Å
point 7
DAV:  10    -0.108680974323E+04   -0.73273E-06   -0.12679E-06  2370   0.678E-03
   1 F= -.10868097E+04 E0= -.10868097E+04  d E =-.118173E-21
  in kB       7.21088     7.15781     7.23128     0.00000     0.00000    -0.01168
  largest force 2.5 meV/Å
```

The last point's cell, positions and forces are:

```
  volume of cell :     1337.37
      direct lattice vectors                 reciprocal lattice vectors
   -10.433365814  0.000000000  0.072434653    -0.096014160  0.000000000 -0.024171535
    -2.550527599  0.000000000 10.131204503     0.000686468  0.000000000  0.098877765
    -0.000000000 12.674391976  0.000000000     0.000000000  0.078899248  0.000000000

 POSITION                                       TOTAL-FORCE (eV/Angst)
 -----------------------------------------------------------------------------------
     -0.19901      9.81204      0.25971        -0.000013     -0.000118      0.000005
     -0.20807      3.22123      0.27505         0.000031      0.000026     -0.000079
     -6.75932      9.81204      5.49564         0.000013     -0.000118     -0.000005
     -6.75026      3.22123      5.48030        -0.000031      0.000026      0.000079
     -4.75443      6.47570      7.94328        -0.000000      0.000200      0.000000
     -8.69585      6.49271      2.91389        -0.000000      0.000352      0.000000
    -11.87971     11.86070      9.30440        -0.000620     -0.000437      0.000641
     -6.77567      3.22593      8.17939         0.000289     -0.000095     -0.000356
     -6.65938      9.60570      2.78044        -0.000203      0.000441      0.000401
     -1.53447      5.36064      1.34689         0.000243     -0.000313     -0.000020
     -1.55022      6.50424      5.41452         0.000000      0.000078     -0.000003
     -1.44332      0.16596      5.32111         0.000363     -0.000067      0.000155
     -5.40810      6.50424      0.34083        -0.000000      0.000078      0.000003
     -5.51501      0.16596      0.43425        -0.000363     -0.000067     -0.000155
     -8.02694      3.39377      0.98391        -0.000547     -0.000258      0.000352
     -5.42216      9.76683      9.84016         0.000265      0.000479      0.000290
     -9.36475      3.39377      4.84387         0.000547     -0.000258     -0.000352
     -4.08669      9.76683      6.04640        -0.000265      0.000479     -0.000290
     -2.73318      3.22593      7.70717        -0.000289     -0.000095      0.000356
     -8.06169      7.63089      6.48930         0.000229      0.000398     -0.000389
     -5.26617      1.19034      4.47904        -0.000210      0.000265      0.000269
    -10.73231      9.60570      3.04735         0.000203      0.000441     -0.000401
     -8.06250     11.86070      6.65460         0.000620     -0.000437     -0.000641
     -5.42385      5.36064      4.40846        -0.000243     -0.000313      0.000020
     -1.69215      1.19034      1.27631         0.000210      0.000265     -0.000269
    -11.88053      7.63089      9.46969        -0.000229      0.000398      0.000389
     -7.70773      0.18085      2.07411        -0.001865     -0.000245      0.001632
     -9.68396      0.18085      3.75368         0.001865     -0.000245     -0.001632
     -4.60384      3.45544      1.45482         0.000031     -0.000255      0.000137
     -8.87149      9.58330      9.40989        -0.000227     -0.000302     -0.000151
     -2.35448      3.45544      4.30054        -0.000031     -0.000255     -0.000137
    -11.07073      9.58330      6.54910         0.000227     -0.000302      0.000151
     -4.75443      0.19907      7.94328        -0.000000      0.000236      0.000000
     -3.47916      7.80110      2.87768        -0.000000      0.000220      0.000000
     -3.47916     11.38546      2.87768        -0.000000      0.000090      0.000000
     -9.97111      4.93383      7.97950        -0.000000     -0.000291      0.000000
 -----------------------------------------------------------------------------------
    total drift:                                0.000732      0.002013      0.001225
```

The levels, in eV, are:

```
on the mesh  k = 0.5000 0.5000 0.5000  highest filled 1.7604  lowest empty 4.1101
on the mesh  k = 0.5000 0.5000 0.0000  highest filled 1.7039  lowest empty 4.0705
at an edge   k = 0.3333 0.3333 0.5000  highest filled 1.7047  lowest empty 4.2815
at an edge   k = -0.3333 0.3333 0.0000  highest filled 1.6476  lowest empty 4.2088
```

The gap is 4.0705 − 1.7604 = 2.3101 eV.

At a target of 1.50 GPa the points were:

```
point 1
DAV:  17    -0.108647883300E+04   -0.25824E-06   -0.35031E-06  3315   0.663E-03
   1 F= -.10864788E+04 E0= -.10864788E+04  d E =-.413808E-19
  in kB      14.77304    14.97225    14.97064     0.00000     0.00000     0.25641
  largest force 28.5 meV/Å
point 2
DAV:  14    -0.108650640877E+04   -0.50706E-06   -0.60610E-07  2040   0.615E-03
   1 F= -.10865064E+04 E0= -.10865064E+04  d E =-.133570E-17
  in kB      14.43320    14.34720    14.43182     0.00000     0.00000    -0.06176
  largest force 18.4 meV/Å
point 3
DAV:  11    -0.108649905987E+04   -0.13878E-05   -0.97437E-07  2280   0.589E-03
   1 F= -.10864991E+04 E0= -.10864991E+04  d E =-.172925E-17
  in kB      14.66078    14.59814    14.67889     0.00000     0.00000    -0.02301
  largest force 8.2 meV/Å
```

The last point's cell, positions and forces are:

```
  volume of cell :     1292.53
      direct lattice vectors                 reciprocal lattice vectors
   -10.341848152 -0.000000000  0.109526025    -0.096957020  0.000000000 -0.024786562
    -2.564867057 -0.000000000 10.032930803     0.001058446 -0.000000000  0.099942359
     0.000000000 12.490853167  0.000000000     0.000000000  0.080058583  0.000000000

 POSITION                                       TOTAL-FORCE (eV/Angst)
 -----------------------------------------------------------------------------------
     -0.18891      9.68242      0.25572         0.000585      0.000238      0.000421
     -0.20072      3.17275      0.27549        -0.000052      0.000311      0.000028
     -6.72910      9.68242      5.46380        -0.000585      0.000238     -0.000421
     -6.71728      3.17275      5.44403         0.000052      0.000311     -0.000028
     -4.74144      6.38243      7.87623         0.000000      0.000043      0.000000
     -8.62993      6.39869      2.91452         0.000000      0.000275     -0.000000
    -11.79750     11.72925      9.24425         0.000400     -0.002624     -0.001777
     -6.73965      3.17816      8.13289         0.000135      0.004599      0.000161
     -6.62438      9.46484      2.75732         0.000332     -0.005896     -0.000523
     -1.52258      5.30440      1.33943         0.001503      0.002815     -0.001641
     -1.55678      6.40936      5.36681        -0.000270     -0.000379      0.000228
     -1.46799      0.16921      5.29150        -0.000463      0.000553     -0.001501
     -5.36123      6.40936      0.35271         0.000270     -0.000379     -0.000228
     -5.45001      0.16921      0.42802         0.000463      0.000553      0.001501
     -7.93743      3.34330      1.01585         0.000903      0.005224      0.000136
     -5.41770      9.61757      9.74118        -0.000246     -0.005236     -0.000746
     -9.32242      3.34330      4.81320        -0.000903      0.005224     -0.000136
     -4.06517      9.61757      6.01127         0.000246     -0.005236      0.000746
     -2.74322      3.17816      7.61956        -0.000135      0.004599     -0.000161
     -8.01962      7.50241      6.44857         0.001445     -0.003024     -0.000518
     -5.24263      1.14746      4.44368         0.001141      0.002354     -0.000530
    -10.63547      9.46484      3.07172        -0.000332     -0.005896      0.000523
     -8.02722     11.72925      6.61772        -0.000400     -0.002624      0.001777
     -5.39543      5.30440      4.38009        -0.001503      0.002815      0.001641
     -1.67538      1.14746      1.27584        -0.001141      0.002354      0.000530
    -11.80510      7.50241      9.41341        -0.001445     -0.003024      0.000518
     -7.63555      0.17443      2.08428        -0.004130      0.000829      0.007076
     -9.62431      0.17443      3.74476         0.004130      0.000829     -0.007076
     -4.55068      3.38983      1.47776         0.000185      0.003662     -0.000029
     -8.83987      9.46092      9.32741         0.000165     -0.004115      0.000005
     -2.36733      3.38983      4.24176        -0.000185      0.003662      0.000029
    -10.98485      9.46092      6.53456        -0.000165     -0.004115     -0.000005
     -4.74144      0.18843      7.87623         0.000000     -0.000456      0.000000
     -3.45900      7.70519      2.85976         0.000000      0.000020     -0.000000
     -3.45900     11.19813      2.85976        -0.000000     -0.001716     -0.000000
     -9.91236      4.83762      7.93099        -0.000000      0.003212      0.000000
 -----------------------------------------------------------------------------------
    total drift:                                0.000458      0.006427      0.000611
```

The levels, in eV, are:

```
on the mesh  k = 0.5000 0.5000 0.5000  highest filled 2.1228  lowest empty 4.3871
on the mesh  k = 0.5000 0.5000 0.0000  highest filled 2.0381  lowest empty 4.3406
at an edge   k = 0.3333 0.3333 0.5000  highest filled 2.0581  lowest empty 4.5656
at an edge   k = -0.3333 0.3333 0.0000  highest filled 1.9961  lowest empty 4.4957
```

The gap is 4.3406 − 2.1228 = 2.2178 eV.

Together, the points are:

| pressure (GPa) | volume (Å³/atom) | energy (meV/atom) | a, b, c (Å) | space group | gap (eV) | Hg–I (Å) | Mg–I (Å) | Rb–I (Å) | Tl–I (Å) |
| --- | --- | --- | --- | --- | --- | --- | --- | --- | --- |
| 0.000 | 38.760 | 0.00 | 10.5447, 12.9104, 10.5600 | P2 | 2.419 | 2.7308 | 2.7244 | 3.9129 | 3.6240 |
| 0.298 | 38.050 | 0.67 | 10.4984, 12.8052, 10.5127 | P2 | 2.372 | 2.7346 | 2.7207 | 3.8860 | 3.6033 |
| 0.750 | 37.149 | 3.60 | 10.4336, 12.6744, 10.4473 | P2 | 2.310 | 2.7381 | 2.7139 | 3.8518 | 3.5767 |
| 1.496 | 35.904 | 12.23 | 10.3424, 12.4909, 10.3556 | P2 | 2.218 | 2.7422 | 2.7046 | 3.8050 | 3.5389 |

By 1.50 GPa the crystal's lengths have changed by -2.52% on average, and its mean bond lengths by +0.42% for Hg–I, -0.73% for Mg–I, -2.76% for Rb–I and -2.35% for Tl–I. The columns of bonds follow the same pairs of atoms at every pressure, those that at rest are within 1.2 times an atom's nearest distance and under 1 Å longer than the sum of the covalent radii, or else under 1.1 times that sum, counting only a cation's distances to anions.

The Birch–Murnaghan equation of third order is P = (3K/2)(x⁷ − x⁵)[1 + (3/4)(K′ − 4)(x² − 1)], with x = (V₀/V)^(1/3). With V₀ held at 38.760 Å³/atom, a fit to 4 points gives K = 15.4 ± 0.2 GPa and K′ = 6.21 ± 0.43, where the error bars are the standard errors of the fit. It returns the pressures 0.000 0.302 0.747 1.496 GPa, and misses none by more than 0.004. A single crystal under pressure has the same stress everywhere, so K should equal Reuss's bound from the elastic tensor, which is 15.6 GPa.

The parabola through the three points nearest to zero pressure gives the gap a slope of -165.4 ± 8.8 meV/GPa. Against the logarithm of the volume the slope, which is the gap's deformation potential, is +2.51 ± 0.02 eV. The error bar is the largest change as further points join the fit.

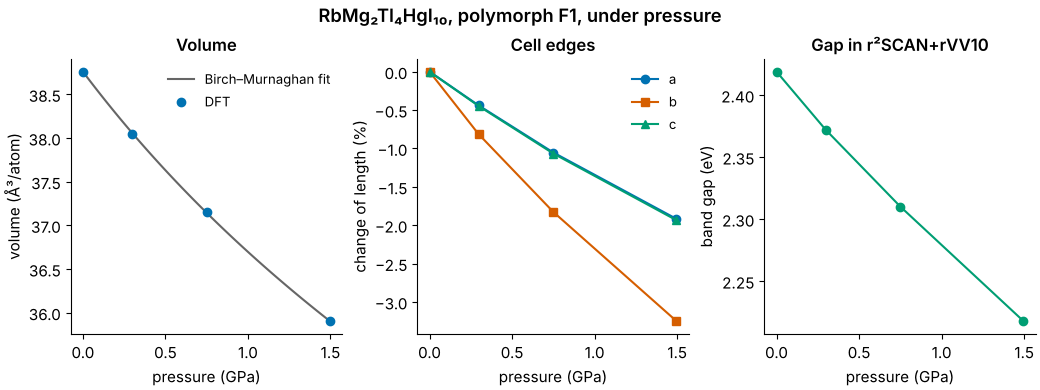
The volume of polymorph F1 against pressure (left), and the change in its cell's edges (middle) and its gap in DFT (right). That is the conventional P2 cell of these runs, whose a, b and c at rest are 10.54, 12.91 and 10.56 Å. At 1.50 GPa the volume is 7.4% smaller than at rest.

### As a strained film

The (0 1 0) planes are the lattice's most widely spaced, with the normal (0.00, 1.00, 0.00), and are the one orientation tried for a film. That plane is stretched or squeezed equally in all directions, as a substrate would hold it, with a positive misfit for a stretch, while the atoms, the thickness and the tilt of the cell's third axis relax. The cell is bulk crystal, with no surface or interface.

At a misfit of -2.0% the points were:

```
point 1
DAV:  20    -0.108682491261E+04   -0.10733E-06   -0.36595E-06  2715   0.663E-03
   1 F= -.10868249E+04 E0= -.10868249E+04  d E =-.124469E-37
  in kB       5.81657    -1.08619     5.68176     0.00000     0.00000     0.10740
  largest force 13.1 meV/Å
point 2
DAV:  12    -0.108682638895E+04   -0.16715E-06   -0.10705E-06  2055   0.770E-03
   1 F= -.10868264E+04 E0= -.10868264E+04  d E =-.113890E-37
  in kB       6.38559    -0.25556     6.29959     0.00000     0.00000    -0.01071
  largest force 7.5 meV/Å
```

The last point's cell, positions and forces are:

```
  volume of cell :     1366.72
      direct lattice vectors                 reciprocal lattice vectors
   -10.333834400  0.000000000  0.017609200    -0.096810108  0.000000000 -0.023829842
    -2.473533000  0.000000000 10.048870700     0.000169646 -0.000000000  0.099555428
     0.000000000 13.166890668  0.000000000     0.000000000  0.075948075  0.000000000

 POSITION                                       TOTAL-FORCE (eV/Angst)
 -----------------------------------------------------------------------------------
     -0.19166     10.16503      0.26717        -0.000345      0.000162     -0.000128
     -0.20808      3.35755      0.29009         0.000082     -0.001661      0.001349
     -6.67057     10.16503      5.41273         0.000345      0.000162      0.000128
     -6.65415      3.35755      5.38980        -0.000082     -0.001661     -0.001349
     -4.66788      6.71569      7.86438         0.000000     -0.000172      0.000000
     -8.59803      6.73863      2.84875         0.000000     -0.000041      0.000000
    -11.72817     12.23858      9.19460        -0.001266      0.000908      0.000511
     -6.68572      3.34677      8.08857         0.001018     -0.000677     -0.001046
     -6.56785     10.00026      2.69565        -0.000926      0.000409      0.000219
     -1.50880      5.52819      1.33005         0.000853      0.000169     -0.000997
     -1.50685      6.75434      5.36981         0.001438     -0.000286      0.000307
     -1.42153      0.17261      5.31056         0.000344     -0.001330     -0.000073
     -5.35538      6.75434      0.31009        -0.001438     -0.000286     -0.000307
     -5.44070      0.17261      0.36933        -0.000344     -0.001330      0.000073
     -7.92378      3.50962      0.93382        -0.000369     -0.002024      0.000509
     -5.33537     10.15429      9.76446         0.000173     -0.002630      0.000172
     -9.27228      3.50962      4.76368         0.000369     -0.002024     -0.000509
     -4.00039     10.15429      5.96431        -0.000173     -0.002630     -0.000172
     -2.65004      3.34677      7.64019        -0.001018     -0.000677      0.001046
     -7.93948      7.96005      6.39065        -0.000394      0.002645      0.000798
     -5.19816      1.29525      4.41376         0.001009      0.001281     -0.000734
    -10.62821     10.00026      3.00185         0.000926      0.000409     -0.000219
     -7.94142     12.23858      6.55177         0.001266      0.000908     -0.000511
     -5.35342      5.52819      4.34985        -0.000853      0.000169      0.000997
     -1.66407      1.29525      1.26614        -0.001009      0.001281      0.000734
    -11.73011      7.96005      9.35573         0.000394      0.002645     -0.000798
     -7.60656      0.19708      2.01638        -0.005443      0.002163     -0.004705
     -9.58950      0.19708      3.68112         0.005443      0.002163      0.004705
     -4.55482      3.61720      1.39990         0.000233      0.000351      0.000216
     -8.72426      9.92882      9.30338         0.000164     -0.000588      0.000054
     -2.30741      3.61720      4.27999        -0.000233      0.000351     -0.000216
    -10.94533      9.92882      6.44299        -0.000164     -0.000588     -0.000054
     -4.66788      0.21926      7.86438         0.000000      0.001974      0.000000
     -3.43111      8.09760      2.83995         0.000000      0.000138      0.000000
     -3.43111     11.87121      2.83995        -0.000000      0.000799      0.000000
     -9.83480      5.16141      7.87319         0.000000     -0.000482     -0.000000
 -----------------------------------------------------------------------------------
    total drift:                               -0.000156     -0.001693      0.001274
```

The levels, in eV, are:

```
on the mesh  k = 0.5000 0.5000 0.5000  highest filled 1.5634  lowest empty 3.9421
on the mesh  k = 0.5000 0.5000 0.0000  highest filled 1.5579  lowest empty 3.9102
at an edge   k = 0.3333 0.3333 0.5000  highest filled 1.5481  lowest empty 4.1523
at an edge   k = -0.3333 0.3333 0.0000  highest filled 1.4308  lowest empty 4.0372
```

The gap is 3.9102 − 1.5634 = 2.3468 eV.

At a misfit of +2.0% the points were:

```
point 1
DAV:  20    -0.108684337090E+04    0.14115E-08   -0.42866E-06  2715   0.799E-03
   1 F= -.10868434E+04 E0= -.10868434E+04  d E =-.425348E-28
  in kB      -5.23587     0.43402    -4.93049     0.00000     0.00000     0.11882
  largest force 11.7 meV/Å
point 2
DAV:  11    -0.108684443908E+04   -0.29174E-06   -0.81047E-07  2070   0.616E-03
   1 F= -.10868444E+04 E0= -.10868444E+04  d E =-.261390E-24
  in kB      -5.80013    -0.42332    -5.45239     0.00000     0.00000     0.20840
  largest force 3.0 meV/Å
```

The last point's cell, positions and forces are:

```
  volume of cell :     1426.60
      direct lattice vectors                 reciprocal lattice vectors
   -10.755623600  0.000000000  0.018328000    -0.093013633  0.000000000 -0.022895339
    -2.574493600  0.000000000 10.459028700     0.000162994  0.000000000  0.095651294
     0.000000000 12.686943125 -0.000000000     0.000000000  0.078821194  0.000000000

 POSITION                                       TOTAL-FORCE (eV/Angst)
 -----------------------------------------------------------------------------------
     -0.22853      9.81825      0.24714        -0.000837     -0.000010     -0.001265
     -0.22980      3.21725      0.25909         0.000555      0.000175     -0.000632
     -6.91379      9.81825      5.66458         0.000837     -0.000010      0.001265
     -6.91252      3.21725      5.65264        -0.000555      0.000175      0.000632
     -4.85841      6.49208      8.18538         0.000000     -0.000100      0.000000
     -8.94897      6.50224      2.96503         0.000000      0.000922      0.000000
    -12.21326     11.84891      9.54891        -0.000316     -0.001298      0.001611
     -6.93744      3.23889      8.37470         0.000527      0.002261     -0.000342
     -6.82088      9.60859      2.93224         0.000857     -0.002128      0.000013
     -1.59553      5.34203      1.37891         0.001274     -0.000653     -0.000926
     -1.55792      6.51898      5.56872         0.000140      0.000638     -0.000573
     -1.40038      0.15182      5.40006         0.000147     -0.000667      0.000090
     -5.58440      6.51898      0.34301        -0.000140      0.000638      0.000573
     -5.74194      0.15182      0.51167        -0.000147     -0.000667     -0.000090
     -8.35723      3.40554      0.93658         0.000487      0.001229      0.001911
     -5.50107      9.79799     10.16391        -0.000926     -0.002613     -0.001226
     -9.54072      3.40554      4.99347        -0.000487      0.001229     -0.001911
     -4.21575      9.79799      6.20684         0.000926     -0.002613      0.001226
     -2.77937      3.23889      7.99606        -0.000527      0.002261      0.000342
     -8.26869      7.65102      6.68823         0.001545     -0.000273     -0.001421
     -5.38378      1.19628      4.63970        -0.000228      0.000742      0.000123
    -11.07706      9.60859      2.99781        -0.000857     -0.002128     -0.000013
     -8.25917     11.84891      6.84017         0.000316     -0.001298     -0.001611
     -5.54679      5.34203      4.53281        -0.001274     -0.000653      0.000926
     -1.75854      1.19628      1.27203         0.000228      0.000742     -0.000123
    -12.20375      7.65102      9.70085        -0.001545     -0.000273      0.001421
     -7.94549      0.17679      2.13776         0.001279     -0.000009      0.000403
     -9.95245      0.17679      3.79230        -0.001279     -0.000009     -0.000403
     -4.77331      3.48492      1.44086         0.001188     -0.000798      0.000177
     -9.08105      9.57962      9.69671        -0.000202      0.001294     -0.000880
     -2.36901      3.48492      4.47086        -0.001188     -0.000798     -0.000177
    -11.39139      9.57962      6.69237         0.000202      0.001294      0.000880
     -4.85841      0.20447      8.18538         0.000000     -0.000640      0.000000
     -3.57116      7.76691      2.95586         0.000000      0.001928      0.000000
     -3.57116     11.42695      2.95586         0.000000      0.002343      0.000000
    -10.23622      4.94242      8.19454         0.000000     -0.000234      0.000000
 -----------------------------------------------------------------------------------
    total drift:                                0.001059      0.001779      0.001588
```

The levels, in eV, are:

```
on the mesh  k = 0.5000 0.5000 0.5000  highest filled 1.1344  lowest empty 3.6139
on the mesh  k = 0.5000 0.5000 0.0000  highest filled 1.0774  lowest empty 3.5831
at an edge   k = 0.3333 0.3333 0.5000  highest filled 1.1072  lowest empty 3.7422
at an edge   k = -0.3333 0.3333 0.0000  highest filled 1.0805  lowest empty 3.6928
```

The gap is 3.5831 − 1.1344 = 2.4487 eV.

The stress that the unstrained cell keeps does work on any strain, which would favour one sign. So the strain energy is the energy less V₀ σ₀:ε, where ε is the whole strain of the relaxed cell. Together, the points are:

| misfit (%) | energy (meV/atom) | strain energy (meV/atom) | from the elastic tensor (meV/atom) | mean tension in the plane (GPa) | strain along the normal (%) | space group | gap (eV) |
| --- | --- | --- | --- | --- | --- | --- | --- |
| -2.0 | 3.14 | 3.09 | 2.89 | -0.661 | 1.99 | P2 | 2.347 |
| 0.0 | 0.00 | 0.00 | 0.00 | 0.000 | 0.00 | P2 | 2.419 |
| 2.0 | 2.64 | 2.69 | 2.89 | 0.537 | -1.73 | P2 | 2.449 |

The elastic tensor gives this plane a biaxial modulus M of 29.8 GPa, an energy of M e² per volume, and a strain along the normal of -0.94 e. The strain energies depart from that as the response stops being linear.

A strain can split a band edge or change which band it is, so the gap's slope is given for each side, from the unstrained point and the nearest other. For each 1% by which the misfit rises it is +36 meV when squeezed and +15 meV when stretched.

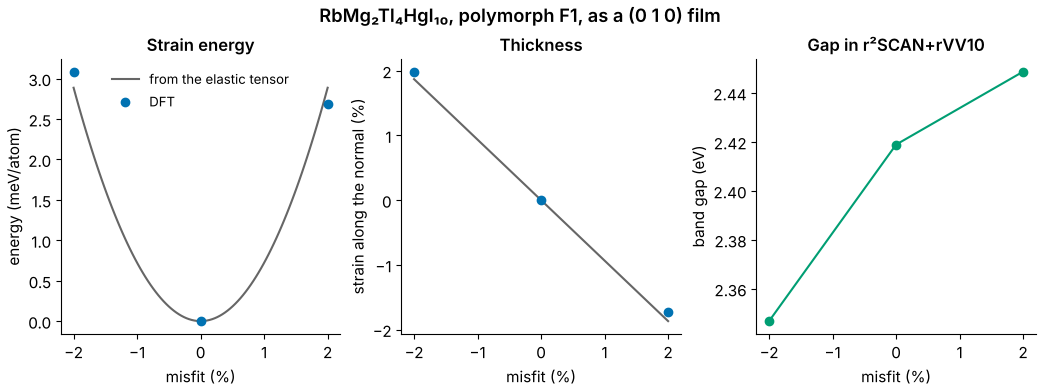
The strain energy of polymorph F1 when its (0 1 0) plane is stretched or squeezed equally in all directions (left), and its strain along the normal (middle) and its gap in DFT (right). The grey lines are what the elastic tensor predicts.

### How far to trust it

The error bars are those of the fits, and leave out the functional's error and the effect of temperature. These runs follow this polymorph alone, in its own cell and symmetry, so they would miss most transitions. These gaps are those of r²SCAN+rVV10, which are usually too small, so their changes mean more than their sizes.

## Ideal strength of RbMg2Tl4HgI10, polymorph F1

The ideal strength is the highest stress that a perfect crystal bears before it gives way. A real one fails at its flaws far sooner, but the ideal strength sets the limit, and shows which bonds go first and whether shear or tension is the easier way to fail.

This polymorph has several orderings, and the values are for one of them: F1-1, 36 atoms in P2, standing for 72% of the weight at 300 K.

The settings and the unstrained structure are those of the elastic constants: VASP with plane waves up to 600 eV and r²SCAN+rVV10, in a cell of 36 atoms with a 2×2×2 k-mesh. There is no spin polarisation or spin–orbit coupling. A load is applied in steps, each to the last one's relaxed cell. One strain is imposed, and the other five and the atoms relax until those stresses match the unstrained cell's, to forces under 10 meV/Å, or 20 after eight points. A relaxation starts from a guess in the open learned potential PET-OMat, where that stays near the start. That guess could break a bond too soon, so where the stress falls by over 3% straight after its highest, the step is done again without it. A load ends once its stress has fallen by about 2% from its highest, or after twelve steps, or at a step that doesn't settle. So only the first peak is found, which may be a slip or a change of structure rather than a fracture. The first pull is across the most widely spaced planes. The shear slides the most widely spaced planes along their shortest repeat, in one sense only. The cell keeps whatever symmetry the load leaves it, so a weaker way of failing that breaks that symmetry, or needs a larger cell, would be missed. The numbers of k-points and of points in the Fourier grids stay as they were, so along a stretch the k-mesh gets finer and the grids coarser.

For each point the listings have VASP's last cycle, its energy in eV and its stress, and then the largest force. The stress is in kbar, in the order xx, yy, zz, xy, yz, zx, and is positive in compression. In the tables it is multiplied by −0.1 and resolved on the load. It is the true stress, and the strain is the engineering one. Normal stresses first have the finite basis's offset taken off, which is 0.031 GPa, with tension positive, times the unstrained volume over the cell's own. The unstrained cell keeps a stress of -0.004 0.001 -0.006 0.000 0.002 0.000 GPa, with tension positive and in the order xx, yy, zz, yz, xz, xy. Indices are the conventional cell's, and Cartesian directions refer to the frame that has x along a and y along b. The unstrained cell's last point was:

```
DAV:  14    -0.108693940029E+04   -0.16589E-08   -0.31782E-09  1800   0.497E-04
   1 F= -.10869394E+04 E0= -.10869394E+04  d E =-.396441E-25
  in kB      -0.27543    -0.32708    -0.25603    -0.00000    -0.00000    -0.01529
```

Gaps are followed on the k-mesh alone, whose points are in the calculated cell's reciprocal vectors, so the true one may be smaller.

The levels, in eV, are:

```
on the mesh  k = 0.5000 0.5000 0.5000  highest filled 1.3334  lowest empty 3.7850
on the mesh  k = 0.5000 0.5000 0.0000  highest filled 1.3094  lowest empty 3.7523
```

The gap is 3.7523 − 1.3334 = 2.4189 eV.

### The pull along [0 1 0]

In Cartesian axes the pull is along (0.00, 1.00, 0.00). Each step adds a strain of 4% to the last cell.

Step 1:

```
point 1
DAV:  19    -0.108683116939E+04   -0.25962E-06   -0.11312E-05  3645   0.889E-03
   1 F= -.10868312E+04 E0= -.10868312E+04  d E =-.363070E-37
  in kB       0.21378    -5.74452     0.23781     0.00000     0.00000    -0.04111
  largest force 10.3 meV/Å
point 2
DAV:  10    -0.108683274672E+04    0.16400E-06   -0.46342E-06  3180   0.632E-03
   1 F= -.10868327E+04 E0= -.10868327E+04  d E =-.373361E-35
  in kB      -0.23260    -6.05832    -0.21548     0.00000     0.00000    -0.03166
  largest force 5.0 meV/Å
```

The last point's cell, positions and forces are:

```
  volume of cell :     1423.05
      direct lattice vectors                 reciprocal lattice vectors
   -10.433127288 -0.000000000 -0.028202589    -0.095785984  0.000000000 -0.023141038
    -2.452608161 -0.000000000 10.151899051    -0.000266099  0.000000000  0.098439450
     0.000000000 13.426852000  0.000000000    -0.000000000  0.074477621  0.000000000

 POSITION                                       TOTAL-FORCE (eV/Angst)
 -----------------------------------------------------------------------------------
     -0.20981     10.35446      0.27056         0.000039     -0.000777     -0.000279
     -0.20996      3.42276      0.28796        -0.000153      0.000494      0.000541
     -6.69314     10.35446      5.44324        -0.000039     -0.000777      0.000279
     -6.69298      3.42276      5.42583         0.000153      0.000494     -0.000541
     -4.67778      6.84088      7.93285         0.000000      0.000483      0.000000
     -8.66804      6.86949      2.84280         0.000000     -0.000491      0.000000
    -11.81702     12.42814      9.25082         0.000759     -0.001131      0.001143
     -6.72140      3.41420      8.13514         0.001279      0.001563      0.000577
     -6.59481     10.19944      2.71631        -0.000537      0.001264     -0.000485
     -1.51791      5.60288      1.33341        -0.000375      0.000665      0.000445
     -1.49475      6.88612      5.42161         0.001858     -0.000634     -0.000202
     -1.39416      0.16780      5.34051         0.000092     -0.000791      0.000758
     -5.40819      6.88612      0.29219        -0.001858     -0.000634      0.000202
     -5.50878      0.16780      0.37329        -0.000092     -0.000791     -0.000758
     -8.01719      3.58182      0.89456         0.000711     -0.002057     -0.000000
     -5.34247     10.35771      9.87330         0.000375      0.003434      0.002929
     -9.31888      3.58182      4.79104        -0.000711     -0.002057      0.000000
     -4.01308     10.35771      5.99240        -0.000375      0.003434     -0.002929
     -2.63415      3.41420      7.73056        -0.001279      0.001563     -0.000577
     -7.97796      8.14824      6.42833        -0.000728     -0.001041      0.000260
     -5.22214      1.35956      4.45095         0.002894     -0.003935      0.000847
    -10.74126     10.19944      2.96928         0.000537      0.001264      0.000485
     -7.97166     12.42814      6.58668        -0.000759     -0.001131     -0.001143
     -5.38503      5.60288      4.38039         0.000375      0.000665     -0.000445
     -1.68080      1.35956      1.26285        -0.002894     -0.003935     -0.000847
    -11.81072      8.14824      9.40916         0.000728     -0.001041     -0.000260
     -7.67320      0.20360      2.01247        -0.001196      0.000621     -0.003294
     -9.66287      0.20360      3.67312         0.001196      0.000621      0.003294
     -4.61384      3.72481      1.36807        -0.000213      0.000067      0.000698
     -8.75398     10.10180      9.38770        -0.000019      0.000439     -0.000426
     -2.28910      3.72481      4.34573         0.000213      0.000067     -0.000698
    -11.03470     10.10180      6.44979         0.000019      0.000439      0.000426
     -4.67778      0.24256      7.93285         0.000000      0.003271      0.000000
     -3.45147      8.22638      2.85690         0.000000      0.000337      0.000000
     -3.45147     12.14009      2.85690         0.000000      0.000461      0.000000
     -9.89434      5.27887      7.91875         0.000000     -0.000421      0.000000
 -----------------------------------------------------------------------------------
    total drift:                                0.001398     -0.002846      0.000083
```

The levels, in eV, are:

```
on the mesh  k = 0.5000 0.5000 0.5000  highest filled 1.1992  lowest empty 3.6389
on the mesh  k = 0.5000 0.5000 0.0000  highest filled 1.1915  lowest empty 3.6132
```

The gap is 3.6132 − 1.1992 = 2.4140 eV.

Step 2:

```
point 1
DAV:  17    -0.108654761894E+04    0.17707E-06   -0.87776E-06  3735   0.136E-02
   1 F= -.10865476E+04 E0= -.10865476E+04  d E =-.340198E-32
  in kB       0.05195    -8.36488     0.17514     0.00000     0.00000    -0.06706
  largest force 22.4 meV/Å
point 2
DAV:  64    -0.108655449323E+04    0.87770E-05   -0.11121E-05  2385   0.155E-02
   1 F= -.10865545E+04 E0= -.10865545E+04  d E =-.398395E-30
  in kB      -0.49978    -9.60100    -0.46438     0.00000     0.00000    -0.03968
  largest force 16.5 meV/Å
point 3
DAV:  11    -0.108655418063E+04   -0.29345E-06   -0.13072E-06  2340   0.619E-03
   1 F= -.10865542E+04 E0= -.10865542E+04  d E =-.240050E-30
  in kB      -0.11312    -9.45033    -0.09211     0.00000     0.00000     0.01328
  largest force 15.9 meV/Å
point 4
DAV:   8    -0.108655471112E+04   -0.73406E-06   -0.15679E-05  4155   0.123E-02
   1 F= -.10865547E+04 E0= -.10865547E+04  d E =-.110356E-30
  in kB      -0.13646    -9.47601    -0.10068     0.00000     0.00000    -0.00266
  largest force 23.5 meV/Å
point 5
DAV:  11    -0.108655471728E+04    0.52154E-06   -0.23512E-06  2445   0.733E-03
   1 F= -.10865547E+04 E0= -.10865547E+04  d E =-.182105E-30
  in kB      -0.29439    -9.48688    -0.29171     0.00000     0.00000    -0.04110
  largest force 7.7 meV/Å
point 6
DAV:   8    -0.108655502245E+04   -0.88557E-06   -0.53902E-06  2820   0.787E-03
   1 F= -.10865550E+04 E0= -.10865550E+04  d E =-.175419E-30
  in kB      -0.24954    -9.49772    -0.22411     0.00000     0.00000    -0.01685
  largest force 3.6 meV/Å
```

The last point's cell, positions and forces are:

```
  volume of cell :     1452.14
      direct lattice vectors                 reciprocal lattice vectors
   -10.331410071 -0.000000000 -0.095930787    -0.096581263  0.000000000 -0.022718153
    -2.362509294 -0.000000000 10.043692163    -0.000922481  0.000000000  0.099347990
     0.000000000 13.963926100 -0.000000000    -0.000000000  0.071613097  0.000000000

 POSITION                                       TOTAL-FORCE (eV/Angst)
 -----------------------------------------------------------------------------------
     -0.21617     10.72024      0.27993         0.000048      0.000226     -0.000227
     -0.18874      3.55888      0.31051         0.000203      0.000077     -0.000157
     -6.58213     10.72024      5.33698        -0.000048      0.000226      0.000227
     -6.60955      3.55888      5.30640        -0.000203      0.000077      0.000157
     -4.58040      7.13629      7.83030        -0.000000     -0.000084     -0.000000
     -8.56485      7.13427      2.76049        -0.000000      0.000872     -0.000000
    -11.66622     12.83876      9.13185        -0.000729      0.000114     -0.000218
     -6.62426      3.52806      8.02224        -0.000908     -0.000515      0.000070
     -6.49028     10.59660      2.61042         0.000086      0.000641      0.000107
     -1.44694      5.80452      1.27658         0.000532      0.000419     -0.000657
     -1.43006      7.12196      5.36193         0.000222      0.000294     -0.000201
     -1.37723      0.10962      5.32689        -0.000447      0.000394      0.000320
     -5.36823      7.12196      0.25498        -0.000222      0.000294      0.000201
     -5.42106      0.10962      0.29002         0.000447      0.000394     -0.000320
     -7.88802      3.66244      0.82286         0.000056     -0.000493     -0.000284
     -5.25597     10.67242      9.79503        -0.000164      0.000317     -0.000103
     -9.24168      3.66244      4.69812        -0.000056     -0.000493      0.000284
     -3.90484     10.67242      5.86557         0.000164      0.000317      0.000103
     -2.53654      3.52806      7.63836         0.000908     -0.000515     -0.000070
     -7.86636      8.51593      6.31621         0.000338      0.000388     -0.000023
     -5.14044      1.49269      4.34841         0.000075     -0.000128     -0.000558
    -10.63942     10.59660      2.91056        -0.000086      0.000641     -0.000107
     -7.82599     12.83876      6.43282         0.000729      0.000114      0.000218
     -5.35135      5.80452      4.34033        -0.000532      0.000419      0.000657
     -1.65786      1.49269      1.26850        -0.000075     -0.000128      0.000558
    -11.62586      8.51593      9.24846        -0.000338      0.000388      0.000023
     -7.57362      0.22044      1.92719         0.002890     -0.000863      0.001866
     -9.55609      0.22044      3.59379        -0.002890     -0.000863     -0.001866
     -4.54233      4.00653      1.33128        -0.000072     -0.001913      0.000377
     -8.61511     10.56627      9.22299        -0.000118      0.000341      0.000050
     -2.25596      4.00653      4.28563         0.000072     -0.001913     -0.000377
    -10.87710     10.56627      6.34169         0.000118      0.000341     -0.000050
     -4.58040      0.51440      7.83030        -0.000000     -0.000055     -0.000000
     -3.39915      8.53908      2.80845        -0.000000     -0.000145     -0.000000
     -3.39915     12.62150      2.80845        -0.000000      0.001273     -0.000000
     -9.74611      5.50895      7.78234        -0.000000     -0.000455     -0.000000
 -----------------------------------------------------------------------------------
    total drift:                                0.000545     -0.000034     -0.001816
```

The levels, in eV, are:

```
on the mesh  k = 0.5000 0.5000 0.5000  highest filled 1.0664  lowest empty 3.4708
on the mesh  k = 0.5000 0.5000 0.0000  highest filled 1.0559  lowest empty 3.4537
```

The gap is 3.4537 − 1.0664 = 2.3873 eV.

Step 3:

```
point 1
DAV:  13    -0.108621875993E+04    0.14197E-05   -0.65866E-06  3990   0.107E-02
   1 F= -.10862188E+04 E0= -.10862188E+04  d E =-.389814E-24
  in kB       0.02154    -8.37410     0.09609     0.00000     0.00000     0.00039
  largest force 29.0 meV/Å
point 2
DAV:  14    -0.108622332194E+04   -0.25248E-06   -0.17176E-05  4710   0.110E-02
   1 F= -.10862233E+04 E0= -.10862233E+04  d E =-.246511E-23
  in kB      -0.35511    -9.33428    -0.32643     0.00000     0.00000     0.00259
  largest force 30.7 meV/Å
point 3
DAV:  20    -0.108621337154E+04    0.31584E-06   -0.13094E-06  2205   0.654E-03
   1 F= -.10862134E+04 E0= -.10862134E+04  d E =-.110781E-23
  in kB      -0.45503    -9.81632    -0.43548     0.00000     0.00000     0.06804
  largest force 70.1 meV/Å
point 4
DAV:  18    -0.108622240588E+04    0.16786E-05   -0.34101E-06  3195   0.923E-03
   1 F= -.10862224E+04 E0= -.10862224E+04  d E =-.119277E-22
  in kB      -0.23400    -9.35544    -0.23325     0.00000     0.00000    -0.04011
  largest force 5.6 meV/Å
```

The last point's cell, positions and forces are:

```
  volume of cell :     1476.96
      direct lattice vectors                 reciprocal lattice vectors
   -10.207015621  0.000000000 -0.154118380    -0.097633861  0.000000000 -0.022383187
    -2.276402502  0.000000000  9.929504949    -0.001515400  0.000000000  0.100362540
     0.000000000 14.522483100  0.000000000     0.000000000  0.068858748  0.000000000

 POSITION                                       TOTAL-FORCE (eV/Angst)
 -----------------------------------------------------------------------------------
     -0.23533     11.10717      0.28229         0.000665      0.000398     -0.000032
     -0.14573      3.68148      0.31818        -0.000472      0.000428      0.000757
     -6.44857     11.10717      5.23940        -0.000665      0.000398      0.000032
     -6.53818      3.68148      5.20352         0.000472      0.000428     -0.000757
     -4.48015      7.50604      7.72560         0.000000      0.000525      0.000000
     -8.44546      7.52153      2.68379         0.000000      0.000386      0.000000
    -11.57386     13.34001      9.06139        -0.001213      0.000159      0.000919
     -6.53643      3.61543      7.92781         0.000185      0.001549     -0.000803
     -6.36239     10.95170      2.51272        -0.000825     -0.000310      0.000427
     -1.29694      6.02829      1.17298         0.000650      0.000613      0.000708
     -1.35903      7.29545      5.29455         0.001203     -0.000450      0.000364
     -1.38167      0.00443      5.29743        -0.002656     -0.001714      0.001323
     -5.32487      7.29545      0.22715        -0.001203     -0.000450     -0.000364
     -5.30223      0.00443      0.22426         0.002656     -0.001714     -0.001323
     -7.71442      3.63908      0.75107         0.000851     -0.001120     -0.000227
     -5.18712     10.90970      9.70741        -0.000026     -0.002772      0.000125
     -9.17649      3.63908      4.61651        -0.000851     -0.001120      0.000227
     -3.77318     10.90970      5.74379         0.000026     -0.002772     -0.000125
     -2.42388      3.61543      7.52339        -0.000185      0.001549      0.000803
     -7.79148      8.97562      6.25318        -0.000813     -0.001006      0.000062
     -5.04351      1.65205      4.22008         0.000108     -0.001279     -0.000010
    -10.52853     10.95170      2.85485         0.000825     -0.000310     -0.000427
     -7.59346     13.34001      6.23569         0.001213      0.000159     -0.000919
     -5.38696      6.02829      4.34871        -0.000650      0.000613     -0.000708
     -1.64039      1.65205      1.30161        -0.000108     -0.001279      0.000010
    -11.37584      8.97562      9.04390         0.000813     -0.001006     -0.000062
     -7.44109      0.26526      1.86733         0.001093      0.005417     -0.000653
     -9.44982      0.26526      3.50024        -0.001093      0.005417      0.000653
     -4.44962      4.31799      1.32709         0.000483      0.000082      0.000472
     -8.49740     11.28311      9.04586         0.000226     -0.000115     -0.000779
     -2.23428      4.31799      4.19460        -0.000483      0.000082     -0.000472
    -10.66992     11.28311      6.25122        -0.000226     -0.000115      0.000779
     -4.48015      0.79328      7.72560         0.000000      0.001191      0.000000
     -3.34195      8.77781      2.76085         0.000000      0.000123      0.000000
     -3.34195     13.01579      2.76085         0.000000     -0.002004      0.000000
     -9.58366      5.66865      7.64854         0.000000      0.000020      0.000000
 -----------------------------------------------------------------------------------
    total drift:                                0.003023     -0.031419      0.000131
```

The levels, in eV, are:

```
on the mesh  k = 0.5000 0.5000 0.5000  highest filled 0.9491  lowest empty 3.3077
on the mesh  k = 0.5000 0.5000 0.0000  highest filled 0.9419  lowest empty 3.2994
```

The gap is 3.2994 − 0.9491 = 2.3503 eV.

Step 4:

```
point 1
DAV:  14    -0.108591330464E+04   -0.12879E-05   -0.61320E-06  3795   0.958E-03
   1 F= -.10859133E+04 E0= -.10859133E+04  d E =-.159771E-20
  in kB       0.03774    -8.24462     0.09038     0.00000     0.00000    -0.03357
  largest force 28.4 meV/Å
point 2
DAV:  14    -0.108591485427E+04   -0.77940E-07   -0.11146E-05  2790   0.819E-03
   1 F= -.10859149E+04 E0= -.10859149E+04  d E =-.222271E-15
  in kB      -0.26592    -8.37423    -0.29201     0.00000     0.00000     0.02378
  largest force 56.7 meV/Å
point 3
DAV:  11    -0.108591550251E+04   -0.65671E-06   -0.47966E-06  3705   0.636E-03
   1 F= -.10859155E+04 E0= -.10859155E+04  d E =-.405335E-14
  in kB      -0.34003    -8.27872    -0.34405     0.00000     0.00000    -0.03824
  largest force 34.5 meV/Å
point 4
DAV:  15    -0.108589850766E+04   -0.10233E-05   -0.14099E-05  4380   0.111E-02
   1 F= -.10858985E+04 E0= -.10858985E+04  d E =-.271328-122
  in kB      -0.30100    -7.61838    -0.17163     0.00000     0.00000     0.05392
  largest force 135.7 meV/Å
point 5
DAV:  15    -0.108591395898E+04    0.75389E-06   -0.62930E-06  3630   0.108E-02
   1 F= -.10859140E+04 E0= -.10859140E+04  d E =-.250032E-13
  in kB      -0.18941    -8.07698    -0.19519     0.00000     0.00000    -0.03396
  largest force 38.2 meV/Å
point 6
DAV:  12    -0.108591501954E+04   -0.49994E-06   -0.42004E-07  2115   0.302E-03
   1 F= -.10859150E+04 E0= -.10859150E+04  d E =-.106221E-13
  in kB      -0.27353    -8.18277    -0.25312     0.00000     0.00000    -0.01728
  largest force 9.1 meV/Å
```

The last point's cell, positions and forces are:

```
  volume of cell :     1498.91
      direct lattice vectors                 reciprocal lattice vectors
   -10.080956531  0.000000000 -0.150061594    -0.098859388  0.000000000 -0.022676076
    -2.250450301  0.000000000  9.811139318    -0.001512057  0.000000000  0.101578131
     0.000000000 15.103382400  0.000000000     0.000000000  0.066210334  0.000000000

 POSITION                                       TOTAL-FORCE (eV/Angst)
 -----------------------------------------------------------------------------------
     -0.26157     11.52287      0.27563         0.000320     -0.000898      0.000158
     -0.11451      3.84020      0.31052        -0.000322     -0.000993     -0.000110
     -6.34100     11.52287      5.18141        -0.000320     -0.000898     -0.000158
     -6.48806      3.84020      5.14653         0.000322     -0.000993      0.000110
     -4.42651      7.89316      7.63409        -0.000000     -0.000052      0.000000
     -8.34177      7.97846      2.65349        -0.000000     -0.000328      0.000000
    -11.57405     13.86073      9.04395        -0.000339     -0.000579     -0.000120
     -6.48424      3.68988      7.86954         0.000051     -0.000814      0.000165
     -6.25619     11.26628      2.45385         0.000344     -0.000725     -0.000131
     -1.15397      6.26329      1.08538        -0.000011     -0.000332     -0.000336
     -1.32000      7.48841      5.25380        -0.000146     -0.000538     -0.000085
     -1.42027     15.04107      5.20323         0.000161      0.000630     -0.000191
     -5.28257      7.48841      0.20325         0.000146     -0.000538      0.000085
     -5.18230     15.04107      0.25381        -0.000161      0.000630      0.000191
     -7.55194      3.66841      0.73437         0.000055      0.000084     -0.000037
     -5.18523     11.19480      9.60117        -0.000453     -0.000053     -0.000191
     -9.13159      3.66841      4.57261        -0.000055      0.000084      0.000037
     -3.66779     11.19480      5.66702         0.000453     -0.000053      0.000191
     -2.36878      3.68988      7.39864        -0.000051     -0.000814     -0.000165
     -7.73712      9.45450      6.21699        -0.000174     -0.000563      0.000044
     -4.97850      1.84450      4.13630         0.000167     -0.000129      0.000191
    -10.42734     11.26628      2.85313        -0.000344     -0.000725      0.000131
     -7.35993     13.86073      6.07417         0.000339     -0.000579      0.000120
     -5.44860      6.26329      4.37166         0.000011     -0.000332      0.000336
     -1.62407      1.84450      1.32075        -0.000167     -0.000129     -0.000191
    -11.19686      9.45450      8.90114         0.000174     -0.000563     -0.000044
     -7.29153      0.46527      1.89416         0.004527      0.007798     -0.001134
     -9.39200      0.46527      3.41283        -0.004527      0.007798      0.001134
     -4.36323      4.58585      1.33303        -0.000293     -0.001219      0.000286
     -8.43018     11.93733      8.92875         0.000032     -0.000853     -0.000187
     -2.23934      4.58585      4.12402         0.000293     -0.001219     -0.000286
    -10.50380     11.93733      6.18937        -0.000032     -0.000853      0.000187
     -4.42651      0.91211      7.63409        -0.000000     -0.000325      0.000000
     -3.30129      9.02011      2.72852         0.000000     -0.000485      0.000000
     -3.30129     13.31009      2.72852        -0.000000     -0.000663     -0.000000
     -9.46699      5.75931      7.55906         0.000000      0.000215     -0.000000
 -----------------------------------------------------------------------------------
    total drift:                                0.001155      0.031648      0.000990
```

The levels, in eV, are:

```
on the mesh  k = 0.5000 0.5000 0.0000  highest filled 0.8502  lowest empty 3.2061
```

The gap is 3.2061 − 0.8502 = 2.3559 eV.

The table follows the longest of each kind of bond that the unstrained crystal has, which are the contacts within 1.2 times an atom's nearest distance and under 1 Å longer than the sum of the covalent radii, or else under 1.1 times that sum, counting only a cation's distances to anions. Together, the steps are:

| strain (%) | stress (GPa) | energy (meV/atom) | volume (Å³/atom) | space group | gap on the mesh (eV) | longest Hg–I (Å) | longest Mg–I (Å) | longest Rb–I (Å) | longest Tl–I (Å) |
| --- | --- | --- | --- | --- | --- | --- | --- | --- | --- |
| 0.00 | 0.001 | 0.00 | 38.760 | P2 | 2.419 | 2.731 | 2.750 | 4.197 | 3.835 |
| 4.00 | 0.575 | 2.96 | 39.529 | P2 | 2.414 | 2.715 | 2.749 | 4.139 | 3.895 |
| 8.16 | 0.920 | 10.68 | 40.337 | P2 | 2.387 | 2.707 | 2.749 | 4.151 | 4.336 |
| 12.49 | 0.906 | 19.92 | 41.027 | P2 | 2.350 | 2.710 | 2.750 | 4.405 | 4.883 |
| 16.99 | 0.789 | 28.46 | 41.636 | P2 | 2.356 | 2.724 | 2.748 | 4.784 | 5.262 |

In the relaxed steps the other five stresses stay within 0.004 GPa of the unstrained cell's. The first step's rise in stress over its strain is 14.3 GPa, where the elastic tensor, calculated separately, gives 17.0 for a very small one. The work of a step is the mean of stress times volume at its two ends, times its logarithmic strain, summed over the components. Up to step 2 that comes to 10.2 meV per atom, against a rise in energy of 10.7.

The highest stress is 0.92 GPa, at step 2, so the peak lies at a strain between 4.0 and 12.5%. If the curve bends downwards, no step rises by more than the one before it, so the peak is at most 2 × 0.920 − 0.575 = 1.26 GPa. The strength is then 0.92 to 1.26 GPa. At step 3 the bond that has stretched most in proportion, which need not be the longest, is Tl–I, from 3.76 Å at rest to 4.88.

### The shear on (0 −1 0) along [−1 0 0]

In Cartesian axes the plane's normal is (0.00, -1.00, 0.00), and the side that it faces slides along (-1.00, 0.00, 0.00). Each step adds a strain of 5.3% to the last cell. Step 4, where the stress falls, started without a guess.

Step 1:

```
point 1
DAV:  14    -0.108682553479E+04    0.16803E-05   -0.18680E-06  2415   0.606E-03
   1 F= -.10868255E+04 E0= -.10868255E+04  d E =-.337576E-26
  in kB      -0.19661    -0.33092    -0.19449    -4.60011    -0.13171    -0.05156
  largest force 15.7 meV/Å
point 2
DAV:  11    -0.108682666392E+04    0.42771E-06   -0.34901E-06  2790   0.118E-02
   1 F= -.10868267E+04 E0= -.10868267E+04  d E =-.105392E-18
  in kB      -0.27908    -0.31932    -0.25520    -4.77795     0.02895    -0.00598
  largest force 12.4 meV/Å
point 3
DAV:   9    -0.108682660887E+04   -0.20330E-06   -0.11736E-05  3480   0.125E-02
   1 F= -.10868266E+04 E0= -.10868266E+04  d E =-.269270E-18
  in kB      -0.29885    -0.34756    -0.28215    -4.77158     0.02749    -0.01642
  largest force 8.9 meV/Å
point 4
DAV:  21    -0.108682416647E+04    0.16693E-06   -0.43961E-06  2895   0.670E-03
   1 F= -.10868242E+04 E0= -.10868242E+04  d E =-.183534E-18
  in kB      -0.31626    -0.36175    -0.29453    -4.73198    -0.00407    -0.00141
  largest force 23.2 meV/Å
point 5
DAV:  15    -0.108680170768E+04    0.50903E-06   -0.12982E-05  4350   0.142E-02
   1 F= -.10868017E+04 E0= -.10868017E+04  d E =-.176455E-18
  in kB      -0.23477    -0.14753    -0.10811    -4.69686    -0.01611     0.12040
  largest force 189.2 meV/Å
point 6
DAV:  16    -0.108682351862E+04    0.13357E-06   -0.59868E-06  3570   0.113E-02
   1 F= -.10868235E+04 E0= -.10868235E+04  d E =-.169318E-18
  in kB      -0.24941    -0.29333    -0.21642    -4.73116    -0.00575     0.00133
  largest force 67.4 meV/Å
point 7
DAV:   9    -0.108682419153E+04   -0.88950E-06   -0.45479E-06  3210   0.101E-02
   1 F= -.10868242E+04 E0= -.10868242E+04  d E =-.172155E-18
  in kB      -0.24704    -0.28183    -0.20889    -4.73648     0.00310    -0.00053
  largest force 71.7 meV/Å
point 8
DAV:   8    -0.108682441930E+04   -0.17540E-05   -0.15618E-05  2835   0.930E-03
   1 F= -.10868244E+04 E0= -.10868244E+04  d E =-.203875E-18
  in kB      -0.20694    -0.25687    -0.17499    -4.73448    -0.00245    -0.01842
  largest force 51.9 meV/Å
point 9
DAV:   8    -0.108682465332E+04   -0.11008E-05   -0.86836E-06  2805   0.771E-03
   1 F= -.10868247E+04 E0= -.10868247E+04  d E =-.210029E-18
  in kB      -0.20924    -0.26548    -0.18673    -4.74864     0.01024    -0.01537
  largest force 51.9 meV/Å
point 10
DAV:   8    -0.108682510087E+04    0.55123E-07   -0.12542E-05  3765   0.105E-02
   1 F= -.10868251E+04 E0= -.10868251E+04  d E =-.195718E-18
  in kB      -0.22508    -0.27241    -0.20751    -4.77447     0.02851     0.00986
  largest force 43.0 meV/Å
point 11
DAV:  11    -0.108682495839E+04   -0.16703E-05   -0.13016E-05  3255   0.113E-02
   1 F= -.10868250E+04 E0= -.10868250E+04  d E =-.244282E-18
  in kB      -0.46527    -0.45827    -0.42705    -4.79149     0.07031     0.04202
  largest force 76.9 meV/Å
point 12
DAV:   9    -0.108682569209E+04   -0.70511E-06   -0.35098E-06  2910   0.665E-03
   1 F= -.10868257E+04 E0= -.10868257E+04  d E =-.366467E-18
  in kB      -0.38727    -0.40542    -0.36787    -4.76547     0.03946    -0.00064
  largest force 31.1 meV/Å
point 13
DAV:  10    -0.108682592576E+04   -0.76523E-06   -0.13703E-05  3750   0.112E-02
   1 F= -.10868259E+04 E0= -.10868259E+04  d E =-.240306E-18
  in kB      -0.23786    -0.30105    -0.21039    -4.75227     0.00955    -0.02256
  largest force 29.4 meV/Å
point 14
DAV:   8    -0.108682630630E+04   -0.76107E-06   -0.15439E-05  4050   0.146E-02
   1 F= -.10868263E+04 E0= -.10868263E+04  d E =-.216845E-18
  in kB      -0.20369    -0.28757    -0.18406    -4.75031    -0.00439    -0.03343
  largest force 21.8 meV/Å
point 15
DAV:   8    -0.108682629048E+04   -0.12205E-05   -0.11065E-05  3420   0.876E-03
   1 F= -.10868263E+04 E0= -.10868263E+04  d E =-.335364E-18
  in kB      -0.15916    -0.25487    -0.14504    -4.76056     0.00468    -0.04867
  largest force 47.0 meV/Å
point 16
DAV:   9    -0.108682635593E+04    0.12849E-05   -0.12154E-06  2295   0.515E-03
   1 F= -.10868264E+04 E0= -.10868264E+04  d E =-.275665E-18
  in kB      -0.23139    -0.30109    -0.22130    -4.75821     0.00256    -0.01316
  largest force 19.4 meV/Å
```

The last point's cell, positions and forces are:

```
  volume of cell :     1398.81
      direct lattice vectors                 reciprocal lattice vectors
   -10.545248638  0.000003093  0.014236409    -0.094860980  0.005207983 -0.023364926
    -2.520516837  0.071889048 10.249255310     0.000131770 -0.000682528  0.097605257
     0.688743868 12.947153374  0.089606197    -0.000000709  0.077240844 -0.000541947

 POSITION                                       TOTAL-FORCE (eV/Angst)
 -----------------------------------------------------------------------------------
      0.31075     10.01642      0.33169         0.000762     -0.001120     -0.000221
     -0.01847      3.22890      0.30425        -0.000247      0.000039     -0.000293
     -6.28642     10.04949      5.59507         0.001042     -0.000375     -0.000606
     -6.58624      3.39096      5.55165        -0.000121     -0.000738     -0.000240
     -4.36074      6.67076      8.06960         0.001671     -0.000908      0.000471
     -8.44931      6.64441      2.96515         0.000113     -0.001295      0.000688
    -11.34652     12.08727      9.44852        -0.000591     -0.000903     -0.000134
     -6.56326      3.39406      8.26236         0.000825     -0.000483     -0.000387
     -6.18538      9.83806      2.87014         0.000500     -0.000281     -0.000679
     -1.25854      5.42180      1.40063         0.000459     -0.000330      0.000226
     -1.18790      6.68034      5.51368         0.000508     -0.001306      0.000058
     -1.41793      0.18133      5.32858         0.000035     -0.001452     -0.000386
     -5.11576      6.65751      0.37233        -0.000355     -0.001628     -0.000671
     -5.59835      0.18230      0.41145        -0.001723      0.000537     -0.000509
     -7.94577      3.51152      0.99040        -0.000502     -0.000255     -0.000385
     -4.89226     10.04089     10.02662         0.000751     -0.000566     -0.000156
     -9.21528      3.45813      4.92984         0.000695     -0.001370     -0.000941
     -3.59825     10.05522      6.14023         0.001316      0.000022      0.000080
     -2.46168      3.32326      7.84600        -0.000845     -0.001482      0.000035
     -7.67686      7.89995      6.58980         0.001919     -0.000919     -0.000081
     -5.23185      1.28865      4.51014         0.000497     -0.000043     -0.000291
    -10.32380      9.84766      3.07140        -0.000307     -0.001728     -0.000327
     -7.46134     12.15289      6.79424         0.001137     -0.001265     -0.000848
     -5.16185      5.48772      4.48154         0.001053     -0.001625      0.000181
     -1.63838      1.25180      1.26108        -0.000207     -0.000358     -0.000709
    -11.53952      7.86609      9.57793         0.001057     -0.001361      0.000722
     -7.74010      0.22743      2.10024        -0.014731      0.008492     -0.000831
     -9.74999      0.19196      3.74330         0.000808      0.019093      0.003412
     -4.47823      3.54692      1.45449        -0.000637      0.000084      0.000180
     -8.39758      9.89382      9.55853         0.001560      0.000306      0.000925
     -2.11492      3.61222      4.41598         0.001990     -0.002244     -0.000395
    -10.71492      9.75473      6.61689         0.002157     -0.002460      0.001800
     -4.78636      0.24584      7.98598         0.000443      0.000557     -0.000374
     -3.12050      7.96132      2.86461        -0.000876     -0.000156      0.001724
     -2.86055     11.68783      2.97985        -0.000806     -0.000611      0.000220
     -9.77664      5.11082      8.06188         0.000650     -0.001866     -0.001258
 -----------------------------------------------------------------------------------
    total drift:                               -0.011740      0.019592     -0.015892
```

The levels, in eV, are:

```
on the mesh  k = 0.5000 0.5000 0.5000  highest filled 1.3397  lowest empty 3.7588
on the mesh  k = 0.5000 0.5000 0.0000  highest filled 1.2983  lowest empty 3.7273
```

The gap is 3.7273 − 1.3397 = 2.3876 eV.

Step 2:

```
point 1
DAV:  19    -0.108650962983E+04   -0.11356E-06   -0.41931E-06  2625   0.555E-03
   1 F= -.10865096E+04 E0= -.10865096E+04  d E =-.488766E-16
  in kB      -0.09579    -0.16663    -0.08701    -8.29660    -0.08376    -0.07879
  largest force 31.7 meV/Å
point 2
DAV:  13    -0.108651155809E+04    0.48448E-06   -0.98176E-06  3720   0.957E-03
   1 F= -.10865116E+04 E0= -.10865116E+04  d E =-.125019E-11
  in kB      -0.26777    -0.30863    -0.26032    -8.52438     0.02624     0.01095
  largest force 22.9 meV/Å
point 3
DAV:   9    -0.108651204169E+04   -0.27624E-06   -0.52801E-06  3105   0.118E-02
   1 F= -.10865120E+04 E0= -.10865120E+04  d E =-.936630E-12
  in kB      -0.32997    -0.38650    -0.31133    -8.47021     0.02842    -0.01074
  largest force 6.0 meV/Å
```

The last point's cell, positions and forces are:

```
  volume of cell :     1411.29
      direct lattice vectors                 reciprocal lattice vectors
   -10.553949912 -0.000010603  0.006864867    -0.094766477  0.010322631 -0.023386593
    -2.511594602  0.138562770 10.238571601     0.000063553 -0.001297750  0.097703027
     1.380523274 13.064960046  0.172638576    -0.000000751  0.076554381 -0.001036226

 POSITION                                       TOTAL-FORCE (eV/Angst)
 -----------------------------------------------------------------------------------
      0.83806     10.08601      0.39934        -0.000277      0.000183      0.000027
      0.17389      3.22473      0.32648         0.000057     -0.000287      0.000898
     -5.77791     10.18748      5.62793        -0.000413     -0.000126      0.000001
     -6.36272      3.49967      5.58485        -0.000062      0.000326     -0.000115
     -3.95254      6.78403      8.09770         0.001867     -0.000480     -0.000230
     -8.15304      6.70028      3.02583         0.000352      0.000370     -0.000021
    -10.76905     12.18241      9.48476        -0.000564      0.000765      0.001272
     -6.28799      3.51273      8.29106        -0.000971      0.000503     -0.000012
     -5.68456      9.97517      2.90623        -0.000187      0.000474      0.000081
     -0.97769      5.45378      1.43878         0.000764      0.000034      0.000510
     -0.82323      6.77247      5.53206        -0.000758     -0.000148      0.000754
     -1.41430      0.20257      5.31121         0.000480      0.000270     -0.000573
     -4.77035      6.73817      0.41983         0.000025      0.000247     -0.000120
     -5.62912      0.20010      0.37339        -0.001263      0.000287     -0.000444
     -7.76535      3.58853      1.04925         0.000258      0.000335     -0.000082
     -4.36121     10.16547     10.08363        -0.000657     -0.000296     -0.000349
     -9.00376      3.48024      4.99640        -0.000384      0.000175     -0.001400
     -3.08415     10.20889      6.16524         0.000315      0.000727      0.000372
     -2.16340      3.42107      7.86664        -0.000549     -0.000707      0.000219
     -7.21691      8.07025      6.62771         0.000767     -0.000285     -0.000103
     -5.18215      1.32753      4.49668         0.001768      0.000936      0.001144
     -9.78769      9.97409      3.13022        -0.000911     -0.000973      0.000576
     -6.80915     12.33618      6.87967        -0.000467      0.000433     -0.000714
     -4.87365      5.54876      4.51122        -0.000519      0.000406     -0.000052
     -1.54243      1.30202      1.25616        -0.001248      0.000499     -0.000460
    -11.13414      7.96158      9.60604         0.001330      0.000118      0.000352
     -7.71729      0.28359      2.12508         0.004216      0.001455      0.000473
     -9.72977      0.25985      3.76442        -0.003930     -0.004465     -0.000842
     -4.30992      3.59546      1.48094        -0.000317      0.000459     -0.000158
     -7.85953     10.08806      9.59243         0.000602      0.001759      0.000119
     -1.85746      3.69334      4.44001         0.001205      0.000962     -0.001140
    -10.27249      9.80804      6.66774        -0.000911     -0.001352      0.000825
     -4.89857      0.20424      7.95244         0.000555     -0.001611     -0.001155
     -2.74429      8.04889      2.84690        -0.001317     -0.000304     -0.000352
     -2.20767     11.83671      3.03817         0.001215     -0.000673      0.000991
     -9.52499      5.17426      8.08730        -0.000074     -0.000015     -0.000292
 -----------------------------------------------------------------------------------
    total drift:                                0.002188      0.002036      0.000387
```

The levels, in eV, are:

```
on the mesh  k = 0.5000 0.5000 0.5000  highest filled 1.3142  lowest empty 3.6850
on the mesh  k = 0.5000 0.5000 0.0000  highest filled 1.2577  lowest empty 3.6576
```

The gap is 3.6576 − 1.3142 = 2.3434 eV.

Step 3:

```
point 1
DAV:  18    -0.108605877796E+04    0.11988E-05   -0.39763E-06  3135   0.988E-03
   1 F= -.10860588E+04 E0= -.10860588E+04  d E =-.475955E-16
  in kB      -0.06111    -0.14419     0.05163   -10.24625    -0.00783    -0.11529
  largest force 26.6 meV/Å
point 2
DAV:  12    -0.108606073937E+04    0.36645E-06   -0.12633E-06  2355   0.579E-03
   1 F= -.10860607E+04 E0= -.10860607E+04  d E =-.911328E-16
  in kB      -0.32187    -0.34952    -0.31651   -10.39892     0.02272     0.00786
  largest force 21.8 meV/Å
point 3
DAV:  14    -0.108605787950E+04   -0.50357E-07   -0.20265E-06  2340   0.625E-03
   1 F= -.10860579E+04 E0= -.10860579E+04  d E =-.593281E-15
  in kB      -0.26102    -0.29637    -0.28332   -10.52186     0.03126     0.02014
  largest force 46.8 meV/Å
point 4
DAV:  13    -0.108606037609E+04    0.75962E-06   -0.40930E-06  3210   0.681E-03
   1 F= -.10860604E+04 E0= -.10860604E+04  d E =-.643240E-15
  in kB      -0.27361    -0.31534    -0.24357   -10.43781     0.02532    -0.02154
  largest force 21.4 meV/Å
point 5
DAV:   9    -0.108605918855E+04    0.70917E-06   -0.30241E-06  3075   0.821E-03
   1 F= -.10860592E+04 E0= -.10860592E+04  d E =-.100128E-14
  in kB      -0.27787    -0.36806    -0.27174   -10.45686     0.02069    -0.06062
  largest force 59.5 meV/Å
point 6
DAV:   9    -0.108606017279E+04    0.27852E-06   -0.22591E-06  2595   0.472E-03
   1 F= -.10860602E+04 E0= -.10860602E+04  d E =-.142518E-14
  in kB      -0.26650    -0.33951    -0.25233   -10.45263     0.02477    -0.03526
  largest force 14.4 meV/Å
point 7
DAV:   8    -0.108606024108E+04   -0.99497E-06   -0.71568E-06  3015   0.863E-03
   1 F= -.10860602E+04 E0= -.10860602E+04  d E =-.289806E-14
  in kB      -0.23687    -0.29784    -0.23428   -10.47562     0.02435    -0.01648
  largest force 25.4 meV/Å
point 8
DAV:  10    -0.108606050195E+04    0.22452E-06   -0.67262E-06  3315   0.101E-02
   1 F= -.10860605E+04 E0= -.10860605E+04  d E =-.575699E-14
  in kB      -0.30300    -0.35027    -0.29911   -10.45964     0.03341     0.01359
  largest force 35.6 meV/Å
point 9
DAV:   9    -0.108606086044E+04    0.10328E-05   -0.22269E-06  3105   0.827E-03
   1 F= -.10860609E+04 E0= -.10860609E+04  d E =-.777381E-14
  in kB      -0.31265    -0.35555    -0.31291   -10.44522     0.02462     0.01938
  largest force 35.4 meV/Å
point 10
DAV:  10    -0.108606061845E+04   -0.65452E-06   -0.19317E-06  3000   0.786E-03
   1 F= -.10860606E+04 E0= -.10860606E+04  d E =-.797769E-14
  in kB      -0.24900    -0.29301    -0.23409   -10.43597     0.02511     0.01882
  largest force 28.5 meV/Å
point 11
DAV:  14    -0.108605995115E+04   -0.95492E-06   -0.59612E-07  2040   0.410E-03
   1 F= -.10860600E+04 E0= -.10860600E+04  d E =-.811309E-15
  in kB      -0.14914    -0.17538    -0.08854   -10.41066     0.00892    -0.01157
  largest force 121.5 meV/Å
point 12
DAV:  13    -0.108606083318E+04   -0.99538E-06   -0.12590E-05  4485   0.111E-02
   1 F= -.10860608E+04 E0= -.10860608E+04  d E =-.619948E-14
  in kB      -0.25550    -0.29525    -0.22889   -10.40269     0.02376     0.00619
  largest force 26.3 meV/Å
point 13
DAV:   9    -0.108606107382E+04   -0.18170E-06   -0.20592E-06  2610   0.670E-03
   1 F= -.10860611E+04 E0= -.10860611E+04  d E =-.298324E-14
  in kB      -0.21164    -0.28360    -0.17307   -10.37035     0.01929    -0.02896
  largest force 21.2 meV/Å
point 14
DAV:   9    -0.108606119160E+04    0.13786E-06   -0.37463E-06  2985   0.765E-03
   1 F= -.10860612E+04 E0= -.10860612E+04  d E =-.237661E-14
  in kB      -0.22360    -0.27576    -0.19606   -10.37175     0.01490    -0.04521
  largest force 23.0 meV/Å
point 15
DAV:  12    -0.108606115080E+04    0.29318E-06   -0.16999E-06  2325   0.581E-03
   1 F= -.10860612E+04 E0= -.10860612E+04  d E =-.281613E-14
  in kB      -0.31020    -0.35722    -0.32098   -10.36765     0.01924    -0.01782
  largest force 19.9 meV/Å
```

The last point's cell, positions and forces are:

```
  volume of cell :     1434.33
      direct lattice vectors                 reciprocal lattice vectors
   -10.569900955 -0.000066300 -0.046955284    -0.094506086  0.015284660 -0.023022747
    -2.455784765  0.207160923 10.218285219    -0.000434441 -0.001897174  0.097797831
     2.081391649 13.271092687  0.266691138     0.000006309  0.075381437 -0.001526733

 POSITION                                       TOTAL-FORCE (eV/Angst)
 -----------------------------------------------------------------------------------
      1.34199     10.17706      0.45017        -0.000326     -0.000141     -0.000753
      0.41463      3.28407      0.36837         0.000246      0.000619      0.000027
     -5.23983     10.41768      5.64451         0.000155     -0.000576      0.000258
     -6.11343      3.59327      5.59035        -0.001592      0.002155      0.001112
     -3.50918      6.93387      8.09963        -0.001279      0.000572     -0.000534
     -7.86880      6.78235      3.05968        -0.001019      0.001113      0.000737
    -10.22805     12.31489      9.41657        -0.001189      0.000528     -0.001746
     -5.94718      3.64611      8.28788        -0.000018     -0.001269      0.000169
     -5.13558     10.24941      2.92524        -0.000878     -0.000991     -0.000235
     -0.69104      5.53921      1.46806         0.001148     -0.001992      0.000209
     -0.43268      6.91130      5.54899        -0.000065     -0.001184      0.000116
     -1.40077      0.22850      5.26854        -0.006443     -0.003747      0.000033
     -4.43608      6.89027      0.46805         0.000909     -0.001994     -0.000807
     -5.63294      0.23002      0.30481         0.002912      0.002708      0.005680
     -7.54621      3.69300      1.09378        -0.000012     -0.000369      0.001720
     -3.81326     10.31926     10.15150        -0.000763     -0.000192     -0.000178
     -8.76657      3.53099      5.04444        -0.000340      0.000647      0.000646
     -2.54462     10.43782      6.18857         0.000011      0.001594     -0.000704
     -1.76458      3.56302      7.89907        -0.000190     -0.000344     -0.000165
     -6.70124      8.31711      6.63801        -0.000268     -0.002129     -0.000386
     -5.14694      1.33609      4.47550        -0.000734      0.001589     -0.001229
     -9.21710     10.15919      3.12732        -0.000276      0.001179     -0.001276
     -6.18048     12.58268      6.94242         0.000309     -0.000929      0.002100
     -4.58102      5.60674      4.51870         0.000434     -0.001543      0.000215
     -1.37478      1.40907      1.26096         0.000552     -0.002407     -0.000227
    -10.71580      8.08204      9.57101         0.001497     -0.000508      0.000404
     -7.64086      0.38759      2.14579        -0.011868      0.000043     -0.003078
     -9.71530      0.32906      3.70834         0.018784      0.004224     -0.004883
     -4.09387      3.71707      1.47470        -0.001584      0.001040     -0.000131
     -7.28430     10.34893      9.59872         0.000517      0.002459      0.001302
     -1.54701      3.81332      4.46475         0.000413      0.001571     -0.000856
     -9.80560      9.92978      6.65729         0.000586     -0.001126      0.002217
     -2.98166     13.40616      8.19079        -0.001014     -0.000885      0.001202
     -2.37398      8.17581      2.84729         0.000244      0.000737      0.000127
     -1.53460     12.06639      3.08640         0.001283     -0.000434     -0.001180
     -9.22235      5.27024      8.07466        -0.000142     -0.000015      0.000095
 -----------------------------------------------------------------------------------
    total drift:                               -0.001910     -0.005269     -0.007745
```

The levels, in eV, are:

```
on the mesh  k = 0.5000 0.5000 0.5000  highest filled 1.2181  lowest empty 3.5533
on the mesh  k = 0.5000 0.5000 0.0000  highest filled 1.1650  lowest empty 3.5319
```

The gap is 3.5319 − 1.2181 = 2.3138 eV.

Step 4:

```
point 1
DAV:  16    -0.108543087173E+04    0.10293E-05   -0.89553E-06  2984   0.120E-02
   1 F= -.10854309E+04 E0= -.10854309E+04  d E =-.681358E-13
  in kB       0.85172     2.55706    -0.04497   -15.98638     2.12426     0.31140
  largest force 241.0 meV/Å
point 2
DAV:  15    -0.108553823771E+04    0.15949E-07   -0.29025E-06  2152   0.114E-02
   1 F= -.10855382E+04 E0= -.10855382E+04  d E =-.263719E-12
  in kB       0.19803     0.64553     0.02593   -11.81634     0.08589     0.06765
  largest force 49.6 meV/Å
point 3
DAV:  13    -0.108555639893E+04   -0.36343E-06   -0.11208E-05  3592   0.150E-02
   1 F= -.10855564E+04 E0= -.10855564E+04  d E =-.862390E-14
  in kB      -0.30217    -0.16143    -0.19506   -10.49755    -0.06253     0.12063
  largest force 16.8 meV/Å
point 4
DAV:  12    -0.108556054373E+04   -0.75084E-06   -0.14420E-05  3624   0.156E-02
   1 F= -.10855605E+04 E0= -.10855605E+04  d E =-.728331E-17
  in kB      -0.34452    -0.36810    -0.21201   -10.13542    -0.12213    -0.00147
  largest force 29.1 meV/Å
point 5
DAV:  12    -0.108556140891E+04    0.25740E-06   -0.18935E-06  2080   0.754E-03
   1 F= -.10855614E+04 E0= -.10855614E+04  d E =-.896290E-19
  in kB      -0.40846    -0.63167    -0.40248    -9.90256    -0.08580    -0.11291
  largest force 35.4 meV/Å
point 6
DAV:  14    -0.108556445731E+04    0.11413E-05   -0.14042E-05  3104   0.151E-02
   1 F= -.10855645E+04 E0= -.10855645E+04  d E =-.289586E-18
  in kB      -0.29879    -0.43658    -0.29267    -9.86612     0.00823    -0.04861
  largest force 36.5 meV/Å
point 7
DAV:  23    -0.108556857647E+04   -0.60986E-06   -0.91083E-06  2760   0.115E-02
   1 F= -.10855686E+04 E0= -.10855686E+04  d E =-.396664E-17
  in kB      -0.13046    -0.09148    -0.18274    -9.66639     0.07759     0.03421
  largest force 32.8 meV/Å
point 8
DAV:  12    -0.108557162637E+04   -0.12727E-05   -0.96677E-06  3088   0.133E-02
   1 F= -.10855716E+04 E0= -.10855716E+04  d E =-.156848E-16
  in kB      -0.12245     0.01067    -0.16383    -9.62537    -0.03670     0.00746
  largest force 29.6 meV/Å
point 9
DAV:  17    -0.108557173613E+04   -0.56614E-06   -0.51748E-06  2648   0.119E-02
   1 F= -.10855717E+04 E0= -.10855717E+04  d E =-.182522E-19
  in kB      -0.24023    -0.12528    -0.24561    -9.11934    -0.13636    -0.02203
  largest force 34.5 meV/Å
point 10
DAV:  12    -0.108557172977E+04    0.32935E-06   -0.23914E-06  2184   0.726E-03
   1 F= -.10855717E+04 E0= -.10855717E+04  d E =-.275914E-24
  in kB      -0.18999    -0.05657    -0.19317    -9.11898    -0.13724    -0.00837
  largest force 31.8 meV/Å
point 11
DAV:   5    -0.108557550648E+04    0.66502E-07   -0.10824E-06  1856   0.102E-02
   1 F= -.10855755E+04 E0= -.10855755E+04  d E =-.164508E-23
  in kB      -0.25776    -0.29277    -0.24361    -9.11815     0.00179     0.01394
  largest force 11.0 meV/Å
point 12
DAV:  17    -0.108557550685E+04   -0.11145E-06   -0.84544E-07  2070   0.528E-03
   1 F= -.10855755E+04 E0= -.10855755E+04  d E =-.653806E-11
  in kB      -0.26235    -0.29634    -0.24867    -9.11851     0.00219     0.01327
  largest force 11.3 meV/Å
```

The last point's cell, positions and forces are:

```
  volume of cell :     1477.37
      direct lattice vectors                 reciprocal lattice vectors
   -10.581052200  0.000126700 -0.259079700    -0.093990745  0.019853728 -0.021138296
    -2.242176700  0.242233200 10.197278500    -0.002389529 -0.002086441  0.097589534
     2.797272300 13.625826900  0.359809500     0.000043354  0.073426948 -0.001734702

 POSITION                                       TOTAL-FORCE (eV/Angst)
 -----------------------------------------------------------------------------------
      1.70422     10.29085      0.41455         0.000717      0.002602     -0.000130
     -9.90960      3.45248      0.05959         0.001561      0.000683     -0.001268
     -4.61366     10.87526      5.68617        -0.002798     -0.002406     -0.001057
     -5.75216      3.67068      5.55644        -0.001200     -0.002859     -0.001465
     -2.98628      7.13682      7.99363        -0.000209      0.001112      0.000808
     -7.52370      6.86234      2.82431         0.002789      0.000990      0.001328
     -9.68328     12.44842      9.09232        -0.003362     -0.000879     -0.004448
     -5.54926      3.82871      8.23923        -0.001599     -0.000316      0.000025
     -4.40811     10.86411      2.95951         0.001305     -0.000575     -0.001652
     -0.46547      5.71408      1.37409         0.003327      0.002484      0.000391
      0.00650      7.07612      5.45583         0.001512      0.001058      0.001022
     -1.19306      0.15078      5.16672         0.000738      0.003740     -0.001704
     -4.27637      7.12749      0.54203         0.001757     -0.002030      0.001217
     -5.16697      0.47940      0.40571        -0.002386     -0.002961     -0.002748
     -7.30025      3.82978      0.83860         0.001189      0.001854     -0.001690
     -3.26407     10.48145     10.29285        -0.000033      0.000983      0.000186
     -8.37552      3.66024      4.86661        -0.000305     -0.001400     -0.000051
     -1.94990     10.71622      6.32842        -0.002121     -0.002241      0.001227
     -1.31357      3.72156      7.82467         0.001459      0.000752      0.001094
     -6.05917      8.71528      6.57893        -0.001242     -0.001921     -0.002057
     -4.88442      1.33125      4.54307        -0.004373     -0.001179     -0.001181
     -8.51639     10.34518      2.84984        -0.001610      0.000005      0.002533
     -5.45950     13.01435      7.08570        -0.003731     -0.000668     -0.001419
     -4.22333      5.67628      4.49115         0.000235      0.000255      0.000571
     -1.01587      1.56667      1.28702        -0.001397      0.001184     -0.000741
    -10.24084      8.22237      9.25069         0.002285      0.001633      0.000190
     -7.29316      0.66824      2.13045         0.002733      0.005492      0.007083
     -9.47091      0.48271      3.53319         0.002021     -0.010550     -0.003445
     -3.79812      3.81306      1.40671         0.001831     -0.000622      0.001709
     -6.71205     10.53243      9.56554        -0.000761      0.001743     -0.000578
     -1.14296      3.94162      4.38988         0.001377      0.000172     -0.000377
     -9.25542     10.07672      6.37109         0.001670      0.006599      0.000364
     -2.30511     13.73083      8.24830        -0.001766     -0.003730      0.002785
     -2.13724      8.29104      2.86152         0.001500     -0.000047      0.002198
     -0.83939     12.22012      3.23355        -0.002864     -0.001124      0.001781
     -8.84454      5.40596      7.81481         0.001753      0.002168     -0.000501
 -----------------------------------------------------------------------------------
    total drift:                                0.001572     -0.001391     -0.001531
```

The levels, in eV, are:

```
on the mesh  k = 0.0000 0.5000 0.0000  highest filled 1.0108  lowest empty 3.6166
on the mesh  k = 0.5000 0.5000 0.0000  highest filled 0.9297  lowest empty 3.3168
```

The gap is 3.3168 − 1.0108 = 2.3060 eV.

The table follows the longest of each kind of bond that the unstrained crystal has, which are the contacts within 1.2 times an atom's nearest distance and under 1 Å longer than the sum of the covalent radii, or else under 1.1 times that sum, counting only a cation's distances to anions. Together, the steps are:

| strain (%) | stress (GPa) | energy (meV/atom) | volume (Å³/atom) | space group | gap on the mesh (eV) | longest Hg–I (Å) | longest Mg–I (Å) | longest Rb–I (Å) | longest Tl–I (Å) |
| --- | --- | --- | --- | --- | --- | --- | --- | --- | --- |
| 0.00 | 0.000 | 0.00 | 38.760 | P2 | 2.419 | 2.731 | 2.750 | 4.197 | 3.835 |
| 5.33 | 0.476 | 3.14 | 38.856 | P1 | 2.388 | 2.731 | 2.751 | 4.223 | 4.046 |
| 10.69 | 0.847 | 11.87 | 39.202 | P1 | 2.343 | 2.727 | 2.751 | 4.270 | 4.293 |
| 16.12 | 1.037 | 24.40 | 39.842 | P1 | 2.314 | 2.729 | 2.752 | 4.417 | 4.757 |
| 21.66 | 0.912 | 37.89 | 41.038 | P1 | 2.306 | 2.744 | 2.749 | 5.073 | 5.238 |

In the relaxed steps the other five stresses stay within 0.007 GPa of the unstrained cell's. The first step's rise in stress over its strain is 8.9 GPa, where the elastic tensor, calculated separately, gives 9.3 for a very small one. The work of a step is the mean of stress times volume at its two ends, times its logarithmic strain, summed over the components. Up to step 3 that comes to 24.0 meV per atom, against a rise in energy of 24.4.

The highest stress is 1.04 GPa, at step 3, so the peak lies at a strain between 10.7 and 21.7%. If the curve bends downwards, no step rises by more than the one before it, so the peak is at most 2 × 1.037 − 0.847 = 1.23 GPa. The strength is then 1.04 to 1.23 GPa. At step 4 the bond that has stretched most in proportion, which need not be the longest, is Tl–I, from 3.70 Å at rest to 5.24.

### All the loads

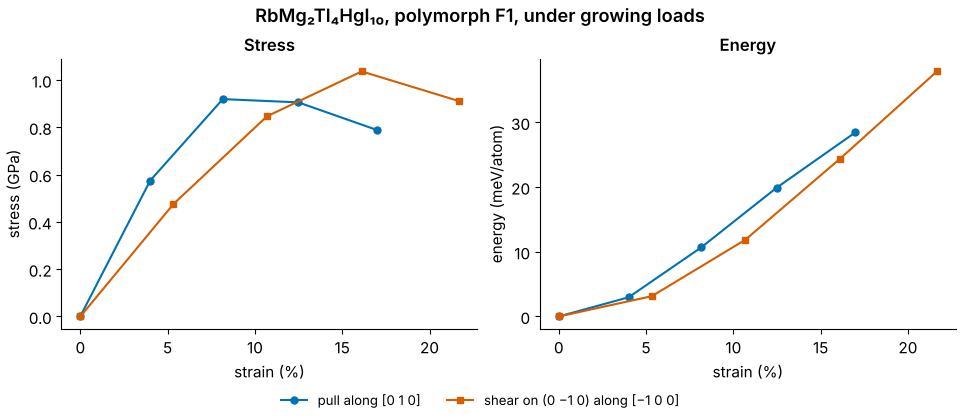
The stress (left) and the energy (right) of polymorph F1 along each load, with the other strains and the atoms relaxed at every step. A curve's peak, which lies near its highest point, is its ideal strength.

These strengths are for a perfect crystal at 0 K, with its symmetry kept, and along these loads alone. The weakest direction may be another, and vibrations and flaws would lower them all. Their ranges come from the steps' size alone, and leave out the k-mesh and the functional's error.

## Infrared spectrum and reflectivity: polymorph F1 of RbMg2Tl4HgI10

Polymorph F1 of RbMg2Tl4HgI10 has several orderings, and each that is calculated stands for those nearest to it. At 300 K, ordering F1-1 (P2) stands for 72% and ordering F1-2 (P1) stands for 27% of the polymorph. Orderings that stand for the other 1% weren't taken further.

### Ordering F1-1 (P2)

#### The lines

A vibration absorbs infrared light if it moves charge. Its dipole p is the sum over the atoms of the Born charge times the mass-weighted eigenvector over the root of the mass. The modes are from r²SCAN+rVV10 and the Born charges from r²SCAN, both in our DFT code. A line's strength, averaged over directions, is 974.88 |p|² in km/mol of cells, with p in e/√amu. For the strongest, at 284 cm⁻¹ (B), that is 974.88 × 0.59945 = 584.4 km/mol, or 292.2 for each of the cell's 2 formula units.

| cm⁻¹ | µm | Symmetry | Strength (km/mol per formula unit) | Share of all (%) | Share along x, y, z (%) | Kinetic energy and motion |
| --- | --- | --- | --- | --- | --- | --- |
| 16.4 | 610.0 | B (⊥ b) | 8.62 | 0.4 | 46 0 54 | Tl 58%, I 35% |
| 18.6 | 537.0 | B (⊥ b) | 1.89 | 0.1 | 26 0 74 | Tl 83% |
| 20.9 | 478.6 | B (⊥ b) | 2.15 | 0.1 | 0 0 100 | Tl 79% |
| 21.8 | 459.2 | B (⊥ b) | 8.89 | 0.4 | 75 0 25 | Tl 42%, I 33%, Rb 17% |
| 21.8 | 458.7 | A (∥ b) | 0.0324 | 0.0 | 0 100 0 | I 59%, Tl 38% |
| 23.6 | 422.9 | B (⊥ b) | 7.57 | 0.4 | 23 0 77 | Tl 44%, Hg 34%, I 17% |
| 25.6 | 389.9 | B (⊥ b) | 1.96 | 0.1 | 3 0 97 | Tl 74%, I 18% |
| 26.3 | 380.0 | A (∥ b) | 0.848 | 0.0 | 0 100 0 | Tl 58%, Hg 27% |
| 26.4 | 378.7 | B (⊥ b) | 0.318 | 0.0 | 91 0 9 | Tl 67%, I 22% |
| 27.1 | 368.8 | B (⊥ b) | 9.97 | 0.5 | 97 0 3 | Tl 58%, I 28% |
| 27.1 | 368.5 | A (∥ b) | 7.25 | 0.4 | 0 100 0 | Tl 60%, I 23% |
| 27.5 | 364.0 | A (∥ b) | 0.461 | 0.0 | 0 100 0 | Tl 73%, I 18% |
| 28.6 | 350.2 | A (∥ b) | 2.27 | 0.1 | 0 100 0 | Tl 64%, I 20% |
| 28.8 | 346.6 | B (⊥ b) | 1.10 | 0.1 | 30 0 70 | Tl 67%, I 26% |
| 29.3 | 341.3 | B (⊥ b) | 6.27 | 0.3 | 30 0 70 | Tl 41%, I 28%, Rb 17% |
| 30.5 | 327.5 | B (⊥ b) | 11.3 | 0.6 | 6 0 94 | Tl 43%, I 43% |
| 30.9 | 323.7 | B (⊥ b) | 4.69 | 0.2 | 96 0 4 | Tl 49%, I 34% |
| 31.2 | 320.2 | A (∥ b) | 0.136 | 0.0 | 0 100 0 | I 50%, Tl 42% |
| 32.1 | 311.6 | B (⊥ b) | 6.25 | 0.3 | 12 0 88 | Tl 69%, I 25% |
| 32.9 | 303.7 | A (∥ b) | 21.5 | 1.1 | 0 100 0 | Tl 71%, I 19% |
| 33.0 | 303.0 | B (⊥ b) | 18.2 | 0.9 | 55 0 45 | Tl 47%, I 36% |
| 34.4 | 290.6 | A (∥ b) | 71.3 | 3.6 | 0 100 0 | Tl 43%, I 39%, Hg 16% |
| 34.6 | 289.1 | B (⊥ b) | 10.9 | 0.5 | 19 0 81 | I 56%, Tl 33% |
| 35.3 | 283.1 | A (∥ b) | 0.0551 | 0.0 | 0 100 0 | I 54%, Tl 46% |
| 35.5 | 281.5 | B (⊥ b) | 14.0 | 0.7 | 1 0 99 | I 49%, Tl 32% |
| 36.6 | 273.4 | A (∥ b) | 12.3 | 0.6 | 0 100 0 | Hg 55%, I 25%, Tl 18% |
| 36.8 | 272.1 | B (⊥ b) | 31.4 | 1.6 | 70 0 30 | I 57%, Tl 38% |
| 37.3 | 268.2 | B (⊥ b) | 2.65 | 0.1 | 68 0 32 | Tl 37%, I 34%, Hg 22% |
| 38.0 | 263.0 | B (⊥ b) | 9.23 | 0.5 | 21 0 79 | I 59%, Hg 21%, Tl 15% |
| 39.1 | 255.8 | A (∥ b) | 3.77 | 0.2 | 0 100 0 | I 59%, Tl 19% |
| 39.7 | 251.8 | A (∥ b) | 1.71 | 0.1 | 0 100 0 | I 57%, Tl 35% |
| 40.2 | 249.0 | B (⊥ b) | 36.9 | 1.8 | 45 0 55 | I 58%, Tl 33% |
| 40.6 | 246.5 | A (∥ b) | 0.0085 | 0.0 | 0 100 0 | Tl 51%, I 42% |
| 40.8 | 244.9 | B (⊥ b) | 11.9 | 0.6 | 94 0 6 | I 73%, Tl 16% |
| 42.1 | 237.3 | B (⊥ b) | 1.01 | 0.1 | 91 0 9 | I 44%, Hg 25%, Tl 23% |
| 43.1 | 232.2 | A (∥ b) | 2.35 | 0.1 | 0 100 0 | I 66%, Tl 26% |
| 43.5 | 229.8 | B (⊥ b) | 17.8 | 0.9 | 86 0 14 | I 58%, Tl 29% |
| 43.9 | 227.8 | A (∥ b) | 5.65 | 0.3 | 0 100 0 | I 53%, Tl 38% |
| 45.0 | 222.2 | B (⊥ b) | 2.99 | 0.1 | 55 0 45 | I 65%, Tl 21% |
| 45.2 | 221.2 | A (∥ b) | 0.996 | 0.0 | 0 100 0 | I 58%, Tl 39% |
| 45.4 | 220.3 | A (∥ b) | 0.255 | 0.0 | 0 100 0 | I 77%, Tl 18% |
| 46.4 | 215.7 | B (⊥ b) | 25.0 | 1.2 | 58 0 42 | I 53%, Tl 35% |
| 46.4 | 215.4 | A (∥ b) | 17.5 | 0.9 | 0 100 0 | I 66%, Tl 28% |
| 47.1 | 212.2 | B (⊥ b) | 3.66 | 0.2 | 81 0 19 | I 73%, Tl 15% |
| 47.3 | 211.3 | A (∥ b) | 0.288 | 0.0 | 0 100 0 | I 84% |
| 49.5 | 202.1 | B (⊥ b) | 2.81 | 0.1 | 52 0 48 | I 70%, Tl 21% |
| 49.7 | 201.4 | A (∥ b) | 10.00 | 0.5 | 0 100 0 | I 72%, Tl 23% |
| 49.9 | 200.4 | B (⊥ b) | 0.650 | 0.0 | 13 0 87 | I 62%, Tl 28% |
| 50.2 | 199.2 | B (⊥ b) | 6.76 | 0.3 | 3 0 97 | I 84% |
| 51.7 | 193.5 | A (∥ b) | 0.0131 | 0.0 | 0 100 0 | I 73%, Tl 21% |
| 51.8 | 193.2 | B (⊥ b) | 50.7 | 2.5 | 42 0 58 | I 74%, Tl 16% |
| 52.8 | 189.2 | A (∥ b) | 5.92 | 0.3 | 0 100 0 | I 78%, Tl 16% |
| 53.1 | 188.3 | B (⊥ b) | 30.8 | 1.5 | 56 0 44 | I 62%, Rb 19%, Tl 17% |
| 53.5 | 186.8 | A (∥ b) | 1.23 | 0.1 | 0 100 0 | I 83% |
| 54.1 | 184.7 | B (⊥ b) | 0.423 | 0.0 | 99 0 1 | I 86% |
| 54.7 | 182.7 | A (∥ b) | 3.23 | 0.2 | 0 100 0 | I 95% |
| 55.8 | 179.3 | A (∥ b) | 2.31 | 0.1 | 0 100 0 | I 83% |
| 56.8 | 176.2 | B (⊥ b) | 22.3 | 1.1 | 90 0 10 | I 71%, Rb 23% |
| 58.2 | 171.8 | B (⊥ b) | 12.0 | 0.6 | 20 0 80 | I 71%, Rb 18% |
| 60.3 | 165.8 | A (∥ b) | 0.381 | 0.0 | 0 100 0 | I 86% |
| 61.1 | 163.7 | A (∥ b) | 43.5 | 2.2 | 0 100 0 | Rb 50%, I 41% |
| 61.5 | 162.5 | B (⊥ b) | 37.2 | 1.9 | 38 0 62 | I 78%, Rb 17% |
| 62.3 | 160.6 | A (∥ b) | 2.34 | 0.1 | 0 100 0 | I 96% |
| 62.4 | 160.2 | B (⊥ b) | 1.99 | 0.1 | 84 0 16 | I 83% |
| 63.3 | 158.0 | A (∥ b) | 1.89 | 0.1 | 0 100 0 | I 65%, Tl 24% |
| 63.7 | 157.1 | B (⊥ b) | 1.73 | 0.1 | 38 0 62 | I 73%, Rb 17% |
| 65.5 | 152.7 | B (⊥ b) | 0.338 | 0.0 | 72 0 28 | I 86% |
| 66.3 | 150.7 | A (∥ b) | 9.27 | 0.5 | 0 100 0 | I 67%, Rb 24% |
| 66.6 | 150.2 | B (⊥ b) | 2.97 | 0.1 | 13 0 87 | I 52%, Rb 42% |
| 67.8 | 147.6 | A (∥ b) | 0.0057 | 0.0 | 0 100 0 | I 88% |
| 68.4 | 146.3 | B (⊥ b) | 0.258 | 0.0 | 94 0 6 | I 85% |
| 69.0 | 145.0 | B (⊥ b) | 1.61 | 0.1 | 8 0 92 | I 74%, Rb 19% |
| 69.6 | 143.6 | B (⊥ b) | 3.72 | 0.2 | 9 0 91 | I 75% |
| 70.2 | 142.4 | A (∥ b) | 0.0860 | 0.0 | 0 100 0 | I 90% |
| 70.3 | 142.3 | B (⊥ b) | 12.6 | 0.6 | 67 0 33 | I 69%, Rb 28% |
| 70.6 | 141.6 | A (∥ b) | 0.121 | 0.0 | 0 100 0 | I 89% |
| 72.1 | 138.7 | A (∥ b) | 1.51 | 0.1 | 0 100 0 | I 86% |
| 72.8 | 137.3 | B (⊥ b) | 0.309 | 0.0 | 3 0 97 | I 81% |
| 73.4 | 136.2 | A (∥ b) | 2.38 | 0.1 | 0 100 0 | I 88% |
| 74.3 | 134.5 | A (∥ b) | 0.0115 | 0.0 | 0 100 0 | I 95% |
| 75.0 | 133.3 | B (⊥ b) | 0.205 | 0.0 | 13 0 87 | I 86% |
| 75.6 | 132.2 | A (∥ b) | 1.61 | 0.1 | 0 100 0 | I 94% |
| 77.3 | 129.4 | A (∥ b) | 0.188 | 0.0 | 0 100 0 | I 88% |
| 78.8 | 126.9 | A (∥ b) | 3.22 | 0.2 | 0 100 0 | I 62%, Rb 37% |
| 81.1 | 123.3 | B (⊥ b) | 0.0903 | 0.0 | 26 0 74 | I 92% |
| 84.4 | 118.5 | A (∥ b) | 26.1 | 1.3 | 0 100 0 | I 82% |
| 100.4 | 99.6 | A (∥ b) | 0.0003 | 0.0 | 0 100 0 | I 84%, Hg 16% |
| 115.8 | 86.3 | A (∥ b) | 0.131 | 0.0 | 0 100 0 | I 100% |
| 115.9 | 86.3 | B (⊥ b) | 1.45 | 0.1 | 55 0 45 | I 100% |
| 119.0 | 84.1 | B (⊥ b) | 0.0348 | 0.0 | 8 0 92 | I 99% |
| 119.5 | 83.7 | A (∥ b) | 0 | 0.0 | 0 100 0 | I 99% |
| 139.4 | 71.7 | B (⊥ b) | 57.2 | 2.8 | 68 0 32 | I 67%, Hg 32% |
| 192.5 | 51.9 | A (∥ b) | 0.0349 | 0.0 | 0 100 0 | Hg 83%, I 16%; stretches Hg–Hg |
| 228.9 | 43.7 | B (⊥ b) | 24.2 | 1.2 | 40 0 60 | Mg 87%; stretches Mg–I |
| 230.6 | 43.4 | A (∥ b) | 225 | 11.2 | 0 100 0 | Mg 87%; stretches Mg–I |
| 231.3 | 43.2 | B (⊥ b) | 175 | 8.7 | 45 0 55 | Mg 87%; stretches Mg–I |
| 236.7 | 42.2 | A (∥ b) | 0.0133 | 0.0 | 0 100 0 | Mg 88%; stretches Mg–I |
| 247.6 | 40.4 | B (⊥ b) | 59.2 | 2.9 | 92 0 8 | Mg 88%; stretches Mg–I |
| 249.8 | 40.0 | A (∥ b) | 56.2 | 2.8 | 0 100 0 | Mg 88%; stretches Mg–I |
| 253.1 | 39.5 | B (⊥ b) | 179 | 8.9 | 15 0 85 | Mg 88%; stretches Mg–I |
| 257.8 | 38.8 | A (∥ b) | 5.75 | 0.3 | 0 100 0 | Mg 89%; stretches Mg–I |
| 278.1 | 36.0 | A (∥ b) | 5.35 | 0.3 | 0 100 0 | Mg 90%; stretches Mg–I |
| 278.5 | 35.9 | B (⊥ b) | 199 | 9.9 | 80 0 20 | Mg 90%; stretches Mg–I |
| 284.0 | 35.2 | A (∥ b) | 18.0 | 0.9 | 0 100 0 | Mg 90%; stretches Mg–I |
| 284.2 | 35.2 | B (⊥ b) | 292 | 14.5 | 56 0 44 | Mg 90%; stretches Mg–I |

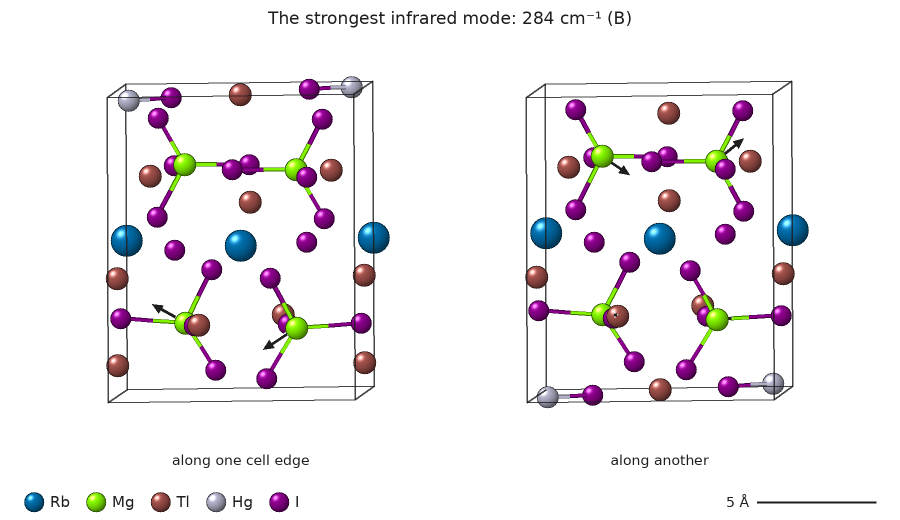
The strongest infrared mode of ordering F1-1 (P2), at 284 cm⁻¹ (B). Its kinetic energy and motion: Mg 90%; stretches Mg–I. The arrows give the atoms' displacements, much enlarged and seen along two edges of the cell. Those under 15% of the largest are left out.

#### The spectrum

A line's oscillator tensor is S(αβ) = 4π(e²/4πε₀) p(α) p(β)/V, with e²/4πε₀ = 14.400 eV Å and V = 1386.55 Å³, times 521.47² to put it in cm⁻². With ε∞, from the permittivity's run, in the last row:

| cm⁻¹ | S xx | yy | zz | yz | xz | xy |
| --- | --- | --- | --- | --- | --- | --- |
| 16.4 | 290 | 0 | 337 | 0 | 313 | 0 |
| 18.6 | 35 | 0 | 102 | 0 | 60 | 0 |
| 20.9 | 0 | 0 | 157 | 0 | 2 | 0 |
| 21.8 | 488 | 0 | 160 | 0 | 279 | 0 |
| 21.8 | 0 | 2 | 0 | 0 | 0 | 0 |
| 23.6 | 126 | 0 | 426 | 0 | 231 | 0 |
| 25.6 | 5 | 0 | 138 | 0 | 25 | 0 |
| 26.3 | 0 | 62 | 0 | 0 | 0 | 0 |
| 26.4 | 21 | 0 | 2 | 0 | 6 | 0 |
| 27.1 | 707 | 0 | 19 | 0 | 116 | 0 |
| 27.1 | 0 | 528 | 0 | 0 | 0 | 0 |
| 27.5 | 0 | 34 | 0 | 0 | 0 | 0 |
| 28.6 | 0 | 166 | 0 | 0 | 0 | 0 |
| 28.8 | 24 | 0 | 56 | 0 | -37 | 0 |
| 29.3 | 136 | 0 | 321 | 0 | -209 | 0 |
| 30.5 | 48 | 0 | 777 | 0 | 193 | 0 |
| 30.9 | 329 | 0 | 13 | 0 | -65 | 0 |
| 31.2 | 0 | 10 | 0 | 0 | 0 | 0 |
| 32.1 | 54 | 0 | 401 | 0 | 147 | 0 |
| 32.9 | 0 | 1569 | 0 | 0 | 0 | 0 |
| 33.0 | 732 | 0 | 593 | 0 | 659 | 0 |
| 34.4 | 0 | 5193 | 0 | 0 | 0 | 0 |
| 34.6 | 148 | 0 | 648 | 0 | 310 | 0 |
| 35.3 | 0 | 4 | 0 | 0 | 0 | 0 |
| 35.5 | 13 | 0 | 1007 | 0 | -113 | 0 |
| 36.6 | 0 | 893 | 0 | 0 | 0 | 0 |
| 36.8 | 1605 | 0 | 683 | 0 | 1047 | 0 |
| 37.3 | 131 | 0 | 61 | 0 | -90 | 0 |
| 38.0 | 140 | 0 | 533 | 0 | 273 | 0 |
| 39.1 | 0 | 274 | 0 | 0 | 0 | 0 |
| 39.7 | 0 | 125 | 0 | 0 | 0 | 0 |
| 40.2 | 1196 | 0 | 1488 | 0 | 1334 | 0 |
| 40.6 | 0 | 1 | 0 | 0 | 0 | 0 |
| 40.8 | 815 | 0 | 50 | 0 | 203 | 0 |
| 42.1 | 67 | 0 | 7 | 0 | -21 | 0 |
| 43.1 | 0 | 171 | 0 | 0 | 0 | 0 |
| 43.5 | 1122 | 0 | 177 | 0 | -445 | 0 |
| 43.9 | 0 | 411 | 0 | 0 | 0 | 0 |
| 45.0 | 120 | 0 | 97 | 0 | 108 | 0 |
| 45.2 | 0 | 73 | 0 | 0 | 0 | 0 |
| 45.4 | 0 | 19 | 0 | 0 | 0 | 0 |
| 46.4 | 1054 | 0 | 765 | 0 | -898 | 0 |
| 46.4 | 0 | 1271 | 0 | 0 | 0 | 0 |
| 47.1 | 215 | 0 | 51 | 0 | -105 | 0 |
| 47.3 | 0 | 21 | 0 | 0 | 0 | 0 |
| 49.5 | 106 | 0 | 99 | 0 | -102 | 0 |
| 49.7 | 0 | 728 | 0 | 0 | 0 | 0 |
| 49.9 | 6 | 0 | 41 | 0 | -16 | 0 |
| 50.2 | 14 | 0 | 478 | 0 | -82 | 0 |
| 51.7 | 0 | 1 | 0 | 0 | 0 | 0 |
| 51.8 | 1544 | 0 | 2144 | 0 | -1819 | 0 |
| 52.8 | 0 | 431 | 0 | 0 | 0 | 0 |
| 53.1 | 1257 | 0 | 985 | 0 | -1113 | 0 |
| 53.5 | 0 | 90 | 0 | 0 | 0 | 0 |
| 54.1 | 30 | 0 | 0 | 0 | -4 | 0 |
| 54.7 | 0 | 235 | 0 | 0 | 0 | 0 |
| 55.8 | 0 | 168 | 0 | 0 | 0 | 0 |
| 56.8 | 1455 | 0 | 170 | 0 | -497 | 0 |
| 58.2 | 172 | 0 | 702 | 0 | 347 | 0 |
| 60.3 | 0 | 28 | 0 | 0 | 0 | 0 |
| 61.1 | 0 | 3170 | 0 | 0 | 0 | 0 |
| 61.5 | 1030 | 0 | 1680 | 0 | 1315 | 0 |
| 62.3 | 0 | 171 | 0 | 0 | 0 | 0 |
| 62.4 | 121 | 0 | 23 | 0 | -53 | 0 |
| 63.3 | 0 | 138 | 0 | 0 | 0 | 0 |
| 63.7 | 47 | 0 | 78 | 0 | 61 | 0 |
| 65.5 | 18 | 0 | 7 | 0 | 11 | 0 |
| 66.3 | 0 | 675 | 0 | 0 | 0 | 0 |
| 66.6 | 29 | 0 | 188 | 0 | -73 | 0 |
| 67.8 | 0 | 0 | 0 | 0 | 0 | 0 |
| 68.4 | 18 | 0 | 1 | 0 | 4 | 0 |
| 69.0 | 9 | 0 | 108 | 0 | 31 | 0 |
| 69.6 | 24 | 0 | 247 | 0 | 77 | 0 |
| 70.2 | 0 | 6 | 0 | 0 | 0 | 0 |
| 70.3 | 617 | 0 | 302 | 0 | 432 | 0 |
| 70.6 | 0 | 9 | 0 | 0 | 0 | 0 |
| 72.1 | 0 | 110 | 0 | 0 | 0 | 0 |
| 72.8 | 1 | 0 | 22 | 0 | -4 | 0 |
| 73.4 | 0 | 173 | 0 | 0 | 0 | 0 |
| 74.3 | 0 | 1 | 0 | 0 | 0 | 0 |
| 75.0 | 2 | 0 | 13 | 0 | -5 | 0 |
| 75.6 | 0 | 117 | 0 | 0 | 0 | 0 |
| 77.3 | 0 | 14 | 0 | 0 | 0 | 0 |
| 78.8 | 0 | 234 | 0 | 0 | 0 | 0 |
| 81.1 | 2 | 0 | 5 | 0 | 3 | 0 |
| 84.4 | 0 | 1903 | 0 | 0 | 0 | 0 |
| 100.4 | 0 | 0 | 0 | 0 | 0 | 0 |
| 115.8 | 0 | 10 | 0 | 0 | 0 | 0 |
| 115.9 | 58 | 0 | 47 | 0 | -52 | 0 |
| 119.0 | 0 | 0 | 2 | 0 | -1 | 0 |
| 119.5 | 0 | 0 | 0 | 0 | 0 | 0 |
| 139.4 | 2836 | 0 | 1327 | 0 | -1940 | 0 |
| 192.5 | 0 | 3 | 0 | 0 | 0 | 0 |
| 228.9 | 709 | 0 | 1050 | 0 | -863 | 0 |
| 230.6 | 0 | 16350 | 0 | 0 | 0 | 0 |
| 231.3 | 5773 | 0 | 6995 | 0 | 6355 | 0 |
| 236.7 | 0 | 1 | 0 | 0 | 0 | 0 |
| 247.6 | 3951 | 0 | 361 | 0 | -1194 | 0 |
| 249.8 | 0 | 4091 | 0 | 0 | 0 | 0 |
| 253.1 | 1912 | 0 | 11130 | 0 | 4613 | 0 |
| 257.8 | 0 | 418 | 0 | 0 | 0 | 0 |
| 278.1 | 0 | 389 | 0 | 0 | 0 | 0 |
| 278.5 | 11671 | 0 | 2840 | 0 | -5757 | 0 |
| 284.0 | 0 | 1314 | 0 | 0 | 0 | 0 |
| 284.2 | 11925 | 0 | 9349 | 0 | -10558 | 0 |
| ε∞ | 4.917 | 4.760 | 4.810 | 0.000 | -0.097 | 0.000 |

Each line is a damped oscillator, which adds S/(ω₀² − ω² − iγω) to ε∞. A harmonic calculation gives no γ, so for drawing and tabulating the curves it is set to 3 cm⁻¹ plus 2% of ω₀, which is a setting and not a result. The peaks' heights rest on that, and their areas don't. With the complex index N = √ε, the reflectivity at normal incidence is |(N − 1)/(N + 1)|² and the absorption coefficient is 4πω Im N, with ω in cm⁻¹. Where a line is strong enough for its longitudinal frequency to lie well above it compared with the damping, the real part of the permittivity along its polarisation is negative over much of the range between the two, so light of that polarisation is strongly reflected there (a reststrahlen band), with a peak reflectivity that depends on the assumed damping. The permittivity has off-diagonal entries, which mix the polarisations, so these curves from its diagonal are approximate.

| cm⁻¹ | ε xx (real, imaginary) | ε yy (real, imaginary) | ε zz (real, imaginary) | Reflectivity along x, y, z (%) | Mean absorption (cm⁻¹) |
| --- | --- | --- | --- | --- | --- |
| 4 | 16.60, 0.19 | 16.16, 0.12 | 17.11, 0.22 | 36.7 36.2 37.3 | 1.10 |
| 8 | 17.30, 0.48 | 16.58, 0.27 | 17.91, 0.55 | 37.5 36.7 38.2 | 5.24 |
| 12 | 18.94, 1.26 | 17.36, 0.48 | 19.80, 1.47 | 39.3 37.6 40.1 | 18.5 |
| 16 | 19.89, 6.52 | 18.69, 0.82 | 20.91, 7.74 | 41.6 39.0 43.0 | 111 |
| 20 | 19.73, 5.91 | 21.03, 1.54 | 19.07, 6.91 | 41.3 41.3 41.2 | 134 |
| 24 | 16.76, 7.36 | 25.58, 4.00 | 16.46, 9.51 | 39.5 45.2 40.8 | 242 |
| 28 | 15.52, 10.81 | 26.33, 11.86 | 21.10, 9.59 | 41.2 48.0 44.0 | 405 |
| 32 | 16.85, 12.53 | 37.17, 28.77 | 16.58, 18.46 | 43.3 57.4 47.9 | 762 |
| 36 | 16.09, 17.84 | -11.96, 33.97 | 7.08, 22.04 | 47.3 68.4 51.3 | 1466 |
| 40 | 8.37, 19.78 | -5.32, 10.50 | 0.98, 17.01 | 48.8 56.1 50.1 | 1393 |
| 44 | 2.41, 14.98 | 2.13, 9.88 | 3.01, 8.29 | 46.3 38.4 33.7 | 1148 |
| 48 | 1.41, 10.32 | -0.67, 9.33 | 5.52, 9.16 | 40.2 42.6 34.5 | 1200 |
| 52 | 2.62, 15.35 | 0.90, 6.57 | 1.00, 17.33 | 46.6 32.6 50.4 | 1546 |
| 56 | -1.49, 10.74 | 2.59, 5.49 | -1.72, 7.31 | 46.5 25.9 42.9 | 1396 |
| 60 | -2.36, 6.62 | 5.86, 11.81 | -0.09, 7.91 | 44.9 39.4 38.5 | 1528 |
| 64 | -3.18, 3.74 | -3.82, 6.90 | -3.51, 4.74 | 52.1 51.4 51.9 | 1769 |
| 68 | -0.34, 2.39 | -2.34, 3.40 | -1.01, 3.10 | 25.2 46.1 33.5 | 1262 |
| 72 | -0.80, 1.97 | 0.21, 2.17 | -1.26, 1.95 | 31.5 18.6 39.0 | 1069 |
| 76 | 0.57, 0.72 | 1.28, 1.89 | 0.17, 0.78 | 5.3 10.3 12.8 | 537 |
| 80 | 1.55, 0.43 | 2.42, 2.16 | 1.19, 0.46 | 1.9 11.6 1.2 | 341 |
| 84 | 2.22, 0.30 | 1.89, 5.18 | 1.88, 0.31 | 4.1 25.7 2.7 | 549 |
| 88 | 2.73, 0.23 | -0.30, 1.68 | 2.40, 0.24 | 6.1 23.5 4.7 | 423 |
| 92 | 3.13, 0.19 | 1.01, 0.62 | 2.80, 0.19 | 7.8 2.1 6.4 | 157 |
| 96 | 3.46, 0.16 | 1.78, 0.35 | 3.13, 0.16 | 9.1 2.4 7.7 | 88.2 |
| 100 | 3.74, 0.14 | 2.30, 0.24 | 3.40, 0.13 | 10.1 4.3 8.8 | 64.1 |
| 104 | 3.98, 0.13 | 2.68, 0.18 | 3.64, 0.12 | 11.1 5.9 9.7 | 52.4 |
| 108 | 4.21, 0.13 | 2.98, 0.15 | 3.85, 0.11 | 11.9 7.1 10.6 | 46.6 |
| 112 | 4.43, 0.15 | 3.23, 0.13 | 4.04, 0.12 | 12.7 8.1 11.3 | 47.5 |
| 116 | 4.58, 0.22 | 3.42, 0.12 | 4.18, 0.18 | 13.2 8.9 11.8 | 61.1 |
| 120 | 4.75, 0.17 | 3.59, 0.09 | 4.31, 0.13 | 13.8 9.6 12.2 | 47.3 |
| 124 | 5.01, 0.19 | 3.75, 0.08 | 4.49, 0.12 | 14.6 10.2 12.9 | 48.1 |
| 128 | 5.32, 0.27 | 3.89, 0.07 | 4.70, 0.16 | 15.6 10.7 13.6 | 61.4 |
| 132 | 5.77, 0.52 | 4.01, 0.07 | 4.96, 0.27 | 17.1 11.1 14.5 | 103 |
| 136 | 6.40, 1.54 | 4.12, 0.06 | 5.31, 0.75 | 19.6 11.6 15.9 | 274 |
| 140 | 4.01, 3.41 | 4.22, 0.06 | 4.23, 1.62 | 18.5 11.9 13.8 | 699 |
| 144 | 3.24, 1.03 | 4.32, 0.06 | 3.91, 0.51 | 9.4 12.3 11.0 | 257 |
| 148 | 3.83, 0.40 | 4.41, 0.06 | 4.23, 0.21 | 10.6 12.6 12.0 | 104 |
| 152 | 4.19, 0.22 | 4.49, 0.05 | 4.44, 0.13 | 11.9 12.9 12.7 | 61.8 |
| 156 | 4.43, 0.15 | 4.58, 0.05 | 4.59, 0.09 | 12.7 13.2 13.2 | 45.9 |
| 160 | 4.61, 0.11 | 4.66, 0.06 | 4.71, 0.08 | 13.3 13.5 13.6 | 38.6 |
| 164 | 4.75, 0.09 | 4.74, 0.06 | 4.81, 0.07 | 13.8 13.7 14.0 | 35.2 |
| 168 | 4.87, 0.08 | 4.82, 0.06 | 4.90, 0.07 | 14.2 14.0 14.3 | 33.8 |
| 172 | 4.98, 0.08 | 4.90, 0.06 | 4.99, 0.07 | 14.5 14.3 14.6 | 33.9 |
| 176 | 5.08, 0.08 | 4.99, 0.07 | 5.08, 0.07 | 14.8 14.5 14.8 | 35.0 |
| 180 | 5.17, 0.08 | 5.08, 0.08 | 5.16, 0.07 | 15.1 14.8 15.1 | 37.2 |
| 184 | 5.27, 0.08 | 5.18, 0.09 | 5.25, 0.08 | 15.5 15.2 15.4 | 40.5 |
| 188 | 5.36, 0.08 | 5.28, 0.10 | 5.35, 0.08 | 15.8 15.5 15.7 | 45.2 |
| 192 | 5.47, 0.09 | 5.40, 0.12 | 5.45, 0.09 | 16.1 15.9 16.0 | 51.7 |
| 196 | 5.57, 0.10 | 5.54, 0.14 | 5.56, 0.11 | 16.4 16.3 16.4 | 60.2 |
| 200 | 5.70, 0.12 | 5.71, 0.17 | 5.69, 0.13 | 16.8 16.8 16.7 | 72.2 |
| 204 | 5.83, 0.14 | 5.91, 0.22 | 5.84, 0.15 | 17.2 17.4 17.2 | 89.6 |
| 208 | 6.00, 0.17 | 6.17, 0.29 | 6.02, 0.19 | 17.7 18.2 17.7 | 116 |
| 212 | 6.20, 0.23 | 6.52, 0.41 | 6.24, 0.26 | 18.2 19.2 18.4 | 158 |
| 216 | 6.46, 0.32 | 7.01, 0.64 | 6.55, 0.38 | 19.0 20.5 19.2 | 232 |
| 220 | 6.83, 0.51 | 7.75, 1.12 | 6.98, 0.61 | 20.0 22.5 20.4 | 382 |
| 224 | 7.36, 1.00 | 8.88, 2.40 | 7.61, 1.22 | 21.5 25.8 22.3 | 753 |
| 228 | 7.67, 2.44 | 9.24, 6.47 | 7.94, 3.03 | 23.5 31.4 24.7 | 1885 |
| 232 | 5.37, 3.64 | 1.96, 8.29 | 5.03, 4.44 | 21.2 35.0 22.8 | 3376 |
| 236 | 4.65, 1.74 | 0.76, 3.25 | 4.13, 2.06 | 15.3 20.5 14.6 | 2000 |
| 240 | 5.46, 1.20 | 2.10, 1.62 | 5.07, 1.27 | 16.7 8.5 15.7 | 1065 |
| 244 | 6.16, 1.70 | 3.16, 1.38 | 6.04, 1.42 | 19.2 10.1 18.6 | 1029 |
| 248 | 5.40, 2.69 | 3.51, 2.17 | 6.89, 2.57 | 19.1 13.5 22.0 | 1662 |
| 252 | 4.73, 2.10 | 2.26, 1.94 | 5.83, 5.40 | 16.2 10.3 26.0 | 2216 |
| 256 | 4.59, 1.36 | 2.44, 1.00 | 2.10, 3.88 | 14.4 6.6 20.0 | 1824 |
| 260 | 5.19, 0.89 | 2.72, 0.61 | 2.55, 1.67 | 15.6 6.6 9.5 | 956 |
| 264 | 5.89, 0.89 | 3.05, 0.37 | 3.42, 1.00 | 17.7 7.6 10.0 | 613 |
| 268 | 6.70, 1.21 | 3.33, 0.28 | 4.16, 0.86 | 20.1 8.6 12.3 | 583 |
| 272 | 7.70, 2.18 | 3.57, 0.28 | 4.86, 1.08 | 23.3 9.6 14.8 | 803 |
| 276 | 8.13, 4.86 | 3.75, 0.38 | 5.42, 1.94 | 27.7 10.3 17.7 | 1535 |
| 280 | 4.95, 6.89 | 3.79, 0.53 | 5.02, 3.16 | 29.3 10.6 19.4 | 2510 |
| 284 | 2.03, 6.70 | 3.60, 0.67 | 3.23, 4.34 | 30.6 10.0 21.3 | 3327 |
| 288 | 0.03, 3.59 | 3.43, 0.38 | 1.43, 2.43 | 26.1 9.1 13.4 | 2741 |
| 292 | 0.84, 1.63 | 3.56, 0.19 | 1.89, 1.08 | 10.1 9.5 5.4 | 1386 |
| 296 | 1.65, 0.89 | 3.68, 0.12 | 2.42, 0.58 | 4.0 9.9 5.4 | 685 |
| 300 | 2.21, 0.56 | 3.77, 0.09 | 2.79, 0.37 | 4.5 10.3 6.5 | 400 |
| 304 | 2.60, 0.38 | 3.85, 0.07 | 3.05, 0.26 | 5.8 10.5 7.5 | 266 |
| 308 | 2.89, 0.28 | 3.91, 0.06 | 3.25, 0.19 | 6.9 10.8 8.3 | 192 |
| 312 | 3.12, 0.22 | 3.96, 0.05 | 3.40, 0.15 | 7.7 11.0 8.8 | 147 |
| 316 | 3.29, 0.17 | 4.01, 0.04 | 3.53, 0.12 | 8.4 11.1 9.3 | 118 |
| 320 | 3.44, 0.14 | 4.05, 0.04 | 3.63, 0.10 | 9.0 11.3 9.7 | 96.6 |
| 324 | 3.56, 0.12 | 4.08, 0.03 | 3.72, 0.08 | 9.4 11.4 10.0 | 81.3 |
| 328 | 3.66, 0.10 | 4.12, 0.03 | 3.79, 0.07 | 9.8 11.5 10.3 | 69.7 |
| 332 | 3.75, 0.08 | 4.14, 0.03 | 3.85, 0.06 | 10.2 11.6 10.6 | 60.7 |
| 336 | 3.82, 0.07 | 4.17, 0.02 | 3.91, 0.05 | 10.4 11.7 10.8 | 53.5 |
| 340 | 3.89, 0.06 | 4.20, 0.02 | 3.96, 0.05 | 10.7 11.8 11.0 | 47.6 |
| 344 | 3.95, 0.06 | 4.22, 0.02 | 4.00, 0.04 | 10.9 11.9 11.1 | 42.8 |

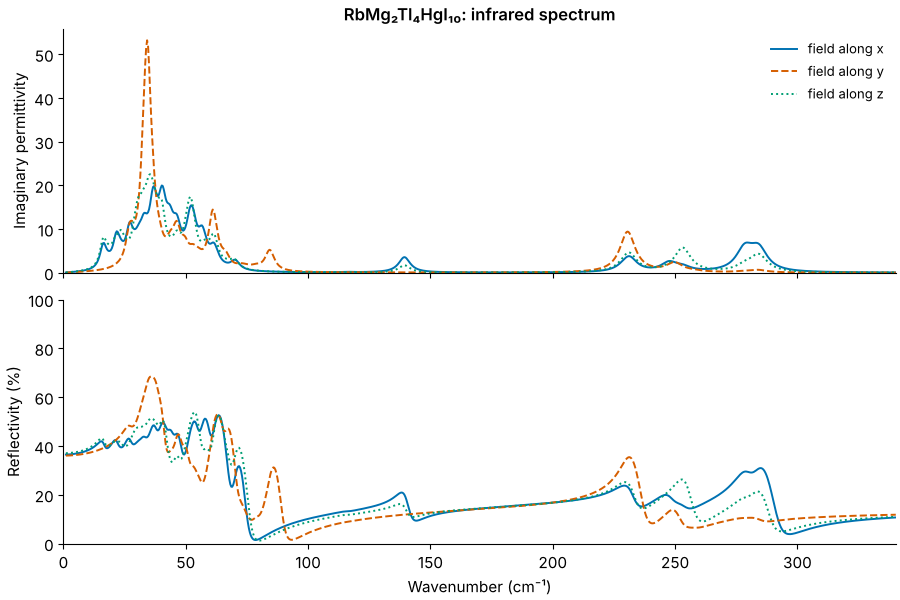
The imaginary permittivity (top) and the reflectivity at normal incidence (bottom) of ordering F1-1 (P2), for light polarised along each Cartesian axis. Each line has an assumed width of 3 cm⁻¹ plus 2% of its frequency.

Without damping, the widest bands of negative permittivity are 284–292 cm⁻¹ along x; 231–237 cm⁻¹ along y; 284–289 cm⁻¹ along z.

#### Error bars

The whole strength is 2008 ± 264 km/mol per formula unit. Worked out again, it changes by 263.1 with the Born charges raised by the program's estimate of their error.

The error bars are numerical, and rounded up. They leave out the functional's own error, which is usually the larger, and all effects of temperature.

### Ordering F1-2 (P1)

#### The lines

A vibration absorbs infrared light if it moves charge. Its dipole p is the sum over the atoms of the Born charge times the mass-weighted eigenvector over the root of the mass. The modes are from r²SCAN+rVV10 and the Born charges from r²SCAN, both in our DFT code. A line's strength, averaged over directions, is 974.88 |p|² in km/mol of cells, with p in e/√amu. For the strongest, at 284 cm⁻¹ (A), that is 974.88 × 0.59655 = 581.6 km/mol, or 290.8 for each of the cell's 2 formula units.

| cm⁻¹ | µm | Symmetry | Strength (km/mol per formula unit) | Share of all (%) | Share along x, y, z (%) | Kinetic energy and motion |
| --- | --- | --- | --- | --- | --- | --- |
| 18.8 | 531.9 | A | 4.91 | 0.2 | 55 45 0 | Tl 78%, I 17% |
| 19.9 | 503.3 | A | 1.03 | 0.1 | 85 15 0 | Tl 78%, I 20% |
| 21.0 | 477.1 | A | 0.108 | 0.0 | 1 9 89 | I 63%, Tl 34% |
| 23.8 | 419.4 | A | 3.88 | 0.2 | 0 100 0 | Tl 65%, I 30% |
| 24.3 | 412.1 | A | 3.63 | 0.2 | 82 18 0 | Hg 45%, Tl 30%, I 21% |
| 25.6 | 390.5 | A | 1.34 | 0.1 | 1 0 99 | Tl 46%, Hg 36%, I 16% |
| 26.8 | 372.9 | A | 1.87 | 0.1 | 39 59 1 | Tl 79% |
| 27.0 | 370.3 | A | 2.95 | 0.1 | 4 95 1 | Tl 45%, I 43% |
| 27.4 | 365.3 | A | 5.78 | 0.3 | 5 3 92 | Tl 68%, I 20% |
| 27.6 | 362.8 | A | 7.27 | 0.4 | 42 55 3 | Tl 79%, I 18% |
| 27.9 | 358.3 | A | 0.385 | 0.0 | 8 91 0 | Tl 37%, I 35%, Hg 17% |
| 28.0 | 357.2 | A | 0.397 | 0.0 | 0 2 98 | Tl 64%, I 26% |
| 28.6 | 349.6 | A | 4.45 | 0.2 | 61 39 1 | Tl 55%, I 32% |
| 28.9 | 345.6 | A | 12.5 | 0.6 | 0 0 100 | Tl 78%, I 17% |
| 31.1 | 321.7 | A | 2.26 | 0.1 | 1 99 0 | Tl 61%, I 28% |
| 31.5 | 317.9 | A | 0.412 | 0.0 | 3 3 94 | Tl 44%, I 43% |
| 32.1 | 312.0 | A | 11.0 | 0.6 | 46 52 2 | I 51%, Tl 22%, Rb 16% |
| 32.4 | 308.3 | A | 18.5 | 0.9 | 1 2 97 | Tl 42%, I 33%, Hg 19% |
| 32.5 | 307.3 | A | 19.7 | 1.0 | 43 51 6 | Tl 50%, I 37% |
| 32.7 | 305.9 | A | 4.56 | 0.2 | 17 82 2 | Tl 72%, I 21% |
| 34.5 | 290.0 | A | 0.849 | 0.0 | 1 1 98 | Tl 50%, I 48% |
| 35.2 | 283.9 | A | 15.2 | 0.8 | 0 1 98 | Tl 41%, I 29%, Hg 28% |
| 35.4 | 282.2 | A | 3.14 | 0.2 | 54 18 28 | I 40%, Tl 40%, Hg 16% |
| 36.1 | 276.8 | A | 14.9 | 0.7 | 75 25 0 | I 52%, Tl 35% |
| 36.4 | 274.5 | A | 16.8 | 0.8 | 33 67 0 | I 51%, Tl 26%, Hg 19% |
| 36.8 | 271.6 | A | 2.17 | 0.1 | 0 0 100 | I 35%, Hg 30%, Tl 27% |
| 38.6 | 258.8 | A | 2.44 | 0.1 | 51 22 28 | I 46%, Tl 24%, Hg 23% |
| 39.3 | 254.5 | A | 58.5 | 2.9 | 0 0 100 | I 58%, Tl 22%, Hg 17% |
| 39.8 | 251.4 | A | 7.15 | 0.4 | 4 91 4 | I 58%, Tl 21%, Hg 16% |
| 40.1 | 249.2 | A | 13.3 | 0.7 | 0 1 99 | I 50%, Tl 46% |
| 40.2 | 248.6 | A | 23.6 | 1.2 | 58 41 0 | I 59%, Tl 22% |
| 40.6 | 246.3 | A | 0.971 | 0.0 | 1 0 99 | Tl 55%, I 39% |
| 41.4 | 241.4 | A | 1.15 | 0.1 | 0 100 0 | I 64%, Tl 20% |
| 42.8 | 233.6 | A | 13.2 | 0.7 | 58 42 0 | I 66%, Tl 25% |
| 43.4 | 230.3 | A | 0.856 | 0.0 | 8 9 83 | I 66%, Tl 26% |
| 43.8 | 228.3 | A | 17.8 | 0.9 | 6 4 90 | I 70%, Tl 22% |
| 43.9 | 227.8 | A | 40.6 | 2.0 | 32 67 1 | I 61%, Tl 25% |
| 44.4 | 225.4 | A | 8.36 | 0.4 | 96 2 2 | I 74%, Tl 20% |
| 44.7 | 223.6 | A | 8.47 | 0.4 | 1 3 97 | I 72%, Tl 20% |
| 45.5 | 219.7 | A | 0.242 | 0.0 | 5 14 80 | Tl 55%, I 41% |
| 45.9 | 218.1 | A | 0.202 | 0.0 | 41 49 9 | I 81% |
| 46.2 | 216.6 | A | 42.6 | 2.1 | 85 15 0 | I 55%, Tl 36% |
| 46.9 | 213.2 | A | 13.7 | 0.7 | 1 0 99 | I 84% |
| 48.3 | 207.2 | A | 2.25 | 0.1 | 0 99 0 | I 55%, Tl 31% |
| 49.2 | 203.3 | A | 11.3 | 0.6 | 33 67 0 | I 58%, Rb 20%, Tl 19% |
| 50.2 | 199.1 | A | 2.70 | 0.1 | 0 2 98 | I 81% |
| 50.8 | 197.0 | A | 43.3 | 2.2 | 50 50 0 | I 70%, Rb 17% |
| 51.0 | 196.1 | A | 1.26 | 0.1 | 4 10 87 | I 68%, Tl 23% |
| 51.0 | 196.0 | A | 6.97 | 0.3 | 51 48 1 | I 90% |
| 51.6 | 193.8 | A | 3.43 | 0.2 | 27 73 0 | I 71%, Tl 25% |
| 52.1 | 191.9 | A | 37.0 | 1.9 | 47 53 0 | I 58%, Tl 25% |
| 52.3 | 191.3 | A | 1.39 | 0.1 | 39 50 11 | I 72%, Tl 24% |
| 53.5 | 186.9 | A | 6.65 | 0.3 | 100 0 0 | I 84% |
| 53.8 | 185.7 | A | 0.187 | 0.0 | 1 0 99 | I 75%, Tl 22% |
| 54.5 | 183.6 | A | 0.277 | 0.0 | 0 0 100 | I 92% |
| 56.3 | 177.5 | A | 0.884 | 0.0 | 2 0 98 | I 87% |
| 57.3 | 174.5 | A | 3.64 | 0.2 | 100 0 0 | I 75%, Rb 19% |
| 58.7 | 170.4 | A | 3.95 | 0.2 | 88 12 0 | I 69%, Rb 22% |
| 59.6 | 167.8 | A | 38.5 | 1.9 | 42 58 0 | Rb 48%, I 42% |
| 60.2 | 166.2 | A | 0.466 | 0.0 | 9 5 85 | I 84% |
| 61.6 | 162.4 | A | 6.40 | 0.3 | 83 17 0 | I 64%, Rb 26% |
| 62.1 | 161.0 | A | 1.30 | 0.1 | 0 0 100 | I 97% |
| 62.7 | 159.4 | A | 8.73 | 0.4 | 10 12 77 | I 72%, Rb 20% |
| 62.8 | 159.4 | A | 16.3 | 0.8 | 2 2 96 | I 57%, Rb 36% |
| 63.2 | 158.2 | A | 0.288 | 0.0 | 1 0 99 | I 63%, Tl 24% |
| 64.2 | 155.9 | A | 1.43 | 0.1 | 93 7 0 | I 83% |
| 65.9 | 151.8 | A | 2.94 | 0.1 | 18 82 0 | I 83% |
| 67.2 | 148.9 | A | 1.52 | 0.1 | 0 0 100 | I 81% |
| 67.9 | 147.3 | A | 0.631 | 0.0 | 84 14 2 | I 84% |
| 68.2 | 146.6 | A | 2.61 | 0.1 | 0 0 100 | I 85% |
| 68.5 | 145.9 | A | 1.64 | 0.1 | 16 84 0 | I 84% |
| 69.2 | 144.4 | A | 13.0 | 0.7 | 0 1 99 | I 64%, Rb 29% |
| 69.3 | 144.3 | A | 3.80 | 0.2 | 3 78 19 | I 85% |
| 71.4 | 140.1 | A | 0.371 | 0.0 | 0 0 100 | I 92% |
| 71.8 | 139.2 | A | 2.03 | 0.1 | 0 0 100 | I 83% |
| 73.1 | 136.8 | A | 0.454 | 0.0 | 54 45 1 | I 82% |
| 73.2 | 136.5 | A | 2.17 | 0.1 | 0 1 99 | I 85% |
| 73.5 | 136.1 | A | 3.59 | 0.2 | 6 94 0 | I 89% |
| 73.8 | 135.5 | A | 1.67 | 0.1 | 0 0 100 | I 91% |
| 74.3 | 134.6 | A | 2.85 | 0.1 | 0 0 100 | I 93% |
| 75.2 | 133.0 | A | 13.6 | 0.7 | 36 64 0 | I 56%, Rb 42% |
| 77.3 | 129.4 | A | 3.51 | 0.2 | 0 0 100 | I 91% |
| 78.9 | 126.7 | A | 12.5 | 0.6 | 0 0 100 | I 79%, Rb 15% |
| 82.8 | 120.7 | A | 0.0961 | 0.0 | 62 37 1 | I 92% |
| 86.6 | 115.5 | A | 13.8 | 0.7 | 0 0 100 | I 83% |
| 98.5 | 101.6 | A | 0.0001 | 0.0 | 6 11 82 | I 84%, Hg 15% |
| 116.1 | 86.1 | A | 0.0524 | 0.0 | 11 5 84 | I 100% |
| 116.2 | 86.1 | A | 1.32 | 0.1 | 70 30 0 | I 100% |
| 118.9 | 84.1 | A | 0.0583 | 0.0 | 99 1 0 | I 100% |
| 119.4 | 83.7 | A | 0.260 | 0.0 | 0 0 100 | I 99% |
| 135.9 | 73.6 | A | 55.9 | 2.8 | 68 32 0 | I 67%, Hg 32% |
| 189.6 | 52.7 | A | 0.0358 | 0.0 | 0 0 100 | Hg 84%, I 16%; stretches Hg–Hg |
| 229.2 | 43.6 | A | 11.3 | 0.6 | 61 28 12 | Mg 87%; stretches Mg–I |
| 231.1 | 43.3 | A | 211 | 10.6 | 0 0 100 | Mg 87%; stretches Mg–I |
| 231.6 | 43.2 | A | 186 | 9.3 | 52 47 1 | Mg 87%; stretches Mg–I |
| 237.2 | 42.2 | A | 0.0856 | 0.0 | 24 32 44 | Mg 88%; stretches Mg–I |
| 248.7 | 40.2 | A | 56.1 | 2.8 | 82 18 0 | Mg 88%; stretches Mg–I |
| 251.1 | 39.8 | A | 62.3 | 3.1 | 0 0 100 | Mg 88%; stretches Mg–I |
| 254.0 | 39.4 | A | 178 | 8.9 | 13 87 0 | Mg 88%; stretches Mg–I |
| 258.9 | 38.6 | A | 7.69 | 0.4 | 0 1 99 | Mg 89%; stretches Mg–I |
| 277.1 | 36.1 | A | 9.83 | 0.5 | 2 1 98 | Mg 90%; stretches Mg–I |
| 277.5 | 36.0 | A | 208 | 10.4 | 76 24 0 | Mg 90%; stretches Mg–I |
| 283.5 | 35.3 | A | 21.3 | 1.1 | 4 4 92 | Mg 90%; stretches Mg–I |
| 283.9 | 35.2 | A | 291 | 14.6 | 54 46 0 | Mg 90%; stretches Mg–I |

The mode at 6.8i cm⁻¹ (A) is imaginary by more than its noise of 0.6 cm⁻¹.

The energy falls along an imaginary mode, so by these force constants the relaxed structure is a saddle point and not a minimum. A harmonic calculation doesn't tell how far the atoms would move, or whether thermal or zero-point motion would keep this structure on average.

There is no test on a finer k-mesh or at a higher cutoff of the mode at 6.8i cm⁻¹ (A).

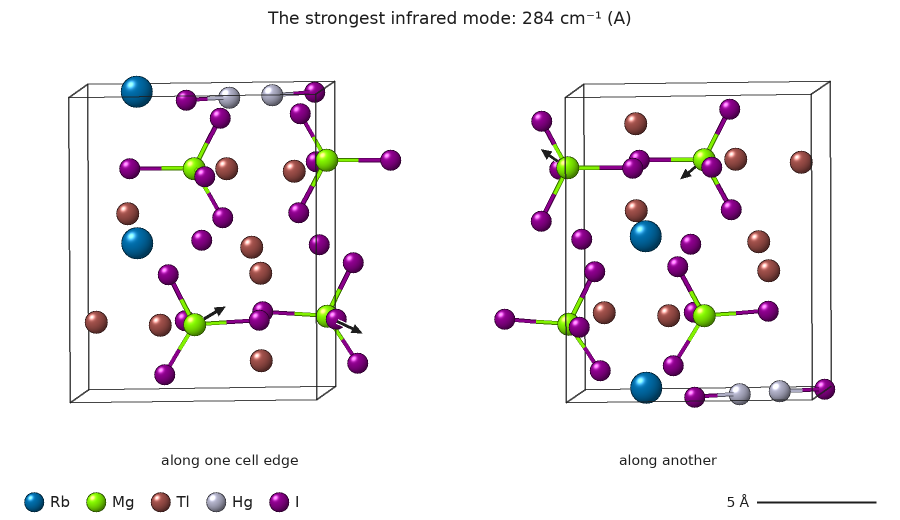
The strongest infrared mode of ordering F1-2 (P1), at 284 cm⁻¹ (A). Its kinetic energy and motion: Mg 90%; stretches Mg–I. The arrows give the atoms' displacements, much enlarged and seen along two edges of the cell. Those under 15% of the largest are left out.

#### The spectrum

A line's oscillator tensor is S(αβ) = 4π(e²/4πε₀) p(α) p(β)/V, with e²/4πε₀ = 14.400 eV Å and V = 1388.07 Å³, times 521.47² to put it in cm⁻². With ε∞, from the permittivity's run, in the last row:

| cm⁻¹ | S xx | yy | zz | yz | xz | xy |
| --- | --- | --- | --- | --- | --- | --- |
| 18.8 | 198 | 159 | 0 | 0 | -1 | 178 |
| 19.9 | 63 | 11 | 0 | 1 | 2 | 27 |
| 21.0 | 0 | 1 | 7 | 2 | 1 | 0 |
| 23.8 | 0 | 282 | 0 | 0 | 0 | 3 |
| 24.3 | 215 | 49 | 0 | 0 | 1 | 102 |
| 25.6 | 1 | 0 | 97 | 3 | 7 | 0 |
| 26.8 | 54 | 81 | 2 | 12 | 10 | 66 |
| 27.0 | 9 | 204 | 1 | -15 | 3 | -43 |
| 27.4 | 19 | 14 | 386 | -75 | -87 | 17 |
| 27.6 | 223 | 291 | 14 | 64 | 56 | 255 |
| 27.9 | 2 | 26 | 0 | -1 | 0 | -8 |
| 28.0 | 0 | 1 | 28 | 4 | 1 | 0 |
| 28.6 | 196 | 125 | 3 | -18 | -22 | 157 |
| 28.9 | 0 | 1 | 908 | 24 | 9 | 0 |
| 31.1 | 1 | 163 | 0 | 8 | -1 | -12 |
| 31.5 | 1 | 1 | 28 | 5 | 5 | 1 |
| 32.1 | 370 | 414 | 18 | 87 | 82 | 391 |
| 32.4 | 13 | 23 | 1310 | 174 | 132 | 18 |
| 32.5 | 612 | 733 | 89 | -256 | -234 | 670 |
| 32.7 | 56 | 270 | 6 | -39 | -18 | 123 |
| 34.5 | 1 | 1 | 60 | 7 | -6 | -1 |
| 35.2 | 1 | 16 | 1088 | 133 | -24 | -3 |
| 35.4 | 124 | 41 | 63 | -51 | 89 | -72 |
| 36.1 | 808 | 272 | 3 | -27 | -47 | 469 |
| 36.4 | 404 | 818 | 0 | 8 | 6 | 575 |
| 36.8 | 0 | 0 | 157 | 8 | 5 | 0 |
| 38.6 | 90 | 38 | 49 | -43 | -66 | 59 |
| 39.3 | 1 | 3 | 4253 | 119 | 47 | 1 |
| 39.8 | 23 | 475 | 22 | -102 | -22 | 104 |
| 40.1 | 5 | 6 | 959 | -74 | -66 | 5 |
| 40.2 | 999 | 709 | 7 | 69 | 82 | 841 |
| 40.6 | 1 | 0 | 70 | 4 | 6 | 0 |
| 41.4 | 0 | 84 | 0 | 0 | 0 | 0 |
| 42.8 | 556 | 402 | 1 | -19 | 23 | -473 |
| 43.4 | 5 | 6 | 52 | 17 | 16 | 5 |
| 43.8 | 71 | 53 | 1167 | -249 | -288 | 61 |
| 43.9 | 942 | 1981 | 28 | 235 | 162 | 1366 |
| 44.4 | 584 | 14 | 10 | 12 | 76 | 91 |
| 44.7 | 5 | 16 | 595 | 98 | -52 | -9 |
| 45.5 | 1 | 3 | 14 | 6 | 4 | 2 |
| 45.9 | 6 | 7 | 1 | 3 | -3 | -7 |
| 46.2 | 2632 | 467 | 1 | -21 | 50 | -1108 |
| 46.9 | 8 | 0 | 991 | -3 | -89 | 0 |
| 48.3 | 0 | 163 | 1 | 10 | 0 | 8 |
| 49.2 | 270 | 552 | 1 | -23 | 16 | -386 |
| 50.2 | 1 | 3 | 192 | 25 | -12 | -2 |
| 50.8 | 1566 | 1584 | 0 | -28 | 28 | -1575 |
| 51.0 | 3 | 9 | 79 | -26 | 16 | -5 |
| 51.0 | 258 | 243 | 5 | 35 | -36 | -251 |
| 51.6 | 66 | 182 | 1 | 14 | -9 | -110 |
| 52.1 | 1252 | 1435 | 0 | -22 | 20 | -1341 |
| 52.3 | 39 | 50 | 11 | 24 | -21 | -44 |
| 53.5 | 481 | 2 | 0 | 0 | -6 | 30 |
| 53.8 | 0 | 0 | 14 | 0 | -1 | 0 |
| 54.5 | 0 | 0 | 20 | -1 | 0 | 0 |
| 56.3 | 1 | 0 | 63 | -2 | 8 | 0 |
| 57.3 | 264 | 1 | 0 | 0 | -1 | 16 |
| 58.7 | 253 | 34 | 0 | -3 | -7 | 93 |
| 59.6 | 1173 | 1626 | 0 | -3 | -3 | 1381 |
| 60.2 | 3 | 2 | 29 | -7 | -10 | 2 |
| 61.6 | 387 | 78 | 1 | -7 | 15 | -174 |
| 62.1 | 0 | 0 | 94 | -2 | 1 | 0 |
| 62.7 | 66 | 79 | 490 | 196 | -180 | -72 |
| 62.8 | 23 | 28 | 1136 | -179 | 160 | -25 |
| 63.2 | 0 | 0 | 21 | 1 | -2 | 0 |
| 64.2 | 96 | 8 | 0 | 1 | 3 | 27 |
| 65.9 | 38 | 176 | 0 | -7 | -3 | 82 |
| 67.2 | 0 | 0 | 110 | -3 | 4 | 0 |
| 67.9 | 39 | 7 | 1 | 2 | -6 | -16 |
| 68.2 | 0 | 0 | 189 | -3 | 6 | 0 |
| 68.5 | 19 | 100 | 1 | -8 | 3 | -43 |
| 69.2 | 0 | 10 | 938 | -97 | 11 | -1 |
| 69.3 | 9 | 216 | 51 | 105 | -21 | -43 |
| 71.4 | 0 | 0 | 27 | 1 | 1 | 0 |
| 71.8 | 0 | 0 | 148 | 0 | -3 | 0 |
| 73.1 | 18 | 15 | 0 | 2 | 2 | 16 |
| 73.2 | 0 | 1 | 157 | -12 | -4 | 0 |
| 73.5 | 17 | 244 | 0 | 8 | 2 | 64 |
| 73.8 | 0 | 0 | 121 | 0 | 2 | 0 |
| 74.3 | 0 | 0 | 207 | 2 | -1 | 0 |
| 75.2 | 359 | 632 | 0 | 0 | 0 | 477 |
| 77.3 | 0 | 0 | 255 | 5 | 2 | 0 |
| 78.9 | 0 | 0 | 906 | 11 | 10 | 0 |
| 82.8 | 4 | 3 | 0 | 0 | -1 | 3 |
| 86.6 | 0 | 0 | 1005 | 1 | -8 | 0 |
| 98.5 | 0 | 0 | 0 | 0 | 0 | 0 |
| 116.1 | 0 | 0 | 3 | 1 | -1 | 0 |
| 116.2 | 67 | 29 | 0 | 0 | 0 | -44 |
| 118.9 | 4 | 0 | 0 | 0 | 0 | 0 |
| 119.4 | 0 | 0 | 19 | 0 | 0 | 0 |
| 135.9 | 2766 | 1296 | 0 | 6 | -8 | -1893 |
| 189.6 | 0 | 0 | 3 | 0 | 0 | 0 |
| 229.2 | 500 | 228 | 95 | -147 | 218 | -337 |
| 231.1 | 22 | 44 | 15286 | 816 | 578 | 31 |
| 231.6 | 7100 | 6370 | 81 | -717 | -757 | 6725 |
| 237.2 | 1 | 2 | 3 | -2 | -2 | 2 |
| 248.7 | 3351 | 721 | 7 | 69 | -148 | -1554 |
| 251.1 | 8 | 2 | 4519 | -90 | 189 | -4 |
| 254.0 | 1707 | 11210 | 0 | 59 | 23 | 4374 |
| 258.9 | 0 | 6 | 553 | -57 | -4 | 0 |
| 277.1 | 12 | 6 | 698 | -62 | 90 | -8 |
| 277.5 | 11525 | 3575 | 0 | 39 | -70 | -6419 |
| 283.5 | 67 | 56 | 1427 | 283 | -309 | -61 |
| 283.9 | 11459 | 9677 | 12 | -336 | 366 | -10530 |
| ε∞ | 4.903 | 4.748 | 4.743 | -0.001 | 0.000 | -0.100 |

Each line is a damped oscillator, which adds S/(ω₀² − ω² − iγω) to ε∞. A harmonic calculation gives no γ, so for drawing and tabulating the curves it is set to 3 cm⁻¹ plus 2% of ω₀, which is a setting and not a result. The peaks' heights rest on that, and their areas don't. With the complex index N = √ε, the reflectivity at normal incidence is |(N − 1)/(N + 1)|² and the absorption coefficient is 4πω Im N, with ω in cm⁻¹. Where a line is strong enough for its longitudinal frequency to lie well above it compared with the damping, the real part of the permittivity along its polarisation is negative over much of the range between the two, so light of that polarisation is strongly reflected there (a reststrahlen band), with a peak reflectivity that depends on the assumed damping. The permittivity has off-diagonal entries, which mix the polarisations, so these curves from its diagonal are approximate.

| cm⁻¹ | ε xx (real, imaginary) | ε yy (real, imaginary) | ε zz (real, imaginary) | Reflectivity along x, y, z (%) | Mean absorption (cm⁻¹) |
| --- | --- | --- | --- | --- | --- |
| 4 | 14.75, 0.12 | 14.63, 0.12 | 15.74, 0.12 | 34.4 34.3 35.7 | 0.767 |
| 8 | 15.14, 0.27 | 15.05, 0.28 | 16.13, 0.26 | 34.9 34.8 36.2 | 3.42 |
| 12 | 15.97, 0.55 | 15.89, 0.55 | 16.87, 0.45 | 36.0 35.9 37.0 | 9.67 |
| 16 | 17.68, 1.59 | 17.58, 1.45 | 18.14, 0.78 | 38.0 37.9 38.4 | 30.5 |
| 20 | 15.96, 4.13 | 17.37, 3.49 | 20.36, 1.55 | 36.9 38.2 40.7 | 92.2 |
| 24 | 18.14, 4.95 | 19.07, 7.04 | 24.67, 4.11 | 39.5 41.2 44.6 | 179 |
| 28 | 18.00, 7.63 | 16.93, 10.33 | 25.42, 14.99 | 40.7 41.7 48.9 | 412 |
| 32 | 18.78, 12.46 | 16.50, 16.45 | 21.60, 19.71 | 44.3 46.3 50.0 | 693 |
| 36 | 15.05, 14.85 | 12.04, 14.27 | 16.88, 21.32 | 44.5 43.0 50.0 | 880 |
| 40 | 14.75, 14.48 | 11.10, 15.15 | -2.97, 36.90 | 44.0 43.8 64.3 | 1366 |
| 44 | 12.24, 22.16 | 4.98, 19.46 | -5.89, 18.59 | 50.4 49.7 59.4 | 1634 |
| 48 | 0.35, 16.64 | 5.13, 12.72 | -8.16, 9.19 | 50.3 41.1 64.4 | 1633 |
| 52 | -4.44, 18.05 | -4.49, 17.56 | -3.53, 3.80 | 57.3 57.1 54.6 | 1926 |
| 56 | -3.51, 7.28 | -2.62, 5.72 | 0.56, 2.51 | 50.0 45.8 17.6 | 1295 |
| 60 | -3.67, 8.55 | -2.61, 8.35 | 4.14, 3.87 | 50.9 47.1 20.2 | 1459 |
| 64 | -3.63, 3.38 | -2.02, 3.09 | 0.22, 6.24 | 57.0 43.9 33.7 | 1474 |
| 68 | -1.21, 1.60 | -0.03, 2.48 | 2.01, 5.26 | 40.9 22.2 25.8 | 1063 |
| 72 | 0.55, 1.19 | 1.00, 2.22 | 0.51, 3.95 | 9.0 13.5 24.9 | 839 |
| 76 | 0.70, 1.44 | -0.08, 2.49 | 1.29, 3.28 | 9.6 22.7 18.6 | 911 |
| 80 | 1.44, 0.54 | 0.77, 0.76 | 0.02, 3.23 | 2.0 3.9 24.8 | 631 |
| 84 | 2.17, 0.34 | 1.67, 0.40 | 1.53, 2.00 | 3.9 2.2 10.6 | 342 |
| 88 | 2.70, 0.25 | 2.28, 0.27 | 0.23, 2.23 | 6.0 4.3 18.7 | 431 |
| 92 | 3.12, 0.20 | 2.72, 0.21 | 1.06, 0.68 | 7.7 6.1 2.4 | 167 |
| 96 | 3.46, 0.17 | 3.07, 0.17 | 1.84, 0.36 | 9.1 7.5 2.6 | 90.0 |
| 100 | 3.75, 0.15 | 3.35, 0.14 | 2.35, 0.24 | 10.2 8.6 4.5 | 64.9 |
| 104 | 4.00, 0.14 | 3.60, 0.12 | 2.72, 0.18 | 11.1 9.6 6.1 | 53.1 |
| 108 | 4.24, 0.14 | 3.81, 0.12 | 3.02, 0.15 | 12.0 10.4 7.3 | 47.4 |
| 112 | 4.48, 0.16 | 4.01, 0.12 | 3.26, 0.12 | 12.9 11.2 8.3 | 48.1 |
| 116 | 4.66, 0.26 | 4.17, 0.15 | 3.46, 0.12 | 13.5 11.8 9.1 | 62.4 |
| 120 | 4.84, 0.22 | 4.33, 0.13 | 3.61, 0.12 | 14.1 12.3 9.6 | 56.4 |
| 124 | 5.16, 0.27 | 4.54, 0.16 | 3.75, 0.09 | 15.1 13.1 10.2 | 61.0 |
| 128 | 5.60, 0.47 | 4.80, 0.25 | 3.89, 0.07 | 16.6 14.0 10.7 | 94.4 |
| 132 | 6.26, 1.30 | 5.16, 0.64 | 4.01, 0.07 | 19.0 15.3 11.2 | 230 |
| 136 | 4.52, 3.61 | 4.39, 1.72 | 4.12, 0.06 | 19.8 14.5 11.6 | 690 |
| 140 | 3.06, 1.21 | 3.75, 0.59 | 4.22, 0.06 | 9.3 10.5 11.9 | 297 |
| 144 | 3.69, 0.44 | 4.08, 0.23 | 4.31, 0.06 | 10.1 11.4 12.3 | 112 |
| 148 | 4.09, 0.23 | 4.30, 0.13 | 4.40, 0.05 | 11.5 12.2 12.6 | 63.8 |
| 152 | 4.34, 0.15 | 4.46, 0.10 | 4.49, 0.05 | 12.4 12.8 12.9 | 46.0 |
| 156 | 4.52, 0.12 | 4.58, 0.08 | 4.57, 0.05 | 13.0 13.2 13.1 | 37.9 |
| 160 | 4.67, 0.10 | 4.68, 0.07 | 4.65, 0.05 | 13.5 13.5 13.4 | 33.9 |
| 164 | 4.79, 0.08 | 4.77, 0.06 | 4.72, 0.06 | 13.9 13.8 13.7 | 32.0 |
| 168 | 4.90, 0.08 | 4.85, 0.06 | 4.80, 0.06 | 14.3 14.1 13.9 | 31.5 |
| 172 | 5.00, 0.07 | 4.94, 0.06 | 4.88, 0.06 | 14.6 14.4 14.2 | 32.0 |
| 176 | 5.10, 0.07 | 5.02, 0.06 | 4.96, 0.07 | 14.9 14.6 14.5 | 33.4 |
| 180 | 5.19, 0.08 | 5.10, 0.07 | 5.05, 0.07 | 15.2 14.9 14.8 | 35.7 |
| 184 | 5.29, 0.08 | 5.18, 0.07 | 5.14, 0.08 | 15.5 15.2 15.1 | 39.0 |
| 188 | 5.38, 0.08 | 5.27, 0.08 | 5.25, 0.09 | 15.8 15.4 15.4 | 43.7 |
| 192 | 5.48, 0.09 | 5.36, 0.09 | 5.36, 0.11 | 16.1 15.7 15.7 | 49.7 |
| 196 | 5.60, 0.10 | 5.46, 0.10 | 5.49, 0.13 | 16.5 16.1 16.2 | 57.7 |
| 200 | 5.72, 0.12 | 5.57, 0.11 | 5.65, 0.16 | 16.8 16.4 16.6 | 69.1 |
| 204 | 5.86, 0.14 | 5.71, 0.14 | 5.84, 0.20 | 17.3 16.8 17.2 | 85.3 |
| 208 | 6.03, 0.18 | 5.87, 0.17 | 6.08, 0.27 | 17.8 17.3 17.9 | 110 |
| 212 | 6.24, 0.24 | 6.06, 0.22 | 6.40, 0.38 | 18.4 17.9 18.8 | 148 |
| 216 | 6.52, 0.34 | 6.32, 0.31 | 6.85, 0.57 | 19.1 18.6 20.1 | 215 |
| 220 | 6.90, 0.54 | 6.68, 0.49 | 7.52, 0.99 | 20.2 19.6 21.9 | 347 |
| 224 | 7.47, 1.04 | 7.21, 0.92 | 8.55, 2.06 | 21.8 21.2 24.9 | 667 |
| 228 | 7.94, 2.56 | 7.70, 2.23 | 9.22, 5.47 | 24.2 23.3 30.0 | 1635 |
| 232 | 5.45, 4.37 | 5.59, 3.91 | 2.95, 8.35 | 23.1 22.2 34.0 | 3285 |
| 236 | 4.12, 2.08 | 4.47, 1.93 | 0.94, 3.42 | 14.7 15.2 20.6 | 2062 |
| 240 | 4.94, 1.19 | 5.30, 1.18 | 2.21, 1.63 | 15.2 16.2 8.7 | 1045 |
| 244 | 5.72, 1.33 | 6.20, 1.31 | 3.27, 1.29 | 17.6 18.9 10.1 | 907 |
| 248 | 5.68, 2.29 | 7.03, 2.34 | 3.92, 1.91 | 18.9 22.0 13.7 | 1429 |
| 252 | 4.85, 2.04 | 6.68, 4.85 | 2.71, 2.49 | 16.4 25.7 13.4 | 2152 |
| 256 | 4.66, 1.46 | 2.59, 4.72 | 2.40, 1.29 | 14.8 23.0 7.6 | 2058 |
| 260 | 5.19, 0.95 | 2.50, 2.03 | 2.68, 0.81 | 15.7 11.0 6.9 | 1145 |
| 264 | 5.91, 0.94 | 3.44, 1.16 | 3.01, 0.47 | 17.8 10.4 7.5 | 706 |
| 268 | 6.75, 1.33 | 4.26, 1.01 | 3.33, 0.35 | 20.3 12.8 8.7 | 666 |
| 272 | 7.75, 2.51 | 5.04, 1.34 | 3.61, 0.38 | 23.7 15.7 9.8 | 957 |
| 276 | 7.50, 5.51 | 5.42, 2.48 | 3.75, 0.56 | 28.0 18.7 10.5 | 1865 |
| 280 | 4.30, 6.30 | 4.77, 3.48 | 3.70, 0.66 | 27.7 19.8 10.4 | 2596 |
| 284 | 1.82, 6.21 | 2.81, 4.53 | 3.45, 0.75 | 29.4 22.1 9.6 | 3386 |
| 288 | 0.19, 3.21 | 1.22, 2.40 | 3.34, 0.39 | 23.5 13.8 8.8 | 2648 |
| 292 | 1.01, 1.47 | 1.75, 1.08 | 3.49, 0.20 | 8.2 5.1 9.2 | 1308 |
| 296 | 1.77, 0.82 | 2.30, 0.59 | 3.63, 0.13 | 3.9 4.9 9.7 | 655 |
| 300 | 2.29, 0.52 | 2.68, 0.38 | 3.73, 0.09 | 4.7 6.1 10.1 | 389 |
| 304 | 2.66, 0.36 | 2.95, 0.26 | 3.81, 0.07 | 6.0 7.1 10.4 | 262 |
| 308 | 2.94, 0.27 | 3.15, 0.20 | 3.87, 0.06 | 7.0 7.9 10.6 | 191 |
| 312 | 3.15, 0.20 | 3.31, 0.15 | 3.93, 0.05 | 7.8 8.5 10.8 | 147 |
| 316 | 3.32, 0.16 | 3.44, 0.12 | 3.98, 0.04 | 8.5 9.0 11.0 | 118 |
| 320 | 3.46, 0.13 | 3.55, 0.10 | 4.02, 0.04 | 9.0 9.4 11.2 | 96.9 |
| 324 | 3.57, 0.11 | 3.64, 0.09 | 4.06, 0.03 | 9.5 9.7 11.3 | 81.7 |
| 328 | 3.67, 0.09 | 3.71, 0.07 | 4.09, 0.03 | 9.9 10.0 11.4 | 70.1 |
| 332 | 3.75, 0.08 | 3.78, 0.06 | 4.12, 0.03 | 10.2 10.3 11.6 | 61.1 |
| 336 | 3.83, 0.07 | 3.84, 0.06 | 4.15, 0.02 | 10.5 10.5 11.7 | 53.8 |
| 340 | 3.89, 0.06 | 3.89, 0.05 | 4.17, 0.02 | 10.7 10.7 11.7 | 48.0 |
| 344 | 3.95, 0.06 | 3.93, 0.04 | 4.20, 0.02 | 10.9 10.9 11.8 | 43.1 |

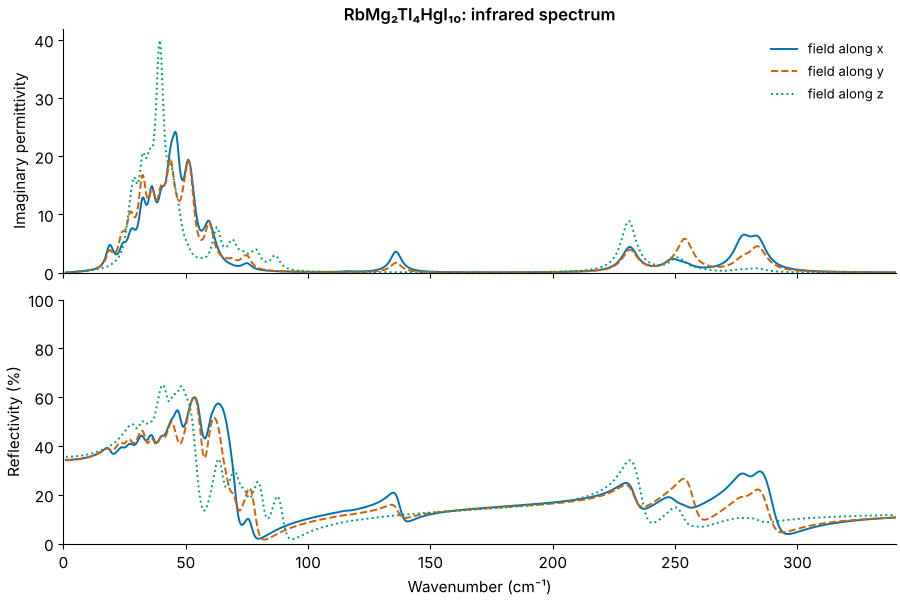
The imaginary permittivity (top) and the reflectivity at normal incidence (bottom) of ordering F1-2 (P1), for light polarised along each Cartesian axis. Each line has an assumed width of 3 cm⁻¹ plus 2% of its frequency.

Without damping, the widest bands of negative permittivity are 284–291 cm⁻¹ along x; 284–289 cm⁻¹ along y; 231–237 cm⁻¹ along z.

#### Error bars

The whole strength is 1994 ± 280 km/mol per formula unit. Worked out again, it changes by 280.0 with the Born charges raised by the program's estimate of their error.

The error bars are numerical, and rounded up. They leave out the functional's own error, which is usually the larger, and all effects of temperature.

### The polymorph's average

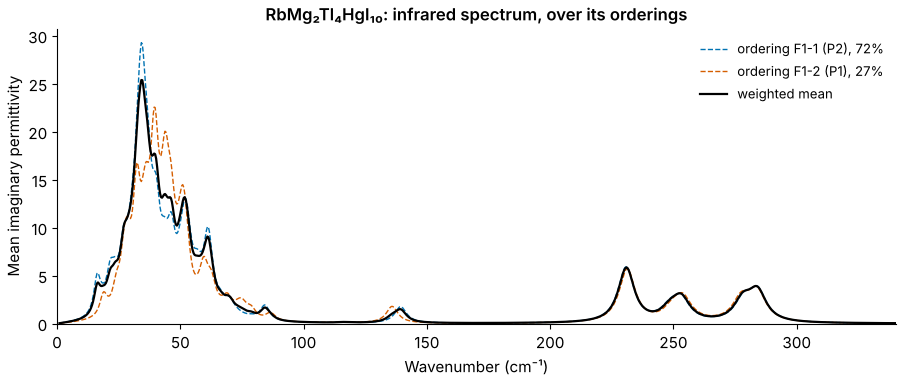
The infrared spectrum of each ordering that was calculated, with the share of the polymorph that it stands for at 300 K, and their mean, weighted by those shares alone. Real disorder would also widen the lines.

### Limits

Widths are assumed. Overtones, combinations, free carriers and the shifts that a powder's grains cause are left out.

## Raman spectrum: polymorph F1 of RbMg2Tl4HgI10

Polymorph F1 of RbMg2Tl4HgI10 has several orderings, and each that is calculated stands for those nearest to it. At 300 K, ordering F1-1 (P2) stands for 72% and ordering F1-2 (P1) stands for 27% of the polymorph. Orderings that stand for the other 1% weren't taken further.

### Ordering F1-1 (P2)

#### The Raman tensors

A vibration scatters light if it changes the polarisability. The modes are from r²SCAN+rVV10. Third-order perturbation theory in r²SCAN, in our DFT code, gives how a shift of each atom changes the cell's polarisability. It bounds its own error by the change between its k-meshes and by a sum rule.

It returned these slopes of the polarisability in Å², for a shift of each atom along each axis, and 1.49 Å² as the bound on any one's error. They were then made to sum to zero over the atoms, and averaged over the symmetry.

| Atom | Shift | xx | yy | zz | yz | xz | xy |
| --- | --- | --- | --- | --- | --- | --- | --- |
| Mg1 | x | 1.0419 | -2.0750 | 0.8796 | -1.3867 | 0.3968 | 1.3667 |
| Mg1 | y | -0.6376 | 3.0955 | -2.4503 | -1.6665 | -1.6616 | 1.8126 |
| Mg1 | z | -0.4410 | 1.1154 | 0.0781 | 0.8165 | -0.4017 | -1.6481 |
| Mg2 | x | -1.5879 | 1.2129 | -0.6379 | 2.1454 | -1.5508 | -0.6680 |
| Mg2 | y | 0.8411 | -2.6707 | 1.3467 | -0.1058 | 0.7975 | -0.0367 |
| Mg2 | z | -0.1343 | -1.5873 | 3.1919 | 0.3519 | 0.3415 | 2.2765 |
| Mg3 | x | -1.0419 | 2.0750 | -0.8796 | -1.3867 | -0.3968 | 1.3667 |
| Mg3 | y | -0.6376 | 3.0955 | -2.4503 | 1.6665 | -1.6616 | -1.8126 |
| Mg3 | z | 0.4410 | -1.1154 | -0.0781 | 0.8165 | 0.4017 | -1.6481 |
| Mg4 | x | 1.5879 | -1.2129 | 0.6379 | 2.1454 | 1.5508 | -0.6680 |
| Mg4 | y | 0.8411 | -2.6707 | 1.3467 | 0.1058 | 0.7975 | 0.0367 |
| Mg4 | z | 0.1343 | 1.5873 | -3.1919 | 0.3519 | -0.3415 | 2.2765 |
| Rb1 | x | 0.0000 | 0.0000 | 0.0000 | 0.1749 | 0.0000 | -1.0481 |
| Rb1 | y | 0.8976 | 0.8693 | -0.5217 | 0.0000 | 0.1317 | 0.0000 |
| Rb1 | z | 0.0000 | 0.0000 | 0.0000 | 0.7734 | 0.0000 | -0.4035 |
| Rb2 | x | 0.0000 | 0.0000 | 0.0000 | 0.2484 | 0.0000 | 0.9436 |
| Rb2 | y | -0.6915 | 1.0324 | 1.0412 | 0.0000 | -0.1386 | 0.0000 |
| Rb2 | z | 0.0000 | 0.0000 | 0.0000 | -1.2500 | 0.0000 | 0.5034 |
| I1 | x | 1.0886 | 2.3362 | 7.2081 | 4.7895 | 1.2547 | 2.3285 |
| I1 | y | 5.6039 | 3.6237 | 9.2150 | -1.3324 | 3.8559 | -0.0758 |
| I1 | z | -1.3646 | -1.1337 | -7.4478 | 3.4731 | 4.5737 | 3.4525 |
| I2 | x | -0.0586 | -1.0823 | -2.4197 | 0.8279 | -1.5462 | 1.9306 |
| I2 | y | 1.7454 | -3.0202 | -0.0125 | 2.1364 | 0.7853 | 0.8434 |
| I2 | z | 1.6145 | 2.6357 | 18.3297 | 0.9313 | -2.5425 | -0.8434 |
| I3 | x | -1.2771 | -0.6474 | -0.9180 | 1.0102 | 0.7094 | -0.7542 |
| I3 | y | 0.2176 | 2.1202 | -2.4966 | -2.9929 | 1.7438 | -0.2567 |
| I3 | z | -1.3482 | -4.5691 | -13.3242 | -2.8097 | -0.5331 | 1.9241 |
| I4 | x | -2.3920 | -3.8483 | 1.3532 | -3.1453 | -0.9280 | 2.9444 |
| I4 | y | 4.2469 | 11.1667 | 2.5667 | 2.7811 | -3.3146 | -3.2935 |
| I4 | z | -2.7220 | 3.3781 | 2.9568 | 1.4330 | -0.0780 | -2.9999 |
| I5 | x | 1.6481 | 1.7497 | 0.0978 | 0.6518 | 0.6353 | 0.0089 |
| I5 | y | 0.2305 | -0.7061 | 0.1399 | 0.9974 | 0.4878 | 1.2370 |
| I5 | z | 0.5667 | 0.6526 | 1.7833 | 0.9592 | 0.1742 | 0.9665 |
| I6 | x | -36.0173 | -12.6746 | -18.5934 | -2.2113 | 10.5269 | 0.5680 |
| I6 | y | 0.5141 | 3.4097 | -3.0190 | 7.5804 | -1.9277 | -8.9066 |
| I6 | z | 15.0940 | 10.5892 | 26.3857 | -3.9672 | -14.8718 | -1.4066 |
| I7 | x | -1.6481 | -1.7497 | -0.0978 | 0.6518 | -0.6353 | 0.0089 |
| I7 | y | 0.2305 | -0.7061 | 0.1399 | -0.9974 | 0.4878 | -1.2370 |
| I7 | z | -0.5667 | -0.6526 | -1.7833 | 0.9592 | -0.1742 | 0.9665 |
| I8 | x | 36.0173 | 12.6746 | 18.5934 | -2.2113 | -10.5269 | 0.5680 |
| I8 | y | 0.5141 | 3.4097 | -3.0190 | -7.5804 | -1.9277 | 8.9066 |
| I8 | z | -15.0940 | -10.5892 | -26.3857 | -3.9672 | 14.8718 | -1.4066 |
| I9 | x | 15.1749 | 5.1538 | 1.9075 | -2.9918 | 2.6951 | 2.8733 |
| I9 | y | 2.9466 | -5.9435 | 2.3575 | 3.2099 | -2.2328 | 2.5113 |
| I9 | z | 3.4556 | 1.1826 | -1.9363 | 4.1177 | -0.5199 | -0.7767 |
| I10 | x | -15.0400 | -2.3749 | -1.4043 | -0.6073 | -2.9128 | -1.9735 |
| I10 | y | -0.9192 | -0.0376 | 1.4846 | 0.2778 | -1.3134 | -2.5158 |
| I10 | z | -4.2933 | -0.8318 | -2.8201 | 2.1164 | 1.3258 | -1.1349 |
| I11 | x | -15.1749 | -5.1538 | -1.9075 | -2.9918 | -2.6951 | 2.8733 |
| I11 | y | 2.9466 | -5.9435 | 2.3575 | -3.2099 | -2.2328 | -2.5113 |
| I11 | z | -3.4556 | -1.1826 | 1.9363 | 4.1177 | 0.5199 | -0.7767 |
| I12 | x | 15.0400 | 2.3749 | 1.4043 | -0.6073 | 2.9128 | -1.9735 |
| I12 | y | -0.9192 | -0.0376 | 1.4846 | -0.2778 | -1.3134 | 2.5158 |
| I12 | z | 4.2933 | 0.8318 | 2.8201 | 2.1164 | -1.3258 | -1.1349 |
| I13 | x | 0.0586 | 1.0823 | 2.4197 | 0.8279 | 1.5462 | 1.9306 |
| I13 | y | 1.7454 | -3.0202 | -0.0125 | -2.1364 | 0.7853 | -0.8434 |
| I13 | z | -1.6145 | -2.6357 | -18.3297 | 0.9313 | 2.5425 | -0.8434 |
| I14 | x | -3.6279 | -3.3891 | 2.0750 | 2.0145 | -1.6349 | -2.1650 |
| I14 | y | -4.0020 | -13.1440 | -3.0929 | 1.6938 | 2.7136 | -2.6056 |
| I14 | z | -2.8285 | 2.2829 | 4.8510 | -1.3670 | -0.3971 | 2.1853 |
| I15 | x | 5.8713 | 5.7162 | -0.3480 | 0.9558 | -3.5767 | -3.7335 |
| I15 | y | -6.8152 | -3.2623 | -6.1145 | -3.8740 | 1.0392 | 5.2830 |
| I15 | z | -3.9837 | -6.0881 | 2.0053 | -4.6074 | -1.9350 | -0.4356 |
| I16 | x | 1.2771 | 0.6474 | 0.9180 | 1.0102 | -0.7094 | -0.7542 |
| I16 | y | 0.2176 | 2.1202 | -2.4966 | 2.9929 | 1.7438 | 0.2567 |
| I16 | z | 1.3482 | 4.5691 | 13.3242 | -2.8097 | 0.5331 | 1.9241 |
| I17 | x | -1.0886 | -2.3362 | -7.2081 | 4.7895 | -1.2547 | 2.3285 |
| I17 | y | 5.6039 | 3.6237 | 9.2150 | 1.3324 | 3.8559 | 0.0758 |
| I17 | z | 1.3646 | 1.1337 | 7.4478 | 3.4731 | -4.5737 | 3.4525 |
| I18 | x | 2.3920 | 3.8483 | -1.3532 | -3.1453 | 0.9280 | 2.9444 |
| I18 | y | 4.2469 | 11.1667 | 2.5667 | -2.7811 | -3.3146 | 3.2935 |
| I18 | z | 2.7220 | -3.3781 | -2.9568 | 1.4330 | 0.0780 | -2.9999 |
| I19 | x | -5.8713 | -5.7162 | 0.3480 | 0.9558 | 3.5767 | -3.7335 |
| I19 | y | -6.8152 | -3.2623 | -6.1145 | 3.8740 | 1.0392 | -5.2830 |
| I19 | z | 3.9837 | 6.0881 | -2.0053 | -4.6074 | 1.9350 | -0.4356 |
| I20 | x | 3.6279 | 3.3891 | -2.0750 | 2.0145 | 1.6349 | -2.1650 |
| I20 | y | -4.0020 | -13.1440 | -3.0929 | -1.6938 | 2.7136 | 2.6056 |
| I20 | z | 2.8285 | -2.2829 | -4.8510 | -1.3670 | 0.3971 | 2.1853 |
| Hg1 | x | 14.5486 | -4.7670 | -3.4989 | -0.9031 | -7.6899 | -1.1972 |
| Hg1 | y | -0.8894 | 2.4742 | -0.9734 | -7.2273 | -0.5953 | 7.1428 |
| Hg1 | z | -0.3101 | 1.0308 | -13.1588 | -0.2414 | 7.7183 | -1.3089 |
| Hg2 | x | -14.5486 | 4.7670 | 3.4989 | -0.9031 | 7.6899 | -1.1972 |
| Hg2 | y | -0.8894 | 2.4742 | -0.9734 | 7.2273 | -0.5953 | -7.1428 |
| Hg2 | z | 0.3101 | -1.0308 | 13.1588 | -0.2414 | -7.7183 | -1.3089 |
| Tl1 | x | 2.1914 | 0.0367 | 4.0316 | 0.9096 | 1.4512 | -2.9785 |
| Tl1 | y | -3.6443 | -7.8525 | -1.7545 | -1.0903 | -0.2952 | -3.9981 |
| Tl1 | z | 3.9943 | 0.2721 | 3.0943 | -1.1701 | 3.7445 | -0.3121 |
| Tl2 | x | -2.7140 | 0.9101 | -2.6369 | -0.3981 | -1.9304 | 1.6704 |
| Tl2 | y | 0.7948 | 4.4324 | 4.6933 | 5.6138 | -0.9810 | 1.6764 |
| Tl2 | z | -3.0562 | 1.5402 | -5.5576 | 2.9771 | -0.2864 | -1.3753 |
| Tl3 | x | -2.1914 | -0.0367 | -4.0316 | 0.9096 | -1.4512 | -2.9785 |
| Tl3 | y | -3.6443 | -7.8525 | -1.7545 | 1.0903 | -0.2952 | 3.9981 |
| Tl3 | z | -3.9943 | -0.2721 | -3.0943 | -1.1701 | -3.7445 | -0.3121 |
| Tl4 | x | 2.7140 | -0.9101 | 2.6369 | -0.3981 | 1.9304 | 1.6704 |
| Tl4 | y | 0.7948 | 4.4324 | 4.6933 | -5.6138 | -0.9810 | -1.6764 |
| Tl4 | z | 3.0562 | -1.5402 | 5.5576 | 2.9771 | 0.2864 | -1.3753 |
| Tl5 | x | 0.0000 | 0.0000 | 0.0000 | -2.5234 | 0.0000 | -1.0647 |
| Tl5 | y | -1.1102 | -0.1531 | -0.9664 | 0.0000 | -0.2344 | 0.0000 |
| Tl5 | z | 0.0000 | 0.0000 | 0.0000 | -1.5304 | 0.0000 | 1.0320 |
| Tl6 | x | 0.0000 | 0.0000 | 0.0000 | -3.1097 | 0.0000 | -1.7670 |
| Tl6 | y | 2.3136 | 11.0527 | 0.3620 | 0.0000 | -1.5135 | 0.0000 |
| Tl6 | z | 0.0000 | 0.0000 | 0.0000 | -4.9235 | 0.0000 | -3.1106 |
| Tl7 | x | 0.0000 | 0.0000 | 0.0000 | -1.5408 | 0.0000 | 2.6384 |
| Tl7 | y | -0.4352 | -6.1491 | -4.1966 | 0.0000 | -0.2592 | 0.0000 |
| Tl7 | z | 0.0000 | 0.0000 | 0.0000 | 0.3752 | 0.0000 | 1.2459 |
| Tl8 | x | 0.0000 | 0.0000 | 0.0000 | 3.4284 | 0.0000 | -0.1440 |
| Tl8 | y | -1.4406 | 5.9768 | 0.5013 | 0.0000 | 3.8113 | 0.0000 |
| Tl8 | z | 0.0000 | 0.0000 | 0.0000 | 0.5284 | 0.0000 | 3.6064 |

Summing over the atoms with a mode's eigenvector, over the roots of the masses, gives its Raman tensor, in Å²/√amu. A degenerate mode has one for each partner.

| cm⁻¹ | Symmetry | xx | yy | zz | yz | xz | xy |
| --- | --- | --- | --- | --- | --- | --- | --- |
| 16.4 | B | 0.000 | 0.000 | 0.000 | 0.171 | 0.000 | 0.044 |
| 18.6 | B | 0.000 | 0.000 | 0.000 | -0.256 | 0.000 | -0.128 |
| 20.9 | B | 0.000 | 0.000 | 0.000 | -0.157 | 0.000 | -0.153 |
| 21.8 | B | 0.000 | 0.000 | 0.000 | 0.477 | 0.000 | 0.504 |
| 21.8 | A | 0.092 | 0.048 | 0.195 | 0.000 | -0.060 | 0.000 |
| 23.6 | B | 0.000 | 0.000 | 0.000 | 0.153 | 0.000 | 0.167 |
| 25.6 | B | 0.000 | 0.000 | 0.000 | -0.215 | 0.000 | -0.058 |
| 26.3 | A | 0.007 | 0.000 | 0.210 | 0.000 | 0.174 | 0.000 |
| 26.4 | B | 0.000 | 0.000 | 0.000 | 0.130 | 0.000 | 0.002 |
| 27.1 | B | 0.000 | 0.000 | 0.000 | 0.349 | 0.000 | 0.004 |
| 27.1 | A | -0.582 | 0.278 | 0.312 | 0.000 | -0.184 | 0.000 |
| 27.5 | A | 0.355 | 0.169 | -0.107 | 0.000 | 0.252 | 0.000 |
| 28.6 | A | 0.244 | -0.148 | -0.494 | 0.000 | -0.083 | 0.000 |
| 28.8 | B | 0.000 | 0.000 | 0.000 | 0.127 | 0.000 | -0.003 |
| 29.3 | B | 0.000 | 0.000 | 0.000 | 0.134 | 0.000 | -0.235 |
| 30.5 | B | 0.000 | 0.000 | 0.000 | 0.155 | 0.000 | -0.126 |
| 30.9 | B | 0.000 | 0.000 | 0.000 | 0.032 | 0.000 | -0.036 |
| 31.2 | A | -0.278 | 0.072 | -0.001 | 0.000 | -0.039 | 0.000 |
| 32.1 | B | 0.000 | 0.000 | 0.000 | 0.009 | 0.000 | 0.112 |
| 32.9 | A | -0.044 | 0.146 | 0.089 | 0.000 | 0.102 | 0.000 |
| 33.0 | B | 0.000 | 0.000 | 0.000 | 0.441 | 0.000 | -0.154 |
| 34.4 | A | -0.018 | 0.175 | -0.250 | 0.000 | -0.183 | 0.000 |
| 34.6 | B | 0.000 | 0.000 | 0.000 | 0.145 | 0.000 | 0.160 |
| 35.3 | A | 0.258 | 0.141 | 0.006 | 0.000 | -0.075 | 0.000 |
| 35.5 | B | 0.000 | 0.000 | 0.000 | -0.114 | 0.000 | 0.799 |
| 36.6 | A | 0.770 | -0.380 | -1.060 | 0.000 | -0.005 | 0.000 |
| 36.8 | B | 0.000 | 0.000 | 0.000 | 0.223 | 0.000 | 0.023 |
| 37.3 | B | 0.000 | 0.000 | 0.000 | -0.557 | 0.000 | 0.233 |
| 38.0 | B | 0.000 | 0.000 | 0.000 | 0.119 | 0.000 | -0.385 |
| 39.1 | A | -0.452 | 0.293 | 0.391 | 0.000 | -0.155 | 0.000 |
| 39.7 | A | 0.418 | 0.296 | -0.741 | 0.000 | 0.300 | 0.000 |
| 40.2 | B | 0.000 | 0.000 | 0.000 | 0.101 | 0.000 | -0.176 |
| 40.6 | A | -0.147 | 0.711 | -0.495 | 0.000 | -0.086 | 0.000 |
| 40.8 | B | 0.000 | 0.000 | 0.000 | -0.066 | 0.000 | -0.105 |
| 42.1 | B | 0.000 | 0.000 | 0.000 | -0.628 | 0.000 | 0.240 |
| 43.1 | A | -0.428 | -0.525 | -0.486 | 0.000 | -0.236 | 0.000 |
| 43.5 | B | 0.000 | 0.000 | 0.000 | -0.019 | 0.000 | -0.010 |
| 43.9 | A | 0.311 | 0.426 | -0.592 | 0.000 | 0.024 | 0.000 |
| 45.0 | B | 0.000 | 0.000 | 0.000 | -0.377 | 0.000 | 0.245 |
| 45.2 | A | -0.418 | -0.329 | -0.798 | 0.000 | -0.102 | 0.000 |
| 45.4 | A | 0.314 | -0.652 | 0.117 | 0.000 | 0.312 | 0.000 |
| 46.4 | B | 0.000 | 0.000 | 0.000 | -0.355 | 0.000 | 0.021 |
| 46.4 | A | -1.168 | -0.744 | -0.520 | 0.000 | -0.318 | 0.000 |
| 47.1 | B | 0.000 | 0.000 | 0.000 | 0.123 | 0.000 | -0.474 |
| 47.3 | A | -0.158 | -0.014 | -0.175 | 0.000 | 0.064 | 0.000 |
| 49.5 | B | 0.000 | 0.000 | 0.000 | -0.650 | 0.000 | -0.166 |
| 49.7 | A | -0.007 | -0.302 | 0.460 | 0.000 | 0.147 | 0.000 |
| 49.9 | B | 0.000 | 0.000 | 0.000 | 0.246 | 0.000 | -0.033 |
| 50.2 | B | 0.000 | 0.000 | 0.000 | 0.630 | 0.000 | -0.854 |
| 51.7 | A | 0.173 | -0.181 | -0.579 | 0.000 | 0.174 | 0.000 |
| 51.8 | B | 0.000 | 0.000 | 0.000 | -0.421 | 0.000 | 0.204 |
| 52.8 | A | 0.709 | 0.030 | -0.516 | 0.000 | 0.231 | 0.000 |
| 53.1 | B | 0.000 | 0.000 | 0.000 | 0.194 | 0.000 | 0.174 |
| 53.5 | A | 0.772 | 0.454 | -0.531 | 0.000 | 0.204 | 0.000 |
| 54.1 | B | 0.000 | 0.000 | 0.000 | -0.026 | 0.000 | 0.094 |
| 54.7 | A | 0.571 | -0.555 | -0.130 | 0.000 | 0.250 | 0.000 |
| 55.8 | A | -0.155 | -0.401 | 0.223 | 0.000 | -0.163 | 0.000 |
| 56.8 | B | 0.000 | 0.000 | 0.000 | 0.382 | 0.000 | 0.228 |
| 58.2 | B | 0.000 | 0.000 | 0.000 | -0.226 | 0.000 | 0.058 |
| 60.3 | A | 0.346 | -0.335 | 0.068 | 0.000 | 0.336 | 0.000 |
| 61.1 | A | -0.101 | 0.282 | 0.016 | 0.000 | -0.035 | 0.000 |
| 61.5 | B | 0.000 | 0.000 | 0.000 | -0.027 | 0.000 | -0.379 |
| 62.3 | A | -0.409 | -0.692 | -0.024 | 0.000 | 0.184 | 0.000 |
| 62.4 | B | 0.000 | 0.000 | 0.000 | 0.016 | 0.000 | -0.368 |
| 63.3 | A | 0.423 | 0.061 | -0.534 | 0.000 | 0.159 | 0.000 |
| 63.7 | B | 0.000 | 0.000 | 0.000 | -0.310 | 0.000 | -0.241 |
| 65.5 | B | 0.000 | 0.000 | 0.000 | 0.164 | 0.000 | -0.152 |
| 66.3 | A | -0.703 | -0.343 | 0.871 | 0.000 | -0.245 | 0.000 |
| 66.6 | B | 0.000 | 0.000 | 0.000 | -0.232 | 0.000 | -0.242 |
| 67.8 | A | -0.866 | -0.177 | 1.068 | 0.000 | -0.177 | 0.000 |
| 68.4 | B | 0.000 | 0.000 | 0.000 | 0.182 | 0.000 | -0.801 |
| 69.0 | B | 0.000 | 0.000 | 0.000 | -0.968 | 0.000 | 0.378 |
| 69.6 | B | 0.000 | 0.000 | 0.000 | -0.673 | 0.000 | 0.508 |
| 70.2 | A | -0.690 | 0.154 | 0.778 | 0.000 | -0.034 | 0.000 |
| 70.3 | B | 0.000 | 0.000 | 0.000 | 0.247 | 0.000 | -0.105 |
| 70.6 | A | 0.724 | -0.237 | -0.512 | 0.000 | 0.264 | 0.000 |
| 72.1 | A | -0.046 | 0.409 | 0.658 | 0.000 | -0.454 | 0.000 |
| 72.8 | B | 0.000 | 0.000 | 0.000 | -0.215 | 0.000 | 0.353 |
| 73.4 | A | -0.169 | 0.313 | 0.035 | 0.000 | 0.402 | 0.000 |
| 74.3 | A | 0.079 | -0.334 | -0.565 | 0.000 | 0.312 | 0.000 |
| 75.0 | B | 0.000 | 0.000 | 0.000 | 0.224 | 0.000 | -0.255 |
| 75.6 | A | -0.046 | 0.339 | -0.451 | 0.000 | 0.117 | 0.000 |
| 77.3 | A | -0.497 | -0.545 | -0.144 | 0.000 | 0.148 | 0.000 |
| 78.8 | A | 0.092 | -0.153 | -0.192 | 0.000 | 0.155 | 0.000 |
| 81.1 | B | 0.000 | 0.000 | 0.000 | -0.238 | 0.000 | 0.366 |
| 84.4 | A | 0.040 | -0.325 | -0.116 | 0.000 | 0.020 | 0.000 |
| 100.4 | A | 4.644 | 1.521 | 3.716 | 0.000 | -2.551 | 0.000 |
| 115.8 | A | 2.051 | 1.879 | 2.365 | 0.000 | 0.111 | 0.000 |
| 115.9 | B | 0.000 | 0.000 | 0.000 | 0.042 | 0.000 | -0.049 |
| 119.0 | B | 0.000 | 0.000 | 0.000 | -0.255 | 0.000 | 0.281 |
| 119.5 | A | -1.508 | -1.286 | -1.024 | 0.000 | 0.348 | 0.000 |
| 139.4 | B | 0.000 | 0.000 | 0.000 | 0.088 | 0.000 | 0.172 |
| 192.5 | A | -0.878 | -1.185 | -1.072 | 0.000 | -0.093 | 0.000 |
| 228.9 | B | 0.000 | 0.000 | 0.000 | -0.521 | 0.000 | 0.336 |
| 230.6 | A | -0.651 | 0.521 | 0.048 | 0.000 | -0.217 | 0.000 |
| 231.3 | B | 0.000 | 0.000 | 0.000 | -0.186 | 0.000 | 0.154 |
| 236.7 | A | -0.199 | -0.655 | 0.526 | 0.000 | 0.336 | 0.000 |
| 247.6 | B | 0.000 | 0.000 | 0.000 | 0.036 | 0.000 | 0.023 |
| 249.8 | A | 0.782 | -1.499 | 0.766 | 0.000 | 0.674 | 0.000 |
| 253.1 | B | 0.000 | 0.000 | 0.000 | 0.244 | 0.000 | 0.528 |
| 257.8 | A | 0.358 | 0.649 | -1.451 | 0.000 | 0.091 | 0.000 |
| 278.1 | A | -0.374 | 0.240 | -0.278 | 0.000 | -0.343 | 0.000 |
| 278.5 | B | 0.000 | 0.000 | 0.000 | -0.494 | 0.000 | 0.523 |
| 284.0 | A | 0.114 | -0.086 | -0.509 | 0.000 | -0.185 | 0.000 |
| 284.2 | B | 0.000 | 0.000 | 0.000 | 0.551 | 0.000 | -0.731 |

#### The lines of a powder

A powder sees only a tensor's mean a and its anisotropy γ, summed in squares over any partners. The activity, here for each primitive cell, is 45a² + 7γ², and the depolarisation ratio is 3γ²/(45a² + 4γ²), which is 0.75 unless the mode keeps the whole symmetry. For the strongest line, at 100 cm⁻¹ (A), a² = 10.8482 and γ² = 27.2359 Å⁴/amu, so 45a² + 7γ² = 678.82. A line's area is the activity times (ν₀ − ν)⁴ (n + 1)/ν, where ν₀ is the laser's 18,797 cm⁻¹ and n is the mode's occupation, here 1.617 at 300 K. These modes include polar ones. Light that is sent straight back makes a wave along its own path, whose field mixes those modes and moves some of their scattering to other frequencies. So the waves were found for 300 directions, and each one's scattering was shared among the modes that it is made of, with a weight of 1/(1 + (Δ/15 cm⁻¹)⁴) for its distance Δ from each. That usually lowers a polar line's activity, and mixing can raise it. The depolarisation ratios are those of the plain tensors. For this line the activity that is seen becomes 678.31. As the share of the light that is sent straight back, this line's is 910 × 10⁻⁹ per cm and steradian.

| cm⁻¹ | Symmetry | a² | γ² | Activity (Å⁴/amu) | Activity seen | Depolarisation | Area (strongest = 100) | Kinetic energy and motion |
| --- | --- | --- | --- | --- | --- | --- | --- | --- |
| 16.4 | B | 0 | 0.0933 | 0.653 | 1.09 | 0.75 | 5.0 | Tl 58%, I 35% |
| 18.6 | B | 0 | 0.245 | 1.72 | 1.36 | 0.75 | 4.9 | Tl 83% |
| 20.9 | B | 0 | 0.145 | 1.01 | 0.973 | 0.75 | 2.8 | Tl 79% |
| 21.8 | B | 0 | 1.44 | 10.1 | 8.80 | 0.75 | 23.4 | Tl 42%, I 33%, Rb 17% |
| 21.8 | A | 0.0125 | 0.0280 | 0.757 | 1.21 | 0.12 | 3.2 | I 59%, Tl 38% |
| 23.6 | B | 0 | 0.154 | 1.08 | 1.89 | 0.75 | 4.3 | Tl 44%, Hg 34%, I 17% |
| 25.6 | B | 0 | 0.148 | 1.04 | 0.913 | 0.75 | 1.8 | Tl 74%, I 18% |
| 26.3 | A | 0.0052 | 0.133 | 1.17 | 1.21 | 0.52 | 2.2 | Tl 58%, Hg 27% |
| 26.4 | B | 0 | 0.0510 | 0.357 | 0.510 | 0.75 | 0.9 | Tl 67%, I 22% |
| 27.1 | B | 0 | 0.366 | 2.56 | 3.07 | 0.75 | 5.3 | Tl 58%, I 28% |
| 27.1 | A | 0 | 0.871 | 6.10 | 4.37 | 0.75 | 7.6 | Tl 60%, I 23% |
| 27.5 | A | 0.0193 | 0.352 | 3.33 | 4.25 | 0.46 | 7.2 | Tl 73%, I 18% |
| 28.6 | A | 0.0175 | 0.430 | 3.80 | 4.37 | 0.51 | 6.9 | Tl 64%, I 20% |
| 28.8 | B | 0 | 0.0488 | 0.342 | 0.447 | 0.75 | 0.7 | Tl 67%, I 26% |
| 29.3 | B | 0 | 0.219 | 1.53 | 1.73 | 0.75 | 2.6 | Tl 41%, I 28%, Rb 17% |
| 30.5 | B | 0 | 0.120 | 0.839 | 1.58 | 0.75 | 2.2 | Tl 43%, I 43% |
| 30.9 | B | 0 | 0.0070 | 0.0490 | 0.685 | 0.75 | 0.9 | Tl 49%, I 34% |
| 31.2 | A | 0.0048 | 0.107 | 0.963 | 1.05 | 0.50 | 1.4 | I 50%, Tl 42% |
| 32.1 | B | 0 | 0.0378 | 0.264 | 0.405 | 0.75 | 0.5 | Tl 69%, I 25% |
| 32.9 | A | 0.0040 | 0.0598 | 0.600 | 1.96 | 0.43 | 2.3 | Tl 71%, I 19% |
| 33.0 | B | 0 | 0.656 | 4.59 | 2.61 | 0.75 | 3.1 | Tl 47%, I 36% |
| 34.4 | A | 0.0010 | 0.236 | 1.70 | 4.60 | 0.72 | 5.0 | Tl 43%, I 39%, Hg 16% |
| 34.6 | B | 0 | 0.140 | 0.977 | 1.62 | 0.75 | 1.8 | I 56%, Tl 33% |
| 35.3 | A | 0.0182 | 0.0647 | 1.27 | 1.55 | 0.18 | 1.6 | I 54%, Tl 46% |
| 35.5 | B | 0 | 1.95 | 13.7 | 8.46 | 0.75 | 8.7 | I 49%, Tl 32% |
| 36.6 | A | 0.0498 | 2.57 | 20.2 | 14.7 | 0.62 | 14.4 | Hg 55%, I 25%, Tl 18% |
| 36.8 | B | 0 | 0.150 | 1.05 | 6.72 | 0.75 | 6.5 | I 57%, Tl 38% |
| 37.3 | B | 0 | 1.09 | 7.66 | 7.60 | 0.75 | 7.1 | Tl 37%, I 34%, Hg 22% |
| 38.0 | B | 0 | 0.488 | 3.42 | 4.10 | 0.75 | 3.7 | I 59%, Hg 21%, Tl 15% |
| 39.1 | A | 0.0060 | 0.710 | 5.24 | 3.77 | 0.68 | 3.2 | I 59%, Tl 19% |
| 39.7 | A | 0.0001 | 1.48 | 10.4 | 8.46 | 0.75 | 7.0 | I 57%, Tl 35% |
| 40.2 | B | 0 | 0.123 | 0.863 | 3.29 | 0.75 | 2.7 | I 58%, Tl 33% |
| 40.6 | A | 0.0005 | 1.18 | 8.28 | 8.27 | 0.75 | 6.6 | Tl 51%, I 42% |
| 40.8 | B | 0 | 0.0463 | 0.324 | 1.25 | 0.75 | 1.0 | I 73%, Tl 16% |
| 42.1 | B | 0 | 1.36 | 9.49 | 8.65 | 0.75 | 6.4 | I 44%, Hg 25%, Tl 23% |
| 43.1 | A | 0.230 | 0.175 | 11.6 | 10.5 | 0.05 | 7.5 | I 66%, Tl 26% |
| 43.5 | B | 0 | 0.0014 | 0.0098 | 3.55 | 0.75 | 2.5 | I 58%, Tl 29% |
| 43.9 | A | 0.0023 | 0.935 | 6.65 | 5.79 | 0.73 | 4.0 | I 53%, Tl 38% |
| 45.0 | B | 0 | 0.607 | 4.25 | 5.04 | 0.75 | 3.3 | I 65%, Tl 21% |
| 45.2 | A | 0.265 | 0.217 | 13.5 | 13.3 | 0.05 | 8.7 | I 58%, Tl 39% |
| 45.4 | A | 0.0054 | 1.07 | 7.76 | 11.0 | 0.71 | 7.1 | I 77%, Tl 18% |
| 46.4 | B | 0 | 0.379 | 2.65 | 8.52 | 0.75 | 5.3 | I 53%, Tl 35% |
| 46.4 | A | 0.657 | 0.629 | 34.0 | 20.2 | 0.06 | 12.4 | I 66%, Tl 28% |
| 47.1 | B | 0 | 0.718 | 5.03 | 6.05 | 0.75 | 3.6 | I 73%, Tl 15% |
| 47.3 | A | 0.0134 | 0.0359 | 0.852 | 0.830 | 0.14 | 0.5 | I 84% |
| 49.5 | B | 0 | 1.35 | 9.44 | 8.27 | 0.75 | 4.5 | I 70%, Tl 21% |
| 49.7 | A | 0.0025 | 0.507 | 3.67 | 7.90 | 0.71 | 4.3 | I 72%, Tl 23% |
| 49.9 | B | 0 | 0.185 | 1.30 | 3.39 | 0.75 | 1.8 | I 62%, Tl 28% |
| 50.2 | B | 0 | 3.38 | 23.7 | 15.9 | 0.75 | 8.4 | I 84% |
| 51.7 | A | 0.0382 | 0.515 | 5.32 | 5.12 | 0.41 | 2.6 | I 73%, Tl 21% |
| 51.8 | B | 0 | 0.656 | 4.59 | 7.41 | 0.75 | 3.7 | I 74%, Tl 16% |
| 52.8 | A | 0.0055 | 1.29 | 9.28 | 7.16 | 0.72 | 3.5 | I 78%, Tl 16% |
| 53.1 | B | 0 | 0.203 | 1.42 | 5.21 | 0.75 | 2.5 | I 62%, Rb 19%, Tl 17% |
| 53.5 | A | 0.0537 | 1.51 | 13.0 | 12.0 | 0.54 | 5.7 | I 83% |
| 54.1 | B | 0 | 0.0283 | 0.198 | 0.563 | 0.75 | 0.3 | I 86% |
| 54.7 | A | 0.0014 | 1.16 | 8.16 | 6.59 | 0.74 | 3.0 | I 95% |
| 55.8 | A | 0.0123 | 0.376 | 3.18 | 4.16 | 0.55 | 1.8 | I 83% |
| 56.8 | B | 0 | 0.593 | 4.15 | 3.44 | 0.75 | 1.5 | I 71%, Rb 23% |
| 58.2 | B | 0 | 0.163 | 1.14 | 1.80 | 0.75 | 0.7 | I 71%, Rb 18% |
| 60.3 | A | 0.0007 | 0.689 | 4.85 | 4.87 | 0.74 | 1.8 | I 86% |
| 61.1 | A | 0.0043 | 0.120 | 1.03 | 3.11 | 0.53 | 1.1 | Rb 50%, I 41% |
| 61.5 | B | 0 | 0.433 | 3.03 | 2.69 | 0.75 | 1.0 | I 78%, Rb 17% |
| 62.3 | A | 0.141 | 0.440 | 9.41 | 8.75 | 0.16 | 3.1 | I 96% |
| 62.4 | B | 0 | 0.407 | 2.85 | 2.76 | 0.75 | 1.0 | I 83% |
| 63.3 | A | 0.0003 | 0.776 | 5.44 | 6.08 | 0.75 | 2.1 | I 65%, Tl 24% |
| 63.7 | B | 0 | 0.464 | 3.25 | 3.64 | 0.75 | 1.2 | I 73%, Rb 17% |
| 65.5 | B | 0 | 0.150 | 1.05 | 2.23 | 0.75 | 0.7 | I 86% |
| 66.3 | A | 0.0034 | 2.22 | 15.7 | 8.31 | 0.74 | 2.6 | I 67%, Rb 24% |
| 66.6 | B | 0 | 0.337 | 2.36 | 2.96 | 0.75 | 0.9 | I 52%, Rb 42% |
| 67.8 | A | 0.0001 | 2.98 | 20.8 | 21.4 | 0.75 | 6.5 | I 88% |
| 68.4 | B | 0 | 2.02 | 14.2 | 13.5 | 0.75 | 4.0 | I 85% |
| 69.0 | B | 0 | 3.24 | 22.7 | 24.6 | 0.75 | 7.2 | I 74%, Rb 19% |
| 69.6 | B | 0 | 2.13 | 14.9 | 10.9 | 0.75 | 3.2 | I 75% |
| 70.2 | A | 0.0065 | 1.63 | 11.7 | 11.5 | 0.72 | 3.3 | I 90% |
| 70.3 | B | 0 | 0.216 | 1.51 | 7.37 | 0.75 | 2.1 | I 69%, Rb 28% |
| 70.6 | A | 0.0001 | 1.47 | 10.3 | 10.6 | 0.75 | 3.0 | I 89% |
| 72.1 | A | 0.116 | 1.000 | 12.2 | 9.57 | 0.33 | 2.6 | I 86% |
| 72.8 | B | 0 | 0.512 | 3.58 | 4.17 | 0.75 | 1.1 | I 81% |
| 73.4 | A | 0.0035 | 0.659 | 4.77 | 4.91 | 0.71 | 1.3 | I 88% |
| 74.3 | A | 0.0748 | 0.611 | 7.65 | 7.16 | 0.32 | 1.8 | I 95% |
| 75.0 | B | 0 | 0.345 | 2.41 | 2.54 | 0.75 | 0.6 | I 86% |
| 75.6 | A | 0.0028 | 0.509 | 3.69 | 3.61 | 0.71 | 0.9 | I 94% |
| 77.3 | A | 0.156 | 0.209 | 8.50 | 7.55 | 0.08 | 1.8 | I 88% |
| 78.8 | A | 0.0071 | 0.143 | 1.32 | 1.39 | 0.48 | 0.3 | I 62%, Rb 37% |
| 81.1 | B | 0 | 0.572 | 4.00 | 3.96 | 0.75 | 0.9 | I 92% |
| 84.4 | A | 0.0178 | 0.102 | 1.52 | 2.09 | 0.25 | 0.4 | I 82% |
| 100.4 | A | 10.8 | 27.2 | 679 | 678 | 0.14 | 100.0 | I 84%, Hg 16% |
| 115.8 | A | 4.40 | 0.220 | 200 | 191 | 0.00 | 21.8 | I 100% |
| 115.9 | B | 0 | 0.0125 | 0.0875 | 9.27 | 0.75 | 1.1 | I 100% |
| 119.0 | B | 0 | 0.432 | 3.03 | 3.02 | 0.75 | 0.3 | I 99% |
| 119.5 | A | 1.62 | 0.540 | 76.7 | 76.7 | 0.02 | 8.3 | I 99% |
| 139.4 | B | 0 | 0.112 | 0.785 | 0.765 | 0.75 | 0.1 | I 67%, Hg 32% |
| 192.5 | A | 1.09 | 0.0985 | 49.8 | 49.8 | 0.01 | 2.4 | Hg 83%, I 16%; stretches Hg–Hg |
| 228.9 | B | 0 | 1.15 | 8.07 | 8.67 | 0.75 | 0.3 | Mg 87%; stretches Mg–I |
| 230.6 | A | 0.0007 | 1.19 | 8.33 | 7.67 | 0.74 | 0.3 | Mg 87%; stretches Mg–I |
| 231.3 | B | 0 | 0.175 | 1.23 | 2.83 | 0.75 | 0.1 | Mg 87%; stretches Mg–I |
| 236.7 | A | 0.0120 | 1.40 | 10.4 | 10.4 | 0.68 | 0.4 | Mg 88%; stretches Mg–I |
| 247.6 | B | 0 | 0.0054 | 0.0378 | 2.96 | 0.75 | 0.1 | Mg 88%; stretches Mg–I |
| 249.8 | A | 0.0003 | 6.53 | 45.7 | 39.6 | 0.75 | 1.2 | Mg 88%; stretches Mg–I |
| 253.1 | B | 0 | 1.02 | 7.12 | 10.0 | 0.75 | 0.3 | Mg 88%; stretches Mg–I |
| 257.8 | A | 0.0219 | 3.91 | 28.3 | 26.2 | 0.71 | 0.8 | Mg 89%; stretches Mg–I |
| 278.1 | A | 0.0189 | 0.680 | 5.61 | 5.45 | 0.57 | 0.1 | Mg 90%; stretches Mg–I |
| 278.5 | B | 0 | 1.55 | 10.9 | 16.0 | 0.75 | 0.4 | Mg 90%; stretches Mg–I |
| 284.0 | A | 0.0257 | 0.407 | 4.00 | 5.69 | 0.44 | 0.1 | Mg 90%; stretches Mg–I |
| 284.2 | B | 0 | 2.52 | 17.6 | 10.4 | 0.75 | 0.3 | Mg 90%; stretches Mg–I |

The Raman tensors are static ones, which hold for a laser well below the crystal's electronic transitions. On its k-mesh, r²SCAN+rVV10 gives a gap of 2.56 eV and a smallest direct gap of 2.58 eV. The r²SCAN run for the field gives a gap of 2.42 eV on its own mesh. The laser's 2.33 eV is 0.09 eV below the smallest calculated gap, where the approach to resonance can already strengthen some lines more than others.

These gaps are only a guide to where absorption starts, since semilocal functionals tend to make gaps too small, a k-mesh can miss the band edges, and excitons are left out. The modes' frequencies and symmetries don't depend on the laser, but the strengths are those of scattering far from resonance, and a spectrum measured with this laser may have different ones.

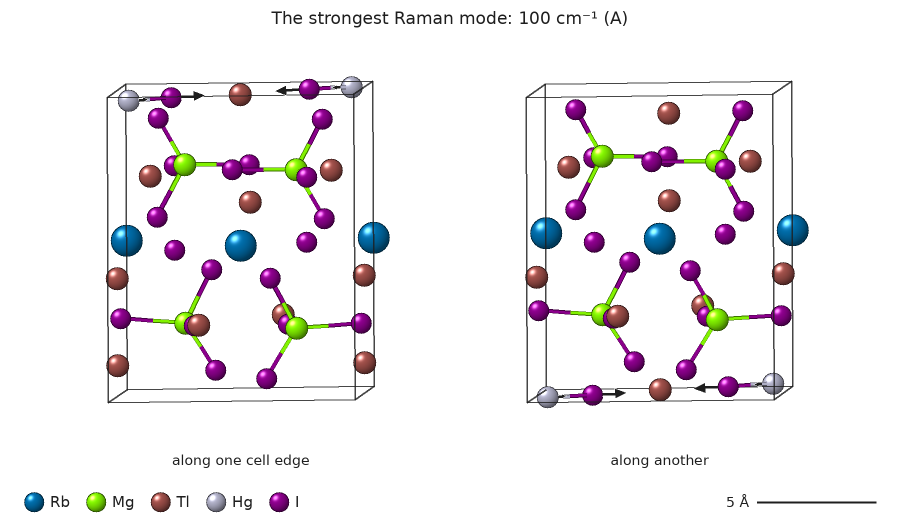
The strongest Raman mode of ordering F1-1 (P2), at 100 cm⁻¹ (A). Its kinetic energy and motion: I 84%, Hg 16%. The arrows give the atoms' displacements, much enlarged and seen along two edges of the cell. Those under 15% of the largest are left out.

With each line a Lorentzian of 6 cm⁻¹, an assumed width, the spectrum's peaks are as follows, in % of the tallest.

| cm⁻¹ | Height |
| --- | --- |
| 22 | 48.5 |
| 28 | 52.9 |
| 37 | 70.7 |
| 45 | 71.6 |
| 69 | 37.4 |
| 100 | 100.0 |
| 116 | 30.0 |
| 192 | 2.6 |
| 230 | 0.9 |
| 236 | 0.7 |
| 250 | 1.7 |
| 257 | 1.2 |
| 278 | 0.8 |
| 284 | 0.6 |

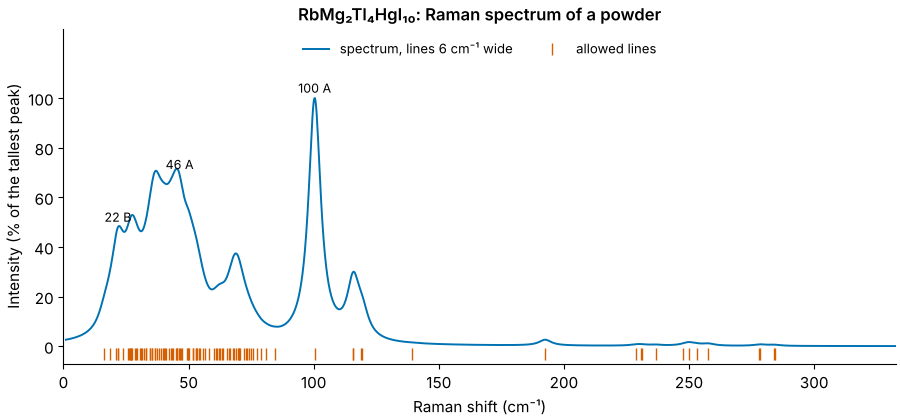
The Stokes Raman spectrum of a powder of ordering F1-1 (P2), for a laser at 532 nm and 300 K, with resonance left out, with an assumed width of 6 cm⁻¹. The ticks mark every real line that symmetry allows.

#### Error bars

The program's bound of 1.49 Å² is 4% of the largest slope, 36 Å². An area goes as a slope's square, so the strongest lines' areas are within about 9%, and weak lines' less well.

The error bars are numerical, and rounded up. They leave out the functional's own error, which is usually the larger, and all effects of temperature.

### Ordering F1-2 (P1)

#### The Raman tensors

A vibration scatters light if it changes the polarisability. The modes are from r²SCAN+rVV10. Each allowed mode was frozen in, by 0.03 Å for the atom that moves most and in both senses, and ε∞ was calculated for both in r²SCAN, in our DFT code, on a mesh of 2×2×2 k-points. The slope of the polarisability is V/4π times that of ε∞, and was averaged over the symmetry. This took the place of third-order perturbation theory, which was stopped at the time limit that had been set for it.

Our DFT code returned these values of ε∞, as xx, yy, zz, yz, xz and xy, with the normal coordinate Q in Å √amu:

| cm⁻¹ | Symmetry | Q | At +Q | At −Q |
| --- | --- | --- | --- | --- |
| 18.8 | A | 1.1000 | 4.828922 4.682888 4.724782 -0.001685 -0.000030 -0.087943 | 4.829059 4.682902 4.724779 0.000186 -0.000313 -0.087851 |
| 19.9 | A | 1.1980 | 4.828981 4.682765 4.724764 0.002010 0.000057 -0.087972 | 4.829050 4.682965 4.724808 -0.003504 -0.000404 -0.087802 |
| 21.0 | A | 0.9522 | 4.828276 4.680298 4.723565 -0.000594 -0.000011 -0.089098 | 4.829936 4.685741 4.726462 -0.000906 -0.000335 -0.086389 |
| 23.8 | A | 0.6884 | 4.828999 4.682874 4.724944 -0.003963 -0.003338 -0.087809 | 4.829071 4.683023 4.725069 0.002464 0.002992 -0.087754 |
| 24.3 | A | 0.8939 | 4.829118 4.683017 4.725094 -0.001790 -0.000054 -0.087792 | 4.829182 4.683034 4.725136 0.000293 -0.000291 -0.087738 |
| 25.6 | A | 0.8386 | 4.828158 4.683094 4.727199 -0.000727 -0.000236 -0.088835 | 4.830185 4.683000 4.722986 -0.000772 -0.000113 -0.086712 |
| 26.8 | A | 0.9502 | 4.829370 4.682847 4.725031 0.001443 -0.000623 -0.087712 | 4.828871 4.683117 4.725038 -0.002939 0.000280 -0.087876 |
| 27.0 | A | 0.8693 | 4.829376 4.682977 4.725084 0.000123 0.000324 -0.087703 | 4.828821 4.683066 4.725101 -0.001620 -0.000674 -0.087926 |
| 27.4 | A | 0.9893 | 4.834424 4.680251 4.725281 -0.001290 -0.000038 -0.085835 | 4.823906 4.685930 4.724554 -0.000230 -0.000314 -0.089552 |
| 27.6 | A | 0.8633 | 4.828102 4.683389 4.724971 -0.001970 0.000453 -0.088180 | 4.830008 4.682492 4.725098 0.000490 -0.000789 -0.087414 |
| 27.9 | A | 0.9465 | 4.829297 4.682717 4.725017 0.000683 0.002282 -0.087665 | 4.828918 4.683321 4.725074 -0.002176 -0.002628 -0.087819 |
| 28.0 | A | 1.1140 | 4.832109 4.678376 4.723399 -0.000849 -0.000363 -0.087171 | 4.826246 4.687822 4.726539 -0.000658 0.000020 -0.088068 |
| 28.6 | A | 0.9664 | 4.828926 4.683121 4.725370 0.001433 -0.001517 -0.087616 | 4.829039 4.682863 4.724960 -0.002935 0.001174 -0.087870 |
| 28.9 | A | 0.6966 | 4.830060 4.681283 4.722802 -0.000573 -0.000238 -0.088803 | 4.828203 4.684803 4.727098 -0.000924 -0.000109 -0.086681 |
| 31.1 | A | 0.9000 | 4.828958 4.683066 4.725176 -0.001482 0.000523 -0.087833 | 4.829240 4.683019 4.725172 -0.000018 -0.000872 -0.087727 |
| 31.5 | A | 1.4578 | 4.835671 4.679423 4.724503 -0.000813 -0.000243 -0.086097 | 4.822980 4.687150 4.725379 -0.000694 -0.000112 -0.089022 |
| 32.1 | A | 0.8868 | 4.828646 4.683073 4.725210 -0.001557 -0.001962 -0.087991 | 4.829627 4.682819 4.724987 0.000062 0.001616 -0.087576 |
| 32.4 | A | 0.9993 | 4.825544 4.684242 4.726341 -0.001181 0.000708 -0.089160 | 4.832800 4.682014 4.723460 -0.000310 -0.001064 -0.086285 |
| 32.5 | A | 1.1235 | 4.830104 4.682751 4.724721 -0.003468 0.002857 -0.087491 | 4.828219 4.683149 4.725458 0.001965 -0.003163 -0.088178 |
| 32.7 | A | 0.8897 | 4.828829 4.683053 4.725217 -0.001374 -0.000013 -0.087729 | 4.829141 4.683006 4.725104 -0.000118 -0.000349 -0.087629 |
| 34.5 | A | 0.8727 | 4.826691 4.680128 4.721197 -0.000843 0.000049 -0.086955 | 4.831501 4.685919 4.728646 -0.000643 -0.000397 -0.088587 |
| 35.2 | A | 1.0684 | 4.826364 4.683904 4.726466 0.000257 -0.001016 -0.087508 | 4.832274 4.682437 4.723510 -0.001722 0.000669 -0.087873 |
| 35.4 | A | 1.1101 | 4.829702 4.682618 4.724827 0.003183 -0.003647 -0.087913 | 4.828341 4.683276 4.725665 -0.004745 0.003320 -0.087905 |
| 36.1 | A | 1.3184 | 4.829057 4.683120 4.725315 -0.000710 0.002769 -0.087879 | 4.828769 4.682692 4.725035 -0.000763 -0.003129 -0.087850 |
| 36.4 | A | 1.2440 | 4.829047 4.682893 4.724880 0.001028 -0.004689 -0.087834 | 4.828977 4.683217 4.725607 -0.002546 0.004336 -0.087905 |
| 36.8 | A | 1.0970 | 4.823695 4.690732 4.727718 -0.000740 -0.000213 -0.087384 | 4.835340 4.676143 4.722653 -0.000758 -0.000127 -0.088091 |
| 38.6 | A | 1.1398 | 4.829530 4.682593 4.725002 -0.007816 0.005714 -0.087810 | 4.829038 4.683669 4.725723 0.006408 -0.006031 -0.087813 |
| 39.3 | A | 1.2632 | 4.835074 4.676225 4.720723 -0.000431 -0.000539 -0.085947 | 4.823691 4.690639 4.729400 -0.001106 0.000196 -0.089732 |
| 39.8 | A | 1.1658 | 4.828629 4.683416 4.725741 -0.004357 0.000836 -0.087974 | 4.829578 4.682497 4.725298 0.002830 -0.001205 -0.087630 |
| 40.1 | A | 1.1527 | 4.825749 4.685037 4.722601 -0.000816 0.000054 -0.090751 | 4.832998 4.681302 4.727787 -0.000664 -0.000397 -0.084827 |
| 40.2 | A | 1.3158 | 4.828853 4.683241 4.724513 0.003689 -0.004905 -0.088239 | 4.829484 4.682643 4.725318 -0.005213 0.004563 -0.087452 |
| 40.6 | A | 1.0233 | 4.826315 4.678087 4.732494 -0.000587 -0.000280 -0.089462 | 4.832312 4.688478 4.717868 -0.000915 -0.000073 -0.085975 |
| 41.4 | A | 1.0354 | 4.829085 4.683043 4.725251 0.001683 0.001291 -0.087719 | 4.828828 4.682934 4.725105 -0.003184 -0.001630 -0.087889 |
| 42.8 | A | 1.0536 | 4.828866 4.682848 4.724953 -0.000602 -0.001207 -0.087559 | 4.829018 4.683025 4.725063 -0.000906 0.000859 -0.087958 |
| 43.4 | A | 1.0242 | 4.832340 4.678904 4.726183 -0.000463 -0.000277 -0.085950 | 4.825922 4.687173 4.723682 -0.001022 -0.000066 -0.089610 |
| 43.8 | A | 1.1119 | 4.831436 4.684992 4.726446 -0.001743 0.000238 -0.085289 | 4.827272 4.681246 4.723518 0.000211 -0.000605 -0.090339 |
| 43.9 | A | 1.1851 | 4.829525 4.684090 4.725592 0.005100 -0.002346 -0.087355 | 4.829031 4.682195 4.725080 -0.006586 0.002025 -0.088348 |
| 44.4 | A | 0.9455 | 4.829239 4.682848 4.725274 -0.003974 0.000392 -0.087697 | 4.828999 4.683131 4.724892 0.002474 -0.000741 -0.087572 |
| 44.7 | A | 0.8789 | 4.832562 4.681264 4.729640 -0.000353 -0.000175 -0.087182 | 4.825833 4.684833 4.720493 -0.001144 -0.000173 -0.088327 |
| 45.5 | A | 1.2124 | 4.820431 4.675223 4.717190 -0.000496 -0.000291 -0.090539 | 4.838141 4.691278 4.733103 -0.001006 -0.000037 -0.084996 |
| 45.9 | A | 0.9354 | 4.826395 4.682493 4.719045 -0.000642 -0.000047 -0.087917 | 4.832227 4.683612 4.731106 -0.000847 -0.000293 -0.087674 |
| 46.2 | A | 0.8561 | 4.829139 4.683170 4.725407 -0.001376 0.002039 -0.087737 | 4.829013 4.682857 4.724905 -0.000130 -0.002393 -0.087848 |
| 46.9 | A | 0.7660 | 4.826137 4.681952 4.722300 -0.000820 -0.000058 -0.088862 | 4.832091 4.684305 4.727889 -0.000681 -0.000290 -0.086802 |
| 48.3 | A | 1.0239 | 4.829023 4.683145 4.725057 -0.002935 -0.000277 -0.087765 | 4.829082 4.682977 4.725111 0.001433 -0.000066 -0.087709 |
| 49.2 | A | 0.6810 | 4.828985 4.683275 4.725142 -0.001347 -0.000743 -0.087683 | 4.829130 4.682728 4.725078 -0.000153 0.000398 -0.087732 |
| 50.2 | A | 0.7134 | 4.825337 4.687432 4.724003 -0.000804 -0.000333 -0.089081 | 4.833032 4.678776 4.726024 -0.000697 -0.000010 -0.086455 |
| 50.8 | A | 0.6970 | 4.828982 4.683252 4.725020 -0.005392 0.002570 -0.087771 | 4.829239 4.682702 4.725119 0.003894 -0.002919 -0.087687 |
| 51.0 | A | 1.0126 | 4.833953 4.672123 4.727779 -0.000710 0.001618 -0.086526 | 4.824428 4.693726 4.722336 -0.000848 -0.001969 -0.089094 |
| 51.0 | A | 0.8305 | 4.830381 4.680562 4.725700 -0.002935 -0.005101 -0.087533 | 4.827975 4.685423 4.724508 0.001485 0.004753 -0.088033 |
| 51.6 | A | 1.0215 | 4.828891 4.684023 4.724978 -0.003481 0.004623 -0.087676 | 4.829351 4.681843 4.725235 0.002015 -0.004990 -0.087735 |
| 52.1 | A | 0.7497 | 4.828840 4.681967 4.725046 -0.004507 0.002499 -0.087882 | 4.829292 4.684046 4.725131 0.003008 -0.002837 -0.087505 |
| 52.3 | A | 1.0549 | 4.828073 4.678157 4.725377 0.000786 -0.000573 -0.088783 | 4.830324 4.688025 4.725022 -0.002319 0.000230 -0.087023 |
| 53.5 | A | 1.0267 | 4.829036 4.682972 4.725034 -0.002062 -0.002012 -0.087503 | 4.828775 4.682905 4.725244 0.000558 0.001672 -0.087540 |
| 53.8 | A | 1.1755 | 4.826459 4.679154 4.723621 -0.000550 0.000005 -0.091253 | 4.831790 4.686700 4.726754 -0.000950 -0.000357 -0.084586 |
| 54.5 | A | 0.9910 | 4.820991 4.685213 4.729938 -0.000808 -0.000305 -0.090611 | 4.837471 4.681026 4.720209 -0.000691 -0.000039 -0.085112 |
| 56.3 | A | 1.0803 | 4.829652 4.683984 4.723714 -0.000731 -0.000296 -0.088200 | 4.828985 4.682466 4.726947 -0.000758 -0.000039 -0.087439 |
| 57.3 | A | 0.8151 | 4.829244 4.683177 4.725096 -0.002315 0.002132 -0.087733 | 4.829252 4.683116 4.725133 0.000812 -0.002482 -0.087675 |
| 58.7 | A | 0.6634 | 4.829111 4.683048 4.725123 -0.000678 -0.000725 -0.087701 | 4.829085 4.683070 4.725076 -0.000820 0.000379 -0.087751 |
| 59.6 | A | 0.4252 | 4.829077 4.682997 4.725166 -0.000133 -0.001131 -0.087805 | 4.829131 4.683031 4.724961 -0.001366 0.000784 -0.087689 |
| 60.2 | A | 0.9264 | 4.829173 4.681692 4.731195 -0.000716 -0.000249 -0.089900 | 4.829468 4.684710 4.719165 -0.000787 -0.000092 -0.085584 |
| 61.6 | A | 0.6441 | 4.829146 4.683022 4.725200 -0.002705 0.001881 -0.087808 | 4.829171 4.683040 4.725069 0.001209 -0.002229 -0.087744 |
| 62.1 | A | 0.8589 | 4.826853 4.682750 4.720778 -0.000648 -0.000225 -0.088124 | 4.831742 4.683682 4.729616 -0.000848 -0.000122 -0.087419 |
| 62.7 | A | 0.7445 | 4.829828 4.683352 4.725761 0.001816 0.001457 -0.087658 | 4.828470 4.682833 4.724435 -0.003307 -0.001789 -0.087986 |
| 62.8 | A | 0.4884 | 4.828466 4.682790 4.724402 0.000353 0.000480 -0.087948 | 4.829768 4.683286 4.725729 -0.001852 -0.000830 -0.087568 |
| 63.2 | A | 0.8561 | 4.827826 4.686835 4.724438 -0.000713 -0.000352 -0.088524 | 4.830369 4.679317 4.725906 -0.000790 0.000011 -0.086913 |
| 64.2 | A | 1.1166 | 4.829235 4.683522 4.725376 -0.003496 0.008643 -0.087848 | 4.829526 4.683279 4.725676 0.001996 -0.008995 -0.087733 |
| 65.9 | A | 0.7140 | 4.829171 4.682761 4.725007 -0.000836 -0.000620 -0.087863 | 4.828955 4.683016 4.724998 -0.000659 0.000276 -0.087939 |
| 67.2 | A | 0.7220 | 4.833523 4.677800 4.729330 -0.000574 -0.000173 -0.086504 | 4.825035 4.688465 4.720659 -0.000920 -0.000176 -0.089060 |
| 67.9 | A | 0.9998 | 4.828326 4.684403 4.725102 0.006825 -0.003551 -0.088146 | 4.830486 4.682005 4.725190 -0.008308 0.003218 -0.087626 |
| 68.2 | A | 0.8419 | 4.821580 4.691954 4.727741 -0.001344 0.000148 -0.089528 | 4.837448 4.674630 4.722660 -0.000172 -0.000503 -0.086021 |
| 68.5 | A | 1.0429 | 4.829742 4.683103 4.725248 -0.003341 0.003897 -0.087649 | 4.829275 4.683636 4.725454 0.001848 -0.004241 -0.087769 |
| 69.2 | A | 0.5160 | 4.829062 4.682894 4.724757 0.000003 -0.000755 -0.087386 | 4.829268 4.683206 4.725301 -0.001503 0.000408 -0.088096 |
| 69.3 | A | 1.0325 | 4.829527 4.683320 4.725625 0.004986 -0.004976 -0.087918 | 4.829294 4.683391 4.725293 -0.006485 0.004642 -0.087684 |
| 71.4 | A | 0.6987 | 4.832830 4.679917 4.722265 -0.000700 -0.000227 -0.086180 | 4.825703 4.686713 4.728050 -0.000799 -0.000117 -0.089292 |
| 71.8 | A | 0.8702 | 4.831074 4.681924 4.729409 -0.000778 -0.000164 -0.088052 | 4.827941 4.684662 4.721335 -0.000721 -0.000183 -0.087468 |
| 73.1 | A | 0.9285 | 4.829267 4.683125 4.725372 0.000948 -0.000933 -0.087597 | 4.829447 4.683502 4.725401 -0.002437 0.000574 -0.087856 |
| 73.2 | A | 1.1049 | 4.826892 4.678034 4.724141 -0.000844 -0.000232 -0.083450 | 4.832116 4.688927 4.726458 -0.000667 -0.000095 -0.092160 |
| 73.5 | A | 0.8841 | 4.829364 4.682948 4.725368 -0.001854 0.003407 -0.087667 | 4.829289 4.683425 4.725380 0.000366 -0.003762 -0.088031 |
| 73.8 | A | 0.8762 | 4.829432 4.684572 4.724104 -0.000783 -0.000076 -0.089988 | 4.829103 4.682067 4.725956 -0.000721 -0.000264 -0.085556 |
| 74.3 | A | 1.0168 | 4.829046 4.682384 4.724546 -0.000803 -0.000109 -0.087714 | 4.830490 4.684677 4.726681 -0.000699 -0.000234 -0.087652 |
| 75.2 | A | 0.4296 | 4.829130 4.683041 4.725053 -0.002002 0.000167 -0.087767 | 4.829095 4.682977 4.725063 0.000504 -0.000512 -0.087765 |
| 77.3 | A | 0.9413 | 4.831415 4.682265 4.730219 -0.000762 -0.000160 -0.087853 | 4.827574 4.684744 4.720890 -0.000738 -0.000187 -0.087751 |
| 78.9 | A | 0.7058 | 4.827189 4.680393 4.724019 -0.000775 -0.000175 -0.087397 | 4.831392 4.685975 4.726375 -0.000726 -0.000173 -0.088092 |
| 82.8 | A | 0.5988 | 4.829168 4.683048 4.725034 -0.001822 0.000935 -0.087806 | 4.829162 4.683035 4.725047 0.000322 -0.001281 -0.087806 |
| 86.6 | A | 0.6066 | 4.829087 4.683716 4.726251 -0.000727 -0.000208 -0.087914 | 4.829302 4.682459 4.724385 -0.000771 -0.000137 -0.087640 |
| 98.5 | A | 0.5383 | 4.848302 4.698611 4.734343 -0.000740 -0.000169 -0.097705 | 4.811193 4.668395 4.716435 -0.000758 -0.000177 -0.078292 |
| 116.1 | A | 0.8657 | 4.843290 4.701603 4.738900 -0.000795 -0.000125 -0.086549 | 4.815654 4.665168 4.711609 -0.000710 -0.000204 -0.089048 |
| 116.2 | A | 0.8405 | 4.830545 4.684916 4.726295 -0.000346 -0.000512 -0.087589 | 4.828295 4.681842 4.724188 -0.001146 0.000150 -0.087817 |
| 118.9 | A | 0.9283 | 4.829611 4.683469 4.725402 0.000197 -0.001701 -0.087726 | 4.829415 4.683410 4.725471 -0.001694 0.001354 -0.087780 |
| 119.4 | A | 0.9747 | 4.816350 4.677266 4.714948 -0.000763 -0.000157 -0.085849 | 4.843070 4.689789 4.735978 -0.000735 -0.000188 -0.089950 |
| 135.9 | A | 0.5861 | 4.828744 4.682905 4.725050 -0.001454 -0.001141 -0.087458 | 4.828715 4.682870 4.725035 -0.000045 0.000795 -0.087431 |
| 189.6 | A | 0.6552 | 4.826615 4.678656 4.717035 -0.000752 -0.000175 -0.089625 | 4.832143 4.687786 4.733443 -0.000746 -0.000171 -0.085969 |
| 229.2 | A | 0.2242 | 4.829160 4.683019 4.725104 0.000271 -0.000661 -0.087727 | 4.829090 4.683069 4.725193 -0.001765 0.000317 -0.087734 |
| 231.1 | A | 0.2295 | 4.829609 4.682555 4.724803 -0.000810 -0.000135 -0.087486 | 4.828664 4.683552 4.725510 -0.000688 -0.000210 -0.087975 |
| 231.6 | A | 0.2309 | 4.829203 4.683055 4.725059 -0.001151 -0.000143 -0.087683 | 4.829084 4.683130 4.725139 -0.000351 -0.000206 -0.087733 |
| 237.2 | A | 0.2300 | 4.828158 4.683441 4.725474 -0.000755 -0.000163 -0.087809 | 4.830183 4.682776 4.724749 -0.000742 -0.000182 -0.087612 |
| 248.7 | A | 0.2172 | 4.829203 4.683048 4.725040 -0.000071 -0.000373 -0.087686 | 4.829071 4.683059 4.725222 -0.001426 0.000025 -0.087781 |
| 251.1 | A | 0.2190 | 4.828031 4.682569 4.727253 -0.000716 -0.000181 -0.089026 | 4.830281 4.683560 4.723018 -0.000784 -0.000163 -0.086435 |
| 254.0 | A | 0.2203 | 4.829141 4.683113 4.725035 -0.000282 0.000397 -0.087707 | 4.829140 4.682994 4.725134 -0.001217 -0.000742 -0.087733 |
| 258.9 | A | 0.2188 | 4.828030 4.686366 4.723161 -0.000762 -0.000183 -0.087446 | 4.830268 4.679812 4.727024 -0.000738 -0.000163 -0.088001 |
| 277.1 | A | 0.2194 | 4.829066 4.681208 4.725851 -0.000747 -0.000180 -0.088338 | 4.829291 4.684916 4.724328 -0.000752 -0.000164 -0.087167 |
| 277.5 | A | 0.2161 | 4.829178 4.683096 4.725057 -0.000639 -0.000260 -0.087756 | 4.829137 4.683005 4.725106 -0.000859 -0.000087 -0.087768 |
| 283.5 | A | 0.2097 | 4.830738 4.681522 4.724706 -0.000664 -0.000217 -0.087550 | 4.827580 4.684659 4.725475 -0.000832 -0.000131 -0.087955 |
| 283.9 | A | 0.2074 | 4.829280 4.682962 4.725048 -0.001797 0.000414 -0.087752 | 4.829020 4.683187 4.725131 0.000297 -0.000759 -0.087763 |

The mean of a mode's two senses misses the relaxed cell's ε∞ by up to 0.074, mostly because these runs sample the k-points differently. What the two senses share cancels in their difference.

So the Raman tensors, in Å²/√amu, are as follows, with one for each partner of a degenerate mode.

| cm⁻¹ | Symmetry | xx | yy | zz | yz | xz | xy |
| --- | --- | --- | --- | --- | --- | --- | --- |
| 18.8 | A | -0.007 | -0.001 | 0.000 | -0.094 | 0.014 | -0.005 |
| 19.9 | A | -0.003 | -0.009 | -0.002 | 0.254 | 0.021 | -0.008 |
| 21.0 | A | -0.096 | -0.316 | -0.168 | 0.018 | 0.019 | -0.157 |
| 23.8 | A | -0.006 | -0.012 | -0.010 | -0.516 | -0.508 | -0.004 |
| 24.3 | A | -0.004 | -0.001 | -0.003 | -0.129 | 0.015 | -0.003 |
| 25.6 | A | -0.133 | 0.006 | 0.277 | 0.003 | -0.008 | -0.140 |
| 26.8 | A | 0.029 | -0.016 | 0.000 | 0.255 | -0.052 | 0.010 |
| 27.0 | A | 0.035 | -0.006 | -0.001 | 0.111 | 0.063 | 0.014 |
| 27.4 | A | 0.587 | -0.317 | 0.041 | -0.059 | 0.015 | 0.208 |
| 27.6 | A | -0.122 | 0.057 | -0.008 | -0.157 | 0.079 | -0.049 |
| 27.9 | A | 0.022 | -0.035 | -0.003 | 0.167 | 0.287 | 0.009 |
| 28.0 | A | 0.291 | -0.468 | -0.156 | -0.009 | -0.019 | 0.044 |
| 28.6 | A | -0.006 | 0.015 | 0.023 | 0.250 | -0.154 | 0.015 |
| 28.9 | A | 0.147 | -0.279 | -0.341 | 0.028 | -0.010 | -0.168 |
| 31.1 | A | -0.017 | 0.003 | 0.000 | -0.090 | 0.086 | -0.007 |
| 31.5 | A | 0.481 | -0.293 | -0.033 | -0.005 | -0.005 | 0.111 |
| 32.1 | A | -0.061 | 0.016 | 0.014 | -0.101 | -0.223 | -0.026 |
| 32.4 | A | -0.401 | 0.123 | 0.159 | -0.048 | 0.098 | -0.159 |
| 32.5 | A | 0.093 | -0.020 | -0.036 | -0.267 | 0.296 | 0.034 |
| 32.7 | A | -0.019 | 0.003 | 0.007 | -0.078 | 0.021 | -0.006 |
| 34.5 | A | -0.304 | -0.367 | -0.471 | -0.013 | 0.028 | 0.103 |
| 35.2 | A | -0.306 | 0.076 | 0.153 | 0.102 | -0.087 | 0.019 |
| 35.4 | A | 0.068 | -0.033 | -0.042 | 0.394 | -0.347 | 0.000 |
| 36.1 | A | 0.012 | 0.018 | 0.012 | 0.002 | 0.247 | -0.001 |
| 36.4 | A | 0.003 | -0.014 | -0.032 | 0.159 | -0.401 | 0.003 |
| 36.8 | A | -0.586 | 0.735 | 0.255 | 0.001 | -0.004 | 0.036 |
| 38.6 | A | 0.024 | -0.052 | -0.035 | -0.689 | 0.569 | 0.000 |
| 39.3 | A | 0.498 | -0.630 | -0.379 | 0.030 | -0.032 | 0.165 |
| 39.8 | A | -0.045 | 0.044 | 0.021 | -0.340 | 0.097 | -0.016 |
| 40.1 | A | -0.347 | 0.179 | -0.248 | -0.007 | 0.022 | -0.284 |
| 40.2 | A | -0.026 | 0.025 | -0.034 | 0.374 | -0.397 | -0.033 |
| 40.6 | A | -0.324 | -0.561 | 0.789 | 0.018 | -0.011 | -0.188 |
| 41.4 | A | 0.014 | 0.006 | 0.008 | 0.260 | 0.156 | 0.009 |
| 42.8 | A | -0.008 | -0.009 | -0.006 | 0.016 | -0.108 | 0.021 |
| 43.4 | A | 0.346 | -0.446 | 0.135 | 0.030 | -0.011 | 0.197 |
| 43.8 | A | 0.207 | 0.186 | 0.145 | -0.097 | 0.042 | 0.251 |
| 43.9 | A | 0.023 | 0.088 | 0.024 | 0.545 | -0.204 | 0.046 |
| 44.4 | A | 0.014 | -0.017 | 0.022 | -0.377 | 0.066 | -0.007 |
| 44.7 | A | 0.423 | -0.224 | 0.575 | 0.050 | 0.000 | 0.072 |
| 45.5 | A | -0.807 | -0.731 | -0.725 | 0.023 | -0.012 | -0.253 |
| 45.9 | A | -0.344 | -0.066 | -0.712 | 0.012 | 0.015 | -0.014 |
| 46.2 | A | 0.008 | 0.020 | 0.032 | -0.080 | 0.286 | 0.007 |
| 46.9 | A | -0.429 | -0.170 | -0.403 | -0.010 | 0.017 | -0.149 |
| 48.3 | A | -0.003 | 0.009 | -0.003 | -0.236 | -0.011 | -0.003 |
| 49.2 | A | -0.012 | 0.044 | 0.005 | -0.097 | -0.093 | 0.004 |
| 50.2 | A | -0.596 | 0.670 | -0.156 | -0.008 | -0.025 | -0.203 |
| 50.8 | A | -0.020 | 0.044 | -0.008 | -0.736 | 0.435 | -0.007 |
| 51.0 | A | 0.520 | -1.178 | 0.297 | 0.008 | 0.196 | 0.140 |
| 51.0 | A | 0.160 | -0.323 | 0.079 | -0.294 | -0.655 | 0.033 |
| 51.6 | A | -0.025 | 0.118 | -0.014 | -0.297 | 0.520 | 0.003 |
| 52.1 | A | -0.033 | -0.153 | -0.006 | -0.554 | 0.393 | -0.028 |
| 52.3 | A | -0.118 | -0.517 | 0.019 | 0.163 | -0.042 | -0.092 |
| 53.5 | A | 0.014 | 0.004 | -0.011 | -0.141 | -0.198 | 0.002 |
| 53.8 | A | -0.250 | -0.355 | -0.147 | 0.019 | 0.017 | -0.313 |
| 54.5 | A | -0.918 | 0.233 | 0.542 | -0.007 | -0.015 | -0.306 |
| 56.3 | A | 0.034 | 0.078 | -0.165 | 0.001 | -0.013 | -0.039 |
| 57.3 | A | -0.001 | 0.004 | -0.003 | -0.212 | 0.313 | -0.004 |
| 58.7 | A | 0.002 | -0.002 | 0.004 | 0.012 | -0.092 | 0.004 |
| 59.6 | A | -0.007 | -0.004 | 0.027 | 0.160 | -0.249 | -0.015 |
| 60.2 | A | -0.018 | -0.180 | 0.717 | 0.004 | -0.009 | -0.257 |
| 61.6 | A | -0.002 | -0.002 | 0.011 | -0.336 | 0.352 | -0.005 |
| 62.1 | A | -0.314 | -0.060 | -0.568 | 0.013 | -0.007 | -0.045 |
| 62.7 | A | 0.101 | 0.038 | 0.098 | 0.380 | 0.241 | 0.024 |
| 62.8 | A | -0.147 | -0.056 | -0.150 | 0.249 | 0.148 | -0.043 |
| 63.2 | A | -0.164 | 0.485 | -0.095 | 0.005 | -0.023 | -0.104 |
| 64.2 | A | -0.014 | 0.012 | -0.015 | -0.272 | 0.872 | -0.006 |
| 65.9 | A | 0.017 | -0.020 | 0.001 | -0.014 | -0.069 | 0.006 |
| 67.2 | A | 0.649 | -0.816 | 0.663 | 0.026 | 0.000 | 0.196 |
| 67.9 | A | -0.119 | 0.132 | -0.005 | 0.836 | -0.374 | -0.029 |
| 68.2 | A | -1.041 | 1.137 | 0.333 | -0.077 | 0.043 | -0.230 |
| 68.5 | A | 0.025 | -0.028 | -0.011 | -0.275 | 0.431 | 0.006 |
| 69.2 | A | -0.022 | -0.033 | -0.058 | 0.161 | -0.124 | 0.076 |
| 69.3 | A | 0.012 | -0.004 | 0.018 | 0.614 | -0.514 | -0.013 |
| 71.4 | A | 0.563 | -0.537 | -0.457 | 0.008 | -0.009 | 0.246 |
| 71.8 | A | 0.199 | -0.174 | 0.512 | -0.004 | 0.001 | -0.037 |
| 73.1 | A | -0.011 | -0.022 | -0.002 | 0.201 | -0.090 | 0.015 |
| 73.2 | A | -0.261 | -0.544 | -0.116 | -0.009 | -0.007 | 0.435 |
| 73.5 | A | 0.005 | -0.030 | -0.001 | -0.139 | 0.448 | 0.023 |
| 73.8 | A | 0.021 | 0.158 | -0.117 | -0.004 | 0.012 | -0.279 |
| 74.3 | A | -0.078 | -0.125 | -0.116 | -0.006 | 0.007 | -0.003 |
| 75.2 | A | 0.004 | 0.008 | -0.001 | -0.322 | 0.087 | 0.000 |
| 77.3 | A | 0.225 | -0.145 | 0.547 | -0.001 | 0.002 | -0.006 |
| 78.9 | A | -0.329 | -0.437 | -0.184 | -0.004 | 0.000 | 0.054 |
| 82.8 | A | 0.001 | 0.001 | -0.001 | -0.198 | 0.204 | 0.000 |
| 86.6 | A | -0.020 | 0.114 | 0.170 | 0.004 | -0.006 | -0.025 |
| 98.5 | A | 3.807 | 3.100 | 1.837 | 0.002 | 0.001 | -1.992 |
| 116.1 | A | 1.763 | 2.325 | 1.741 | -0.005 | 0.005 | 0.159 |
| 116.2 | A | 0.148 | 0.202 | 0.138 | 0.053 | -0.044 | 0.015 |
| 118.9 | A | 0.012 | 0.004 | -0.004 | 0.113 | -0.182 | 0.003 |
| 119.4 | A | -1.514 | -0.710 | -1.192 | -0.002 | 0.002 | 0.232 |
| 135.9 | A | 0.003 | 0.003 | 0.001 | -0.133 | -0.182 | -0.003 |
| 189.6 | A | -0.466 | -0.770 | -1.383 | -0.001 | 0.000 | -0.308 |
| 229.2 | A | 0.017 | -0.012 | -0.022 | 0.502 | -0.241 | 0.002 |
| 231.1 | A | 0.227 | -0.240 | -0.170 | -0.029 | 0.018 | 0.118 |
| 231.6 | A | 0.028 | -0.018 | -0.019 | -0.191 | 0.015 | 0.012 |
| 237.2 | A | -0.486 | 0.160 | 0.174 | -0.003 | 0.005 | -0.047 |
| 248.7 | A | 0.034 | -0.003 | -0.046 | 0.345 | -0.101 | 0.024 |
| 251.1 | A | -0.567 | -0.250 | 1.068 | 0.017 | -0.005 | -0.653 |
| 254.0 | A | 0.000 | 0.030 | -0.025 | 0.234 | 0.286 | 0.007 |
| 258.9 | A | -0.565 | 1.655 | -0.975 | -0.006 | -0.005 | 0.140 |
| 277.1 | A | -0.057 | -0.933 | 0.383 | 0.001 | -0.004 | -0.295 |
| 277.5 | A | 0.010 | 0.023 | -0.013 | 0.056 | -0.044 | 0.003 |
| 283.5 | A | 0.832 | -0.826 | -0.203 | 0.044 | -0.023 | 0.107 |
| 283.9 | A | 0.069 | -0.060 | -0.022 | -0.558 | 0.312 | 0.003 |

#### The lines of a powder

A powder sees only a tensor's mean a and its anisotropy γ, summed in squares over any partners. The activity, here for each primitive cell, is 45a² + 7γ², and the depolarisation ratio is 3γ²/(45a² + 4γ²), which is 0.75 unless the mode keeps the whole symmetry. For the strongest line, at 98 cm⁻¹ (A), a² = 8.4962 and γ² = 14.8879 Å⁴/amu, so 45a² + 7γ² = 486.54. A line's area is the activity times (ν₀ − ν)⁴ (n + 1)/ν, where ν₀ is the laser's 18,797 cm⁻¹ and n is the mode's occupation, here 1.657 at 300 K. These modes include polar ones. Light that is sent straight back makes a wave along its own path, whose field mixes those modes and moves some of their scattering to other frequencies. So the waves were found for 300 directions, and each one's scattering was shared among the modes that it is made of, with a weight of 1/(1 + (Δ/15 cm⁻¹)⁴) for its distance Δ from each. That usually lowers a polar line's activity, and mixing can raise it. The depolarisation ratios are those of the plain tensors. For this line the activity that is seen becomes 485.82. As the share of the light that is sent straight back, this line's is 674 × 10⁻⁹ per cm and steradian.

| cm⁻¹ | Symmetry | a² | γ² | Activity (Å⁴/amu) | Activity seen | Depolarisation | Area (strongest = 100) | Kinetic energy and motion |
| --- | --- | --- | --- | --- | --- | --- | --- | --- |
| 18.8 | A | 0 | 0.0272 | 0.191 | 0.336 | 0.75 | 1.6 | Tl 78%, I 17% |
| 19.9 | A | 0 | 0.195 | 1.37 | 1.22 | 0.75 | 5.2 | Tl 78%, I 20% |
| 21.0 | A | 0.0374 | 0.114 | 2.48 | 2.46 | 0.16 | 9.5 | I 63%, Tl 34% |
| 23.8 | A | 0.0001 | 1.57 | 11.0 | 10.1 | 0.75 | 30.4 | Tl 65%, I 30% |
| 24.3 | A | 0 | 0.0504 | 0.353 | 1.06 | 0.75 | 3.1 | Hg 45%, Tl 30%, I 21% |
| 25.6 | A | 0.0025 | 0.190 | 1.44 | 1.55 | 0.65 | 4.1 | Tl 46%, Hg 36%, I 16% |
| 26.8 | A | 0 | 0.205 | 1.43 | 1.25 | 0.75 | 3.0 | Tl 79% |
| 27.0 | A | 0.0001 | 0.0510 | 0.361 | 0.711 | 0.74 | 1.7 | Tl 45%, I 43% |
| 27.4 | A | 0.0107 | 0.763 | 5.82 | 3.73 | 0.65 | 8.6 | Tl 68%, I 20% |
| 27.6 | A | 0.0006 | 0.125 | 0.902 | 2.10 | 0.71 | 4.8 | Tl 79%, I 18% |
| 27.9 | A | 0 | 0.332 | 2.33 | 2.46 | 0.75 | 5.4 | Tl 37%, I 35%, Hg 17% |
| 28.0 | A | 0.0123 | 0.444 | 3.66 | 3.93 | 0.57 | 8.6 | Tl 64%, I 26% |
| 28.6 | A | 0.0001 | 0.259 | 1.82 | 2.30 | 0.75 | 4.9 | Tl 55%, I 32% |
| 28.9 | A | 0.0248 | 0.299 | 3.21 | 4.73 | 0.39 | 9.8 | Tl 78%, I 17% |
| 31.1 | A | 0 | 0.0467 | 0.328 | 0.240 | 0.75 | 0.4 | Tl 61%, I 28% |
| 31.5 | A | 0.0027 | 0.502 | 3.63 | 4.00 | 0.71 | 7.0 | Tl 44%, I 43% |
| 32.1 | A | 0.0001 | 0.187 | 1.32 | 2.18 | 0.75 | 3.7 | I 51%, Tl 22%, Rb 16% |
| 32.4 | A | 0.0016 | 0.406 | 2.92 | 1.98 | 0.72 | 3.3 | Tl 42%, I 33%, Hg 19% |
| 32.5 | A | 0.0002 | 0.495 | 3.47 | 1.62 | 0.75 | 2.7 | Tl 50%, I 37% |
| 32.7 | A | 0 | 0.0203 | 0.142 | 0.945 | 0.75 | 1.5 | Tl 72%, I 21% |
| 34.5 | A | 0.145 | 0.0563 | 6.92 | 7.19 | 0.03 | 10.6 | Tl 50%, I 48% |
| 35.2 | A | 0.0007 | 0.236 | 1.68 | 3.14 | 0.73 | 4.4 | Tl 41%, I 29%, Hg 28% |
| 35.4 | A | 0 | 0.838 | 5.87 | 5.02 | 0.75 | 7.0 | I 40%, Tl 40%, Hg 16% |
| 36.1 | A | 0.0002 | 0.183 | 1.29 | 3.58 | 0.74 | 4.8 | I 52%, Tl 35% |
| 36.4 | A | 0.0002 | 0.558 | 3.92 | 3.59 | 0.75 | 4.8 | I 51%, Tl 26%, Hg 19% |
| 36.8 | A | 0.0181 | 1.35 | 10.2 | 6.97 | 0.65 | 9.0 | I 35%, Hg 30%, Tl 27% |
| 38.6 | A | 0.0004 | 2.40 | 16.8 | 15.1 | 0.75 | 17.9 | I 46%, Tl 24%, Hg 23% |
| 39.3 | A | 0.0291 | 1.14 | 9.29 | 6.63 | 0.58 | 7.6 | I 58%, Tl 22%, Hg 17% |
| 39.8 | A | 0 | 0.383 | 2.68 | 4.92 | 0.75 | 5.5 | I 58%, Tl 21%, Hg 16% |
| 40.1 | A | 0.0193 | 0.478 | 4.21 | 5.80 | 0.52 | 6.4 | I 50%, Tl 46% |
| 40.2 | A | 0.0001 | 0.899 | 6.30 | 5.79 | 0.75 | 6.3 | I 59%, Tl 22% |
| 40.6 | A | 0.0010 | 1.67 | 11.7 | 10.8 | 0.74 | 11.7 | Tl 55%, I 39% |
| 41.4 | A | 0.0001 | 0.275 | 1.93 | 2.95 | 0.75 | 3.1 | I 64%, Tl 20% |
| 42.8 | A | 0.0001 | 0.0373 | 0.264 | 1.64 | 0.74 | 1.6 | I 66%, Tl 25% |
| 43.4 | A | 0.0001 | 0.625 | 4.38 | 3.72 | 0.75 | 3.5 | I 66%, Tl 26% |
| 43.8 | A | 0.0322 | 0.225 | 3.03 | 4.06 | 0.29 | 3.8 | I 70%, Tl 22% |
| 43.9 | A | 0.0020 | 1.02 | 7.27 | 5.85 | 0.73 | 5.4 | I 61%, Tl 25% |
| 44.4 | A | 0 | 0.440 | 3.08 | 4.33 | 0.75 | 3.9 | I 74%, Tl 20% |
| 44.7 | A | 0.0665 | 0.563 | 6.93 | 5.97 | 0.32 | 5.3 | I 72%, Tl 20% |
| 45.5 | A | 0.569 | 0.200 | 27.0 | 26.3 | 0.02 | 22.7 | Tl 55%, I 41% |
| 45.9 | A | 0.140 | 0.317 | 8.52 | 8.39 | 0.13 | 7.2 | I 81% |
| 46.2 | A | 0.0004 | 0.265 | 1.88 | 3.79 | 0.74 | 3.2 | I 55%, Tl 36% |
| 46.9 | A | 0.112 | 0.129 | 5.92 | 5.46 | 0.07 | 4.5 | I 84% |
| 48.3 | A | 0 | 0.167 | 1.17 | 1.19 | 0.75 | 0.9 | I 55%, Tl 31% |
| 49.2 | A | 0.0002 | 0.0564 | 0.402 | 1.51 | 0.73 | 1.1 | I 58%, Rb 20%, Tl 19% |
| 50.2 | A | 0.0007 | 1.37 | 9.59 | 7.31 | 0.75 | 5.2 | I 81% |
| 50.8 | A | 0 | 2.20 | 15.4 | 10.6 | 0.75 | 7.5 | I 70%, Rb 17% |
| 51.0 | A | 0.0146 | 2.73 | 19.8 | 19.5 | 0.71 | 13.6 | I 68%, Tl 23% |
| 51.0 | A | 0.0008 | 1.75 | 12.3 | 15.5 | 0.75 | 10.8 | I 90% |
| 51.6 | A | 0.0007 | 1.09 | 7.69 | 12.5 | 0.74 | 8.5 | I 71%, Tl 25% |
| 52.1 | A | 0.0041 | 1.40 | 10.0 | 7.39 | 0.73 | 4.9 | I 58%, Tl 25% |
| 52.3 | A | 0.0422 | 0.342 | 4.29 | 4.07 | 0.31 | 2.7 | I 72%, Tl 24% |
| 53.5 | A | 0 | 0.178 | 1.25 | 1.95 | 0.75 | 1.2 | I 84% |
| 53.8 | A | 0.0629 | 0.329 | 5.13 | 5.01 | 0.24 | 3.1 | I 75%, Tl 22% |
| 54.5 | A | 0.0023 | 2.06 | 14.5 | 13.9 | 0.74 | 8.5 | I 92% |
| 56.3 | A | 0.0003 | 0.0554 | 0.402 | 0.520 | 0.70 | 0.3 | I 87% |
| 57.3 | A | 0 | 0.428 | 3.00 | 2.99 | 0.75 | 1.7 | I 75%, Rb 19% |
| 58.7 | A | 0 | 0.0258 | 0.181 | 0.487 | 0.75 | 0.3 | I 69%, Rb 22% |
| 59.6 | A | 0 | 0.264 | 1.85 | 2.63 | 0.75 | 1.4 | Rb 48%, I 42% |
| 60.2 | A | 0.0300 | 0.885 | 7.54 | 7.25 | 0.54 | 3.7 | I 84% |
| 61.6 | A | 0 | 0.711 | 4.98 | 5.36 | 0.75 | 2.6 | I 64%, Rb 26% |
| 62.1 | A | 0.0987 | 0.201 | 5.85 | 5.39 | 0.11 | 2.6 | I 97% |
| 62.7 | A | 0.0063 | 0.613 | 4.57 | 4.85 | 0.67 | 2.3 | I 72%, Rb 20% |
| 62.8 | A | 0.0139 | 0.266 | 2.49 | 4.64 | 0.47 | 2.2 | I 57%, Rb 36% |
| 63.2 | A | 0.0057 | 0.415 | 3.16 | 3.06 | 0.65 | 1.4 | I 63%, Tl 24% |
| 64.2 | A | 0 | 2.51 | 17.5 | 14.7 | 0.75 | 6.6 | I 83% |
| 65.9 | A | 0 | 0.0161 | 0.113 | 5.30 | 0.75 | 2.3 | I 83% |
| 67.2 | A | 0.0274 | 2.28 | 17.2 | 11.8 | 0.66 | 4.9 | I 81% |
| 67.9 | A | 0 | 2.57 | 18.0 | 18.0 | 0.75 | 7.3 | I 84% |
| 68.2 | A | 0.0204 | 3.82 | 27.7 | 20.0 | 0.71 | 8.1 | I 85% |
| 68.5 | A | 0 | 0.786 | 5.50 | 6.92 | 0.75 | 2.8 | I 84% |
| 69.2 | A | 0.0014 | 0.143 | 1.06 | 7.93 | 0.67 | 3.1 | I 64%, Rb 29% |
| 69.3 | A | 0.0001 | 1.92 | 13.5 | 10.2 | 0.75 | 4.0 | I 85% |
| 71.4 | A | 0.0206 | 1.31 | 10.1 | 7.67 | 0.64 | 2.8 | I 92% |
| 71.8 | A | 0.0321 | 0.358 | 3.95 | 5.23 | 0.37 | 1.9 | I 83% |
| 73.1 | A | 0.0001 | 0.147 | 1.03 | 1.78 | 0.74 | 0.6 | I 82% |
| 73.2 | A | 0.0943 | 0.712 | 9.23 | 6.56 | 0.30 | 2.3 | I 85% |
| 73.5 | A | 0.0001 | 0.662 | 4.64 | 4.06 | 0.75 | 1.4 | I 89% |
| 73.8 | A | 0.0004 | 0.291 | 2.06 | 3.06 | 0.74 | 1.1 | I 91% |
| 74.3 | A | 0.0113 | 0.0021 | 0.523 | 2.04 | 0.01 | 0.7 | I 93% |
| 75.2 | A | 0 | 0.334 | 2.34 | 3.60 | 0.75 | 1.2 | I 56%, Rb 42% |
| 77.3 | A | 0.0437 | 0.361 | 4.49 | 5.29 | 0.32 | 1.7 | I 91% |
| 78.9 | A | 0.100 | 0.0571 | 4.91 | 3.53 | 0.04 | 1.1 | I 79%, Rb 15% |
| 82.8 | A | 0 | 0.243 | 1.70 | 1.60 | 0.75 | 0.5 | I 92% |
| 86.6 | A | 0.0078 | 0.0305 | 0.564 | 0.971 | 0.19 | 0.3 | I 83% |
| 98.5 | A | 8.50 | 14.9 | 487 | 486 | 0.10 | 100.0 | I 84%, Hg 15% |
| 116.1 | A | 3.78 | 0.404 | 173 | 171 | 0.01 | 26.2 | I 100% |
| 116.2 | A | 0.0265 | 0.0182 | 1.32 | 3.28 | 0.04 | 0.5 | I 100% |
| 118.9 | A | 0 | 0.137 | 0.962 | 0.987 | 0.75 | 0.1 | I 100% |
| 119.4 | A | 1.30 | 0.654 | 62.9 | 63.0 | 0.03 | 9.2 | I 99% |
| 135.9 | A | 0 | 0.153 | 1.07 | 1.05 | 0.75 | 0.1 | I 67%, Hg 32% |
| 189.6 | A | 0.762 | 0.940 | 40.9 | 40.9 | 0.07 | 2.7 | Hg 84%, I 16%; stretches Hg–Hg |
| 229.2 | A | 0 | 0.930 | 6.51 | 6.42 | 0.75 | 0.3 | Mg 87%; stretches Mg–I |
| 231.1 | A | 0.0037 | 0.236 | 1.82 | 1.92 | 0.64 | 0.1 | Mg 87%; stretches Mg–I |
| 231.6 | A | 0 | 0.113 | 0.793 | 1.13 | 0.75 | 0.1 | Mg 87%; stretches Mg–I |
| 237.2 | A | 0.0026 | 0.434 | 3.15 | 3.01 | 0.70 | 0.1 | Mg 88%; stretches Mg–I |
| 248.7 | A | 0 | 0.393 | 2.76 | 3.13 | 0.75 | 0.1 | Mg 88%; stretches Mg–I |
| 251.1 | A | 0.0070 | 3.54 | 25.1 | 23.1 | 0.73 | 1.0 | Mg 88%; stretches Mg–I |
| 254.0 | A | 0 | 0.412 | 2.88 | 6.96 | 0.75 | 0.3 | Mg 88%; stretches Mg–I |
| 258.9 | A | 0.0015 | 6.06 | 42.5 | 40.0 | 0.75 | 1.6 | Mg 89%; stretches Mg–I |
| 277.1 | A | 0.0409 | 1.61 | 13.1 | 11.8 | 0.58 | 0.4 | Mg 90%; stretches Mg–I |
| 277.5 | A | 0.0001 | 0.0164 | 0.117 | 2.75 | 0.73 | 0.1 | Mg 90%; stretches Mg–I |
| 283.5 | A | 0.0043 | 2.15 | 15.2 | 12.5 | 0.73 | 0.4 | Mg 90%; stretches Mg–I |
| 283.9 | A | 0 | 1.24 | 8.67 | 8.62 | 0.75 | 0.3 | Mg 90%; stretches Mg–I |

The mode at 6.8i cm⁻¹ (A) is imaginary by more than its noise of 0.6 cm⁻¹.

The energy falls along an imaginary mode, so by these force constants the relaxed structure is a saddle point and not a minimum. A harmonic calculation doesn't tell how far the atoms would move, or whether thermal or zero-point motion would keep this structure on average.

There is no test on a finer k-mesh or at a higher cutoff of the mode at 6.8i cm⁻¹ (A).

The Raman tensors are static ones, which hold for a laser well below the crystal's electronic transitions. On its k-mesh, r²SCAN+rVV10 gives 2.60 eV for both the gap and the smallest direct gap. The r²SCAN run for the field gives a gap of 2.54 eV on its own mesh. The laser's 2.33 eV is 0.21 eV below the smallest calculated gap, where the approach to resonance can already strengthen some lines more than others.

These gaps are only a guide to where absorption starts, since semilocal functionals tend to make gaps too small, a k-mesh can miss the band edges, and excitons are left out. The modes' frequencies and symmetries don't depend on the laser, but the strengths are those of scattering far from resonance, and a spectrum measured with this laser may have different ones.

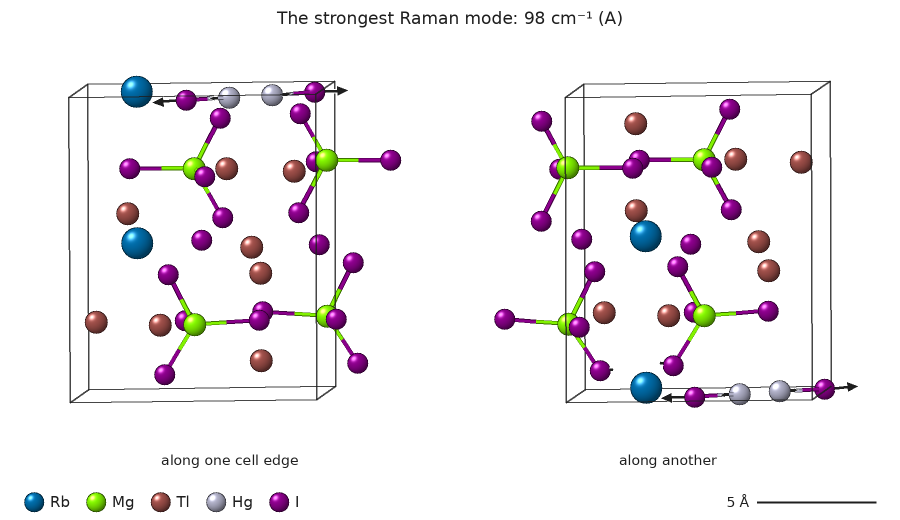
The strongest Raman mode of ordering F1-2 (P1), at 98 cm⁻¹ (A). Its kinetic energy and motion: I 84%, Hg 15%. The arrows give the atoms' displacements, much enlarged and seen along two edges of the cell. Those under 15% of the largest are left out.

With each line a Lorentzian of 6 cm⁻¹, an assumed width, the spectrum's peaks are as follows, in % of the tallest.

| cm⁻¹ | Height |
| --- | --- |
| 28 | 78.6 |
| 40 | 94.8 |
| 45 | 89.4 |
| 51 | 81.0 |
| 68 | 44.6 |
| 98 | 100.0 |
| 116 | 33.8 |
| 190 | 3.0 |
| 230 | 0.7 |
| 237 | 0.5 |
| 252 | 1.6 |
| 259 | 1.9 |
| 278 | 0.8 |
| 284 | 0.9 |

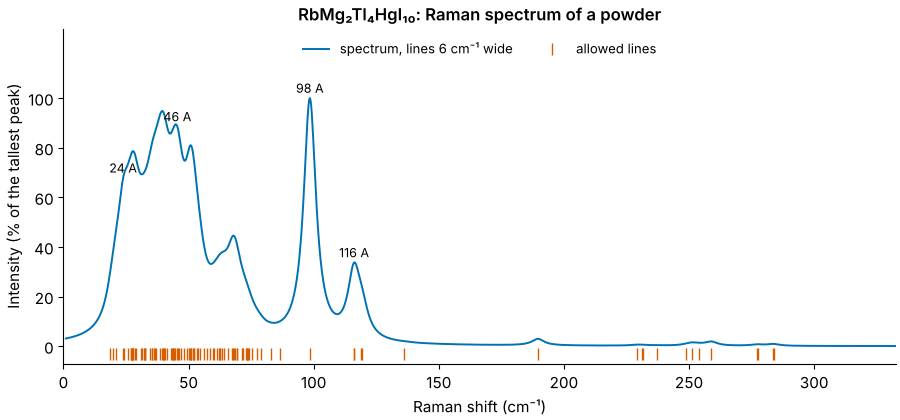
The Stokes Raman spectrum of a powder of ordering F1-2 (P1), for a laser at 532 nm and 300 K, with resonance left out, with an assumed width of 6 cm⁻¹. The ticks mark every real line that symmetry allows.

#### Error bars

Strong modes were repeated from a mesh of 3×3×2, which returned:

| cm⁻¹ | Symmetry | Q | At +Q | At −Q |
| --- | --- | --- | --- | --- |
| 98.5 | A | 0.5383 | 4.914075 4.757870 4.735770 -0.000758 -0.000176 -0.106475 | 4.874432 4.725264 4.717668 -0.000775 -0.000184 -0.086532 |
| 68.2 | A | 0.8419 | 4.885216 4.750696 4.729044 -0.001379 0.000155 -0.098078 | 4.902749 4.731932 4.724007 -0.000173 -0.000526 -0.094477 |

For the mode at 98 cm⁻¹ (A), the tensor above, which is averaged over the symmetry, has a summed square of 35.41 Å⁴/amu. Times (8πQ/V)², with V = 1388.07 Å³, that is 0.003365 for the change in ε∞. The repeat gives 0.003758, which differs by 12%, rounded up. For the mode at 68 cm⁻¹ (A), the tensor above, which is averaged over the symmetry, has a summed square of 2.608 Å⁴/amu. Times (8πQ/V)², with V = 1388.07 Å³, that is 0.0006059 for the change in ε∞. The repeat gives 0.0007146, which differs by 18%, rounded up. So the strengths aren't converged with the k-points, and may be off by more than this. The order of the strongest lines isn't certain.

The error bars are numerical, and rounded up. They leave out the functional's own error, which is usually the larger, and all effects of temperature.

### The polymorph's average

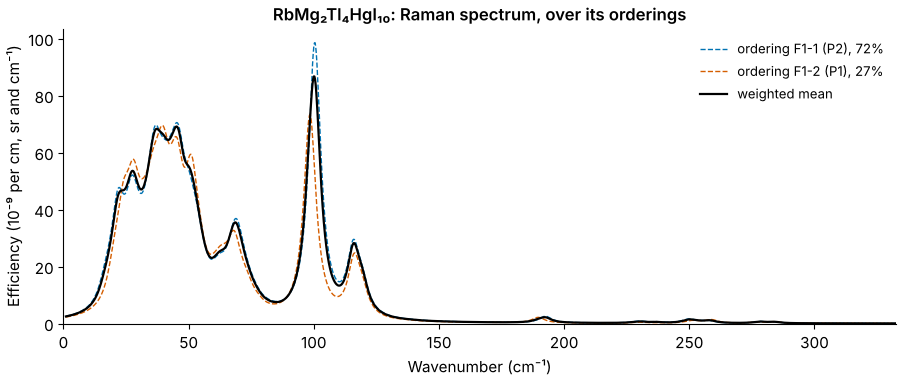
The Raman spectrum of each ordering that was calculated, with the share of the polymorph that it stands for at 300 K, and their mean, weighted by those shares alone. Real disorder would also widen the lines.

```
Our DFT code, r²SCAN, the Raman tensors by third-order perturbation theory: 36 atoms (P2 at rest), 3×3×2 k-points, 500 eV, 15.9 min on one NVIDIA GB200 GPU
Our DFT code, r²SCAN, ε∞ of a frozen mode: 36 atoms (P1 at rest), 2×2×2 k-points, 500 eV, 119 s (median of 208 runs) on one NVIDIA H100 GPU
Our DFT code, r²SCAN, ε∞ of a frozen mode, from a finer mesh: 36 atoms (P1 at rest), 3×3×2 k-points, 500 eV, 3.6 min (median of 4 runs) on one NVIDIA H100 GPU
```

### Limits

The polarisability is the static one. Widths are assumed, and overtones and longitudinal lines are left out.

Further known sources of error: the mesh of k-points or wave vectors.

## The vibrations under pressure: polymorph F1 of RbMg2Tl4HgI10

### Ordering F1-1 (P2)

It stands for 72% of the polymorph at 300 K. Its modes are its own, so what follows isn't averaged with other orderings.

The modes are from r²SCAN+rVV10, in our DFT code.

Pressure shortens bonds and usually raises their frequencies, and a mode that falls instead may point to a coming distortion. The elastic constants and the atoms' shifts under strain, from strained cells, gave the cell and the atoms for a small pressure of each sign. Each of those cells then had its force constants calculated as the relaxed one had, by displacements of 0.015 Å in r²SCAN+rVV10, in our DFT code.

### The squeezed cell

Its vectors, as rows in Å, are:

```
-10.5007    0.0000    0.0459
  2.5406    0.0000  -10.2031
  0.0000  -12.8006    0.0000
```

It returned this stress in GPa, positive in tension:

```
-0.1979   0.0000   0.0045
 0.0000  -0.1991   0.0000
 0.0045   0.0000  -0.1959
```

So its pressure is +0.1971 GPa from the relaxed cell's 0.0005, at a volume -1.20% from it. The largest force left on an atom is 3.0 meV/Å. Its displaced cells returned these forces in eV/Å, with the shifts in Å:

```
at rest
Mg1 -0.00168 0.00093 -0.00076
Mg2 -0.00110 0.00044 -0.00280
Mg3 0.00168 0.00093 0.00076
Mg4 0.00110 0.00044 0.00280
Rb1 0.00000 -0.00004 0.00000
Rb2 0.00000 0.00094 0.00000
I1 0.00067 0.00064 -0.00091
I2 -0.00131 0.00030 0.00077
I3 -0.00104 -0.00036 0.00035
I4 0.00106 0.00060 -0.00028
I5 0.00066 0.00036 -0.00009
I6 0.00095 0.00110 -0.00011
I7 -0.00066 0.00036 0.00009
I8 -0.00095 0.00110 0.00011
I9 0.00045 -0.00066 -0.00064
I10 -0.00138 0.00084 -0.00052
I11 -0.00045 -0.00066 0.00064
I12 0.00138 0.00084 0.00052
I13 0.00131 0.00030 -0.00077
I14 -0.00002 -0.00130 -0.00045
I15 0.00109 -0.00030 -0.00024
I16 0.00104 -0.00036 -0.00035
I17 -0.00067 0.00064 0.00091
I18 -0.00106 0.00060 0.00028
I19 -0.00109 -0.00030 0.00024
I20 0.00002 -0.00130 0.00045
Hg1 -0.00204 0.00068 0.00129
Hg2 0.00204 0.00068 -0.00129
Tl1 0.00003 -0.00096 0.00030
Tl2 -0.00142 -0.00202 -0.00157
Tl3 -0.00003 -0.00096 -0.00030
Tl4 0.00142 -0.00202 0.00157
Tl5 0.00000 -0.00011 0.00000
Tl6 0.00000 -0.00232 0.00000
Tl7 0.00000 0.00071 0.00000
Tl8 0.00000 0.00022 0.00000

Mg1 moved by -0.01500 0.00000 0.00007
Mg1 0.08196 0.00534 -0.01378
Mg2 -0.00012 0.00043 -0.00367
Mg3 0.00134 0.00093 -0.00049
Mg4 0.00069 0.00051 0.00287
Rb1 0.00106 -0.00174 -0.00083
Rb2 -0.00022 0.00149 -0.00109
I1 -0.01497 -0.02192 0.01145
I2 -0.00099 0.00012 0.00075
I3 -0.00056 -0.00025 0.00101
I4 0.00053 0.00068 -0.00012
I5 0.00007 0.00003 -0.00129
I6 0.00071 0.00107 -0.00070
I7 0.00043 0.00095 0.00011
I8 0.00022 0.00115 -0.00034
I9 0.00071 -0.00076 -0.00044
I10 -0.04858 -0.00068 -0.01187
I11 -0.00026 -0.00075 0.00053
I12 0.00115 0.00085 0.00100
I13 0.00078 0.00010 -0.00097
I14 0.00059 -0.00112 -0.00029
I15 0.00157 -0.00076 -0.00015
I16 -0.00051 -0.00036 0.00103
I17 -0.00022 0.00039 0.00128
I18 -0.00083 0.00090 0.00013
I19 -0.00176 -0.00088 0.00046
I20 -0.01129 0.01741 0.00800
Hg1 -0.00398 -0.00045 0.00020
Hg2 0.00220 0.00091 -0.00149
Tl1 -0.00002 -0.00103 0.00031
Tl2 -0.00954 -0.00227 -0.00118
Tl3 0.00013 -0.00078 0.00001
Tl4 0.00045 -0.00186 0.00409
Tl5 0.00179 0.00272 -0.00128
Tl6 -0.00028 -0.00394 0.00265
Tl7 -0.00083 0.00246 0.00348
Tl8 -0.00142 0.00110 0.00060

Mg1 moved by 0.01500 0.00000 -0.00007
Mg1 -0.08224 -0.00353 0.01398
Mg2 -0.00207 0.00045 -0.00193
Mg3 0.00202 0.00094 0.00203
Mg4 0.00151 0.00037 0.00273
Rb1 -0.00106 0.00164 0.00082
Rb2 0.00022 0.00039 0.00109
I1 0.01639 0.02382 -0.01362
I2 -0.00163 0.00048 0.00079
I3 -0.00153 -0.00047 -0.00033
I4 0.00159 0.00052 -0.00045
I5 0.00124 0.00068 0.00111
I6 0.00118 0.00113 0.00047
I7 -0.00174 -0.00023 0.00006
I8 -0.00211 0.00104 0.00056
I9 0.00019 -0.00057 -0.00084
I10 0.04250 0.00230 0.01004
I11 -0.00063 -0.00058 0.00076
I12 0.00160 0.00084 0.00005
I13 0.00184 0.00051 -0.00057
I14 -0.00063 -0.00148 -0.00061
I15 0.00060 0.00016 -0.00034
I16 0.00260 -0.00033 -0.00206
I17 -0.00113 0.00089 0.00054
I18 -0.00129 0.00030 0.00043
I19 -0.00042 0.00028 0.00002
I20 0.01141 -0.02057 -0.00735
Hg1 -0.00012 0.00183 0.00238
Hg2 0.00189 0.00044 -0.00110
Tl1 0.00009 -0.00089 0.00029
Tl2 0.00676 -0.00176 -0.00197
Tl3 -0.00019 -0.00114 -0.00062
Tl4 0.00239 -0.00218 -0.00097
Tl5 -0.00178 -0.00293 0.00127
Tl6 0.00029 -0.00072 -0.00263
Tl7 0.00083 -0.00103 -0.00346
Tl8 0.00141 -0.00064 -0.00059

Mg1 moved by 0.00362 0.00000 -0.01456
Mg1 -0.03514 -0.00910 0.07724
Mg2 -0.00217 0.00062 -0.00207
Mg3 0.00053 0.00080 0.00015
Mg4 0.00118 0.00050 0.00241
Rb1 -0.00102 -0.00068 -0.00048
Rb2 -0.00108 0.00262 0.00086
I1 0.01646 0.02629 -0.01645
I2 -0.00134 0.00025 0.00093
I3 -0.00063 -0.00019 0.00039
I4 0.00137 0.00040 -0.00082
I5 0.00041 -0.00023 0.00114
I6 0.00074 0.00194 0.00031
I7 -0.00165 0.00064 -0.00077
I8 -0.00143 0.00099 -0.00108
I9 0.00030 -0.00044 -0.00108
I10 0.00062 0.00079 -0.00158
I11 -0.00046 -0.00029 0.00107
I12 0.00201 0.00078 0.00124
I13 0.00146 0.00018 -0.00045
I14 0.00000 -0.00141 0.00013
I15 0.00081 0.00000 0.00011
I16 0.00106 0.00430 -0.04622
I17 -0.00045 0.00086 0.00131
I18 -0.00130 0.00020 0.00053
I19 -0.00073 0.00012 -0.00038
I20 0.01026 -0.02018 -0.00820
Hg1 -0.00153 0.00088 0.00391
Hg2 0.00093 -0.00270 -0.00246
Tl1 0.00031 -0.00107 0.00050
Tl2 0.00126 -0.00207 -0.00187
Tl3 0.00005 -0.00095 -0.00034
Tl4 0.00374 -0.00237 -0.00608
Tl5 -0.00183 0.00080 -0.00073
Tl6 0.00298 -0.00063 0.00028
Tl7 0.00344 -0.00104 -0.00010
Tl8 0.00086 -0.00061 -0.00132

Mg1 moved by -0.00362 0.00000 0.01456
Mg1 0.03078 0.01095 -0.08210
Mg2 -0.00003 0.00026 -0.00353
Mg3 0.00282 0.00106 0.00138
Mg4 0.00102 0.00038 0.00319
Rb1 0.00102 0.00059 0.00049
Rb2 0.00108 -0.00074 -0.00086
I1 -0.01468 -0.02419 0.01453
I2 -0.00128 0.00035 0.00061
I3 -0.00146 -0.00052 0.00031
I4 0.00075 0.00080 0.00025
I5 0.00091 0.00094 -0.00132
I6 0.00115 0.00025 -0.00054
I7 0.00034 0.00007 0.00096
I8 -0.00046 0.00121 0.00131
I9 0.00059 -0.00089 -0.00021
I10 -0.00306 0.00090 0.00061
I11 -0.00043 -0.00105 0.00021
I12 0.00077 0.00091 -0.00018
I13 0.00116 0.00043 -0.00109
I14 -0.00004 -0.00119 -0.00103
I15 0.00137 -0.00060 -0.00060
I16 0.00101 -0.00530 0.04895
I17 -0.00089 0.00043 0.00050
I18 -0.00081 0.00100 0.00003
I19 -0.00145 -0.00072 0.00087
I20 -0.00997 0.01707 0.00910
Hg1 -0.00255 0.00048 -0.00133
Hg2 0.00316 0.00408 -0.00012
Tl1 -0.00024 -0.00085 0.00010
Tl2 -0.00408 -0.00197 -0.00126
Tl3 -0.00012 -0.00097 -0.00027
Tl4 -0.00086 -0.00167 0.00916
Tl5 0.00183 -0.00103 0.00074
Tl6 -0.00300 -0.00403 -0.00029
Tl7 -0.00347 0.00248 0.00010
Tl8 -0.00087 0.00106 0.00133

Mg1 moved by 0.00000 -0.01500 0.00000
Mg1 0.00131 0.07727 -0.00884
Mg2 -0.00125 -0.00237 -0.00282
Mg3 0.00169 0.00160 0.00090
Mg4 0.00128 -0.00008 0.00276
Rb1 -0.00164 -0.00107 -0.00124
Rb2 0.00073 0.00001 0.00180
I1 -0.02082 -0.03710 0.01861
I2 -0.00189 0.00110 0.00073
I3 -0.00112 -0.00093 0.00025
I4 0.00125 0.00220 -0.00045
I5 0.00055 0.00005 0.00098
I6 0.00117 0.00029 -0.00033
I7 -0.00160 0.00012 -0.00008
I8 0.00003 0.00082 0.00021
I9 0.00045 0.00026 -0.00079
I10 -0.00214 -0.00098 -0.00075
I11 -0.00055 0.00002 0.00113
I12 0.00139 0.00021 0.00054
I13 0.00148 0.00127 -0.00086
I14 -0.00010 -0.00195 -0.00040
I15 0.00124 0.00018 -0.00028
I16 0.00113 -0.00224 0.00314
I17 -0.00078 -0.00031 0.00101
I18 -0.00109 0.00097 0.00032
I19 -0.00112 0.00132 0.00030
I20 0.01745 -0.03649 -0.01306
Hg1 -0.00413 -0.00064 -0.00077
Hg2 0.00217 0.00096 -0.00220
Tl1 0.00006 -0.00222 0.00036
Tl2 -0.00049 0.00181 -0.00176
Tl3 -0.00020 -0.00210 -0.00023
Tl4 0.00154 0.00215 0.00131
Tl5 0.00264 -0.00143 0.00186
Tl6 -0.00080 -0.00195 0.00054
Tl7 0.00069 0.00154 -0.00071
Tl8 0.00147 -0.00229 -0.00121

Mg1 moved by 0.00000 0.01500 0.00000
Mg1 -0.00747 -0.07534 0.00962
Mg2 -0.00093 0.00326 -0.00279
Mg3 0.00168 0.00027 0.00063
Mg4 0.00093 0.00096 0.00283
Rb1 0.00163 0.00097 0.00122
Rb2 -0.00072 0.00187 -0.00178
I1 0.02345 0.03986 -0.02156
I2 -0.00073 -0.00049 0.00081
I3 -0.00096 0.00022 0.00044
I4 0.00087 -0.00100 -0.00012
I5 0.00077 0.00066 -0.00115
I6 0.00072 0.00191 0.00010
I7 0.00029 0.00059 0.00025
I8 -0.00193 0.00137 0.00001
I9 0.00043 -0.00159 -0.00050
I10 -0.00031 0.00267 -0.00023
I11 -0.00034 -0.00136 0.00015
I12 0.00137 0.00148 0.00050
I13 0.00115 -0.00066 -0.00068
I14 0.00005 -0.00066 -0.00050
I15 0.00094 -0.00078 -0.00020
I16 0.00097 0.00158 -0.00413
I17 -0.00057 0.00160 0.00080
I18 -0.00103 0.00023 0.00025
I19 -0.00105 -0.00193 0.00018
I20 -0.01621 0.03230 0.01305
Hg1 0.00005 0.00200 0.00336
Hg2 0.00192 0.00040 -0.00038
Tl1 -0.00001 0.00031 0.00024
Tl2 -0.00234 -0.00584 -0.00137
Tl3 0.00013 0.00019 -0.00037
Tl4 0.00130 -0.00618 0.00180
Tl5 -0.00266 0.00121 -0.00188
Tl6 0.00080 -0.00268 -0.00054
Tl7 -0.00070 -0.00014 0.00071
Tl8 -0.00148 0.00275 0.00122

Mg2 moved by -0.01500 0.00000 0.00007
Mg1 -0.00071 0.00077 -0.00163
Mg2 0.08587 0.00969 -0.01085
Mg3 0.00127 0.00076 0.00075
Mg4 0.00073 0.00065 0.00153
Rb1 -0.00029 0.00061 -0.00114
Rb2 0.00113 -0.00089 -0.00091
I1 0.00003 0.00036 -0.00071
I2 -0.00080 0.00013 0.00152
I3 -0.00031 -0.00058 0.00048
I4 -0.00955 0.01898 0.00777
I5 0.00014 0.00012 -0.00122
I6 0.00008 0.00149 -0.00032
I7 0.00071 0.00106 0.00024
I8 -0.00015 0.00017 0.00021
I9 -0.04938 -0.00486 -0.01348
I10 -0.00114 0.00100 -0.00033
I11 -0.00067 -0.00100 0.00114
I12 0.00154 0.00101 0.00030
I13 0.00040 0.00011 -0.00038
I14 0.00025 -0.00086 -0.00060
I15 0.00154 -0.00074 0.00000
I16 0.00071 -0.00058 -0.00051
I17 -0.00052 0.00071 0.00099
I18 -0.00044 0.00083 0.00047
I19 -0.01719 -0.02301 0.01074
I20 -0.00055 -0.00109 0.00059
Hg1 -0.00309 0.00495 -0.00019
Hg2 0.00423 0.00053 -0.00077
Tl1 -0.00807 -0.00073 0.00066
Tl2 -0.00149 -0.00206 -0.00149
Tl3 -0.00086 -0.00093 0.00182
Tl4 0.00157 -0.00196 0.00192
Tl5 -0.00030 -0.00093 -0.00199
Tl6 -0.00187 -0.00151 0.00062
Tl7 -0.00192 -0.00043 0.00089
Tl8 -0.00092 -0.00179 0.00390

Mg2 moved by 0.01500 0.00000 -0.00007
Mg1 -0.00266 0.00109 0.00010
Mg2 -0.09131 -0.00883 0.00317
Mg3 0.00210 0.00111 0.00078
Mg4 0.00148 0.00024 0.00405
Rb1 0.00030 -0.00070 0.00114
Rb2 -0.00113 0.00278 0.00092
I1 0.00131 0.00093 -0.00110
I2 -0.00182 0.00048 0.00004
I3 -0.00178 -0.00013 0.00022
I4 0.01158 -0.01724 -0.00806
I5 0.00119 0.00060 0.00105
I6 0.00182 0.00071 0.00010
I7 -0.00203 -0.00035 -0.00007
I8 -0.00175 0.00203 0.00001
I9 0.05380 0.00380 0.01320
I10 -0.00162 0.00068 -0.00072
I11 -0.00021 -0.00033 0.00014
I12 0.00122 0.00067 0.00076
I13 0.00224 0.00049 -0.00077
I14 -0.00029 -0.00175 -0.00030
I15 0.00063 0.00014 -0.00048
I16 0.00138 -0.00013 -0.00018
I17 -0.00083 0.00058 0.00082
I18 -0.00168 0.00037 0.00010
I19 0.01476 0.02161 -0.00986
I20 0.00059 -0.00152 0.00031
Hg1 -0.00099 -0.00361 0.00278
Hg2 -0.00015 0.00083 -0.00181
Tl1 0.00809 -0.00119 -0.00003
Tl2 -0.00135 -0.00198 -0.00164
Tl3 0.00079 -0.00099 -0.00241
Tl4 0.00127 -0.00207 0.00121
Tl5 0.00032 0.00070 0.00199
Tl6 0.00189 -0.00314 -0.00063
Tl7 0.00193 0.00186 -0.00090
Tl8 0.00092 0.00226 -0.00393

Mg2 moved by 0.00362 0.00000 -0.01456
Mg1 -0.00276 0.00096 -0.00003
Mg2 -0.02838 -0.00237 0.07972
Mg3 0.00185 0.00101 0.00039
Mg4 -0.00002 0.00038 0.00218
Rb1 -0.00120 0.00185 0.00084
Rb2 -0.00100 0.00036 -0.00054
I1 0.00096 0.00100 -0.00148
I2 -0.00054 0.00045 0.00054
I3 -0.00137 -0.00038 0.00049
I4 0.01114 -0.01751 -0.00923
I5 0.00049 -0.00039 0.00115
I6 0.00040 0.00102 0.00078
I7 -0.00168 0.00067 -0.00072
I8 -0.00144 0.00086 0.00038
I9 0.00014 -0.00054 -0.00161
I10 -0.00140 0.00101 -0.00101
I11 0.00009 -0.00057 0.00124
I12 0.00127 0.00088 0.00108
I13 0.00141 0.00056 -0.05533
I14 -0.00022 -0.00169 -0.00027
I15 0.00118 0.00020 0.00036
I16 0.00115 -0.00028 -0.00010
I17 -0.00036 0.00070 0.00123
I18 -0.00104 0.00031 0.00096
I19 0.01277 0.01918 -0.00970
I20 0.00027 -0.00143 -0.00002
Hg1 -0.00209 0.00048 0.00134
Hg2 0.00179 0.00161 -0.00302
Tl1 0.00229 -0.00112 -0.00002
Tl2 -0.00109 -0.00211 -0.00131
Tl3 0.00216 -0.00054 -0.00809
Tl4 0.00144 -0.00190 0.00150
Tl5 -0.00205 -0.00341 0.00143
Tl6 0.00112 -0.00320 -0.00161
Tl7 0.00099 0.00162 -0.00163
Tl8 0.00374 0.00233 0.00013

Mg2 moved by -0.00362 0.00000 0.01456
Mg1 -0.00061 0.00091 -0.00149
Mg2 0.02733 0.00325 -0.08158
Mg3 0.00152 0.00086 0.00113
Mg4 0.00224 0.00051 0.00341
Rb1 0.00119 -0.00193 -0.00084
Rb2 0.00100 0.00153 0.00054
I1 0.00039 0.00029 -0.00033
I2 -0.00207 0.00016 0.00099
I3 -0.00072 -0.00034 0.00021
I4 -0.00931 0.01928 0.00871
I5 0.00082 0.00109 -0.00131
I6 0.00149 0.00118 -0.00100
I7 0.00036 0.00004 0.00088
I8 -0.00046 0.00133 -0.00016
I9 0.00038 -0.00082 0.00021
I10 -0.00135 0.00068 -0.00004
I11 -0.00100 -0.00076 0.00004
I12 0.00149 0.00081 -0.00002
I13 0.00111 0.00007 0.05010
I14 0.00018 -0.00091 -0.00063
I15 0.00099 -0.00080 -0.00084
I16 0.00093 -0.00044 -0.00059
I17 -0.00098 0.00058 0.00059
I18 -0.00108 0.00089 -0.00039
I19 -0.01530 -0.02035 0.01018
I20 -0.00023 -0.00117 0.00092
Hg1 -0.00199 0.00090 0.00125
Hg2 0.00230 -0.00026 0.00042
Tl1 -0.00224 -0.00079 0.00063
Tl2 -0.00174 -0.00193 -0.00182
Tl3 -0.00225 -0.00138 0.00753
Tl4 0.00140 -0.00214 0.00163
Tl5 0.00204 0.00317 -0.00143
Tl6 -0.00111 -0.00145 0.00160
Tl7 -0.00098 -0.00019 0.00162
Tl8 -0.00371 -0.00186 -0.00012

Mg2 moved by 0.00000 -0.01500 0.00000
Mg1 -0.00170 -0.00188 -0.00057
Mg2 0.00954 0.06729 -0.00441
Mg3 0.00161 0.00041 0.00068
Mg4 0.00089 0.00106 0.00281
Rb1 0.00089 -0.00118 0.00191
Rb2 -0.00156 -0.00011 -0.00120
I1 0.00068 0.00268 -0.00098
I2 -0.00113 -0.00031 0.00069
I3 -0.00111 0.00054 0.00035
I4 0.01597 -0.02905 -0.01213
I5 0.00054 0.00024 0.00089
I6 0.00113 0.00109 -0.00095
I7 -0.00175 0.00016 0.00000
I8 -0.00043 0.00053 -0.00024
I9 -0.00305 -0.00206 -0.00140
I10 -0.00128 0.00184 -0.00050
I11 -0.00028 -0.00121 0.00059
I12 0.00141 0.00179 0.00057
I13 0.00109 -0.00108 -0.00042
I14 -0.00004 -0.00083 -0.00044
I15 0.00108 -0.00124 -0.00017
I16 0.00103 0.00061 -0.00035
I17 -0.00062 0.00116 0.00073
I18 -0.00112 0.00005 0.00033
I19 -0.02319 -0.03209 0.01484
I20 0.00017 0.00060 0.00035
Hg1 -0.00111 0.00118 0.00163
Hg2 0.00313 -0.00017 0.00071
Tl1 0.00050 0.00269 0.00026
Tl2 -0.00149 -0.00331 -0.00146
Tl3 0.00043 0.00226 -0.00138
Tl4 0.00143 -0.00342 0.00149
Tl5 -0.00126 -0.00103 -0.00304
Tl6 0.00218 -0.00543 -0.00161
Tl7 -0.00173 -0.00223 0.00162
Tl8 -0.00086 0.00045 0.00079

Mg2 moved by 0.00000 0.01500 0.00000
Mg1 -0.00169 0.00374 -0.00094
Mg2 -0.00897 -0.06647 -0.00323
Mg3 0.00176 0.00145 0.00084
Mg4 0.00131 -0.00017 0.00278
Rb1 -0.00091 0.00110 -0.00193
Rb2 0.00157 0.00199 0.00121
I1 0.00066 -0.00137 -0.00084
I2 -0.00150 0.00091 0.00085
I3 -0.00099 -0.00126 0.00034
I4 -0.01497 0.03165 0.01246
I5 0.00078 0.00047 -0.00106
I6 0.00077 0.00111 0.00073
I7 0.00043 0.00055 0.00017
I8 -0.00147 0.00167 0.00047
I9 0.00361 0.00067 0.00003
I10 -0.00147 -0.00016 -0.00055
I11 -0.00061 -0.00012 0.00070
I12 0.00135 -0.00011 0.00049
I13 0.00152 0.00169 -0.00077
I14 0.00000 -0.00177 -0.00046
I15 0.00109 0.00064 -0.00031
I16 0.00106 -0.00132 -0.00035
I17 -0.00073 0.00013 0.00108
I18 -0.00100 0.00115 0.00023
I19 0.01972 0.03020 -0.01349
I20 -0.00013 -0.00322 0.00055
Hg1 -0.00296 0.00019 0.00097
Hg2 0.00096 0.00154 -0.00329
Tl1 -0.00045 -0.00461 0.00034
Tl2 -0.00134 -0.00073 -0.00166
Tl3 -0.00050 -0.00419 0.00079
Tl4 0.00141 -0.00062 0.00163
Tl5 0.00124 0.00080 0.00302
Tl6 -0.00216 0.00077 0.00160
Tl7 0.00175 0.00366 -0.00164
Tl8 0.00086 -0.00002 -0.00079

Rb1 moved by -0.00951 -0.01160 0.00004
Mg1 -0.00231 -0.00088 -0.00208
Mg2 -0.00077 0.00013 -0.00200
Mg3 0.00366 0.00117 0.00110
Mg4 0.00040 -0.00101 0.00032
Rb1 0.00833 0.01325 0.00339
Rb2 -0.00042 0.00131 -0.00026
I1 0.00081 0.00127 -0.00093
I2 -0.00337 -0.00264 0.00117
I3 -0.00123 -0.00046 0.00009
I4 0.00107 -0.00002 -0.00003
I5 0.00057 -0.00046 -0.00036
I6 0.00109 0.00138 -0.00019
I7 -0.00067 -0.00057 -0.00005
I8 -0.00094 0.00142 0.00006
I9 0.00048 -0.00061 -0.00071
I10 -0.00152 -0.00023 -0.00103
I11 0.00012 -0.00063 0.00096
I12 0.00047 -0.00096 0.00130
I13 0.00168 -0.00072 -0.00090
I14 -0.00155 -0.00165 -0.00098
I15 0.00075 0.00043 0.00004
I16 0.00098 -0.00023 0.00003
I17 -0.00080 0.00083 0.00090
I18 -0.00180 -0.00027 -0.00078
I19 -0.00103 0.00018 0.00004
I20 -0.00241 -0.00231 -0.00086
Hg1 -0.00222 0.00055 0.00120
Hg2 0.00194 0.00042 -0.00122
Tl1 -0.00007 -0.00156 0.00115
Tl2 -0.00174 -0.00178 -0.00148
Tl3 0.00041 -0.00068 -0.00044
Tl4 0.00022 -0.00257 0.00196
Tl5 0.00046 -0.00191 -0.00001
Tl6 0.00077 -0.00141 0.00062
Tl7 0.00011 -0.00003 0.00014
Tl8 -0.00148 0.00125 -0.00016

Rb1 moved by 0.00951 0.01160 -0.00004
Mg1 -0.00105 0.00277 0.00057
Mg2 -0.00143 0.00076 -0.00360
Mg3 -0.00030 0.00068 0.00043
Mg4 0.00180 0.00188 0.00524
Rb1 -0.00836 -0.01332 -0.00340
Rb2 0.00042 0.00057 0.00026
I1 0.00053 0.00001 -0.00088
I2 0.00059 0.00300 0.00038
I3 -0.00086 -0.00025 0.00061
I4 0.00105 0.00123 -0.00055
I5 0.00077 0.00118 0.00017
I6 0.00081 0.00081 -0.00004
I7 -0.00067 0.00128 0.00023
I8 -0.00096 0.00077 0.00016
I9 0.00041 -0.00072 -0.00058
I10 -0.00125 0.00197 0.00002
I11 -0.00100 -0.00070 0.00034
I12 0.00231 0.00278 -0.00033
I13 0.00095 0.00132 -0.00064
I14 0.00150 -0.00094 0.00007
I15 0.00142 -0.00103 -0.00052
I16 0.00111 -0.00049 -0.00072
I17 -0.00054 0.00045 0.00091
I18 -0.00032 0.00146 0.00132
I19 -0.00114 -0.00077 0.00044
I20 0.00262 -0.00024 0.00185
Hg1 -0.00187 0.00081 0.00139
Hg2 0.00215 0.00095 -0.00137
Tl1 0.00014 -0.00035 -0.00053
Tl2 -0.00110 -0.00226 -0.00166
Tl3 -0.00048 -0.00123 -0.00016
Tl4 0.00263 -0.00146 0.00116
Tl5 -0.00046 0.00168 0.00001
Tl6 -0.00077 -0.00324 -0.00063
Tl7 -0.00010 0.00145 -0.00014
Tl8 0.00147 -0.00080 0.00016

Rb1 moved by 0.00362 0.00000 -0.01456
Mg1 -0.00274 0.00013 -0.00126
Mg2 -0.00213 0.00208 -0.00192
Mg3 0.00062 0.00173 0.00027
Mg4 0.00006 -0.00121 0.00369
Rb1 0.00207 -0.00001 0.01455
Rb2 -0.00024 0.00094 -0.00074
I1 0.00076 0.00082 -0.00108
I2 -0.00075 0.00108 -0.00012
I3 -0.00098 -0.00035 0.00081
I4 0.00020 0.00137 -0.00397
I5 0.00055 0.00040 0.00004
I6 0.00086 0.00113 0.00008
I7 -0.00082 0.00031 0.00026
I8 -0.00104 0.00107 0.00030
I9 0.00057 -0.00085 -0.00076
I10 -0.00101 -0.00017 -0.00121
I11 -0.00032 -0.00048 0.00053
I12 0.00176 0.00191 -0.00019
I13 0.00188 -0.00047 -0.00166
I14 -0.00038 -0.00123 -0.00107
I15 0.00100 0.00009 -0.00019
I16 0.00110 -0.00037 0.00012
I17 -0.00059 0.00047 0.00074
I18 -0.00198 -0.00026 -0.00366
I19 -0.00118 -0.00068 0.00029
I20 -0.00035 -0.00138 -0.00018
Hg1 -0.00198 0.00081 0.00110
Hg2 0.00211 0.00055 -0.00149
Tl1 0.00069 -0.00025 -0.00079
Tl2 -0.00102 -0.00268 -0.00117
Tl3 0.00063 -0.00167 -0.00139
Tl4 0.00182 -0.00136 0.00196
Tl5 -0.00019 -0.00011 0.00058
Tl6 0.00028 -0.00232 -0.00262
Tl7 0.00016 0.00071 -0.00093
Tl8 0.00059 0.00022 0.00106

Rb2 moved by -0.00951 -0.01160 0.00004
Mg1 -0.00139 0.00067 -0.00006
Mg2 -0.00181 -0.00137 -0.00410
Mg3 0.00111 -0.00024 -0.00141
Mg4 0.00324 0.00062 0.00314
Rb1 -0.00042 0.00033 -0.00026
Rb2 0.00908 0.02014 0.00317
I1 0.00063 0.00090 -0.00098
I2 -0.00153 0.00025 0.00052
I3 -0.00380 -0.00489 0.00068
I4 -0.00175 -0.00069 -0.00193
I5 0.00101 -0.00049 -0.00037
I6 0.00106 0.00155 0.00003
I7 -0.00021 -0.00057 -0.00013
I8 -0.00109 0.00176 0.00004
I9 0.00067 -0.00324 -0.00239
I10 -0.00139 0.00090 -0.00057
I11 -0.00185 -0.00495 0.00323
I12 0.00194 0.00088 0.00080
I13 0.00139 0.00047 -0.00046
I14 -0.00062 -0.00202 -0.00121
I15 0.00095 0.00002 -0.00015
I16 0.00187 -0.00169 -0.00043
I17 -0.00078 0.00114 0.00104
I18 -0.00273 0.00034 -0.00029
I19 -0.00074 0.00050 0.00010
I20 -0.00005 -0.00195 0.00064
Hg1 -0.00160 -0.00071 0.00159
Hg2 0.00197 -0.00023 -0.00153
Tl1 -0.00022 -0.00074 0.00040
Tl2 -0.00152 -0.00261 -0.00087
Tl3 -0.00136 -0.00159 0.00010
Tl4 0.00183 -0.00181 0.00148
Tl5 -0.00009 -0.00055 -0.00009
Tl6 -0.00171 -0.00132 -0.00021
Tl7 -0.00058 -0.00008 -0.00001
Tl8 0.00049 0.00129 0.00050

Rb2 moved by 0.00951 0.01160 -0.00004
Mg1 -0.00198 0.00119 -0.00146
Mg2 -0.00040 0.00223 -0.00152
Mg3 0.00226 0.00211 0.00297
Mg4 -0.00103 0.00027 0.00245
Rb1 0.00042 -0.00041 0.00026
Rb2 -0.00912 -0.01826 -0.00318
I1 0.00072 0.00039 -0.00084
I2 -0.00109 0.00036 0.00102
I3 0.00194 0.00452 0.00000
I4 0.00369 0.00184 0.00127
I5 0.00029 0.00119 0.00021
I6 0.00084 0.00065 -0.00026
I7 -0.00109 0.00129 0.00030
I8 -0.00080 0.00043 0.00019
I9 0.00024 0.00183 0.00105
I10 -0.00137 0.00079 -0.00047
I11 0.00093 0.00342 -0.00180
I12 0.00082 0.00080 0.00024
I13 0.00123 0.00014 -0.00108
I14 0.00058 -0.00057 0.00032
I15 0.00122 -0.00061 -0.00033
I16 0.00020 0.00097 -0.00026
I17 -0.00056 0.00014 0.00077
I18 0.00063 0.00084 0.00087
I19 -0.00143 -0.00110 0.00038
I20 0.00009 -0.00066 0.00027
Hg1 -0.00249 0.00208 0.00099
Hg2 0.00212 0.00159 -0.00106
Tl1 0.00028 -0.00117 0.00021
Tl2 -0.00132 -0.00143 -0.00227
Tl3 0.00128 -0.00033 -0.00070
Tl4 0.00101 -0.00223 0.00165
Tl5 0.00009 0.00032 0.00009
Tl6 0.00172 -0.00333 0.00022
Tl7 0.00059 0.00151 0.00001
Tl8 -0.00049 -0.00084 -0.00050

Rb2 moved by 0.00362 0.00000 -0.01456
Mg1 -0.00269 0.00250 0.00012
Mg2 -0.00227 -0.00035 -0.00338
Mg3 0.00069 -0.00062 0.00163
Mg4 -0.00006 0.00123 0.00221
Rb1 -0.00024 -0.00004 -0.00074
Rb2 0.00145 0.00098 0.01424
I1 0.00065 0.00031 -0.00084
I2 -0.00123 0.00033 0.00127
I3 -0.00037 0.00074 -0.00028
I4 0.00060 0.00042 -0.00098
I5 -0.00003 0.00045 0.00018
I6 0.00096 0.00085 -0.00026
I7 -0.00132 0.00026 0.00031
I8 -0.00093 0.00134 -0.00003
I9 0.00116 -0.00368 -0.00260
I10 -0.00130 0.00066 -0.00067
I11 0.00025 0.00225 -0.00126
I12 0.00146 0.00102 0.00038
I13 0.00140 0.00028 -0.00027
I14 -0.00061 -0.00170 -0.00361
I15 0.00118 -0.00052 -0.00035
I16 0.00173 -0.00147 -0.00099
I17 -0.00069 0.00097 0.00097
I18 -0.00152 0.00079 -0.00042
I19 -0.00099 -0.00008 0.00013
I20 -0.00062 -0.00083 -0.00294
Hg1 -0.00205 0.00010 0.00166
Hg2 0.00204 0.00127 -0.00093
Tl1 0.00050 -0.00162 0.00064
Tl2 -0.00073 -0.00140 -0.00265
Tl3 0.00043 -0.00030 0.00003
Tl4 0.00210 -0.00262 0.00048
Tl5 -0.00011 -0.00011 -0.00017
Tl6 0.00065 -0.00232 0.00125
Tl7 0.00020 0.00071 0.00022
Tl8 0.00033 0.00022 -0.00238

I1 moved by -0.01500 0.00000 0.00007
Mg1 -0.01743 -0.02163 0.01163
Mg2 -0.00174 0.00046 -0.00265
Mg3 0.00214 0.00104 0.00110
Mg4 0.00126 0.00038 0.00316
Rb1 0.00001 0.00013 0.00010
Rb2 -0.00012 0.00098 -0.00005
I1 0.03541 0.02334 -0.01548
I2 -0.00188 0.00122 0.00077
I3 -0.00123 -0.00034 -0.00003
I4 0.00106 0.00069 -0.00027
I5 0.00089 0.00092 0.00016
I6 0.00165 0.00116 -0.00008
I7 -0.00128 0.00177 -0.00043
I8 -0.00734 -0.00036 -0.00171
I9 0.00038 -0.00094 -0.00069
I10 -0.00713 -0.00099 -0.00004
I11 -0.00051 -0.00085 0.00045
I12 0.00077 0.00061 -0.00010
I13 0.00140 0.00047 -0.00077
I14 -0.00029 -0.00101 0.00001
I15 0.00066 -0.00019 -0.00113
I16 0.00086 -0.00083 0.00143
I17 -0.00193 0.00043 0.00047
I18 -0.00113 0.00063 0.00028
I19 -0.00468 0.00280 0.00329
I20 0.00089 -0.00170 0.00065
Hg1 -0.00094 0.00114 0.00119
Hg2 0.00107 0.00036 -0.00151
Tl1 0.00046 -0.00109 0.00033
Tl2 -0.00105 -0.00309 -0.00161
Tl3 -0.00007 -0.00114 -0.00053
Tl4 0.00074 -0.00219 0.00190
Tl5 -0.00167 -0.00070 0.00036
Tl6 0.00022 -0.00206 -0.00014
Tl7 0.00053 0.00036 -0.00007
Tl8 0.00003 0.00019 0.00001

I1 moved by 0.01500 0.00000 -0.00007
Mg1 0.01393 0.02279 -0.01278
Mg2 -0.00046 0.00044 -0.00293
Mg3 0.00123 0.00083 0.00043
Mg4 0.00095 0.00050 0.00244
Rb1 -0.00001 -0.00022 -0.00009
Rb2 0.00013 0.00090 0.00005
I1 -0.03393 -0.02151 0.01319
I2 -0.00076 -0.00060 0.00077
I3 -0.00086 -0.00038 0.00073
I4 0.00106 0.00051 -0.00030
I5 0.00043 -0.00020 -0.00033
I6 0.00023 0.00103 -0.00013
I7 -0.00004 -0.00109 0.00062
I8 0.00564 0.00261 0.00199
I9 0.00051 -0.00039 -0.00060
I10 0.00432 0.00264 -0.00099
I11 -0.00039 -0.00048 0.00083
I12 0.00199 0.00107 0.00113
I13 0.00123 0.00013 -0.00076
I14 0.00024 -0.00159 -0.00092
I15 0.00152 -0.00040 0.00063
I16 0.00124 0.00012 -0.00214
I17 0.00059 0.00084 0.00131
I18 -0.00098 0.00057 0.00029
I19 0.00245 -0.00332 -0.00274
I20 -0.00086 -0.00084 0.00026
Hg1 -0.00314 0.00024 0.00144
Hg2 0.00302 0.00101 -0.00107
Tl1 -0.00039 -0.00083 0.00027
Tl2 -0.00168 -0.00099 -0.00152
Tl3 0.00000 -0.00078 -0.00008
Tl4 0.00210 -0.00186 0.00123
Tl5 0.00147 0.00053 -0.00043
Tl6 -0.00023 -0.00259 0.00013
Tl7 -0.00054 0.00106 0.00006
Tl8 -0.00002 0.00025 -0.00001

I1 moved by 0.00362 0.00000 -0.01456
Mg1 0.01397 0.02532 -0.01609
Mg2 -0.00077 0.00038 -0.00336
Mg3 0.00193 0.00080 0.00118
Mg4 0.00115 0.00062 0.00305
Rb1 -0.00002 -0.00010 -0.00020
Rb2 0.00008 0.00080 0.00010
I1 -0.02126 -0.02225 0.03285
I2 -0.00154 0.00060 0.00071
I3 -0.00109 -0.00039 0.00001
I4 0.00105 0.00048 -0.00029
I5 0.00013 -0.00133 -0.00087
I6 0.00306 0.00206 -0.00583
I7 -0.00048 -0.00005 0.00030
I8 -0.00209 0.00074 0.00020
I9 0.00055 -0.00061 -0.00058
I10 0.00082 0.00160 -0.00034
I11 -0.00041 -0.00107 0.00043
I12 0.00071 0.00064 -0.00016
I13 0.00114 0.00084 -0.00099
I14 0.00063 -0.00170 -0.00044
I15 0.00062 -0.00060 -0.00084
I16 0.00227 0.00100 -0.00475
I17 -0.00077 0.00059 0.00022
I18 -0.00104 0.00050 0.00016
I19 0.00226 -0.00332 -0.00242
I20 -0.00004 -0.00052 0.00132
Hg1 -0.00153 0.00059 -0.00106
Hg2 0.00013 0.00073 -0.00158
Tl1 -0.00019 -0.00054 0.00022
Tl2 -0.00156 -0.00169 -0.00219
Tl3 0.00001 -0.00043 0.00004
Tl4 0.00179 -0.00164 0.00066
Tl5 0.00088 -0.00044 -0.00014
Tl6 -0.00018 -0.00254 0.00034
Tl7 -0.00026 0.00071 0.00046
Tl8 0.00002 0.00022 -0.00012

I1 moved by -0.00362 0.00000 0.01456
Mg1 -0.01780 -0.02434 0.01472
Mg2 -0.00144 0.00052 -0.00223
Mg3 0.00143 0.00106 0.00035
Mg4 0.00105 0.00026 0.00254
Rb1 0.00002 0.00001 0.00020
Rb2 -0.00008 0.00108 -0.00009
I1 0.02302 0.02430 -0.03470
I2 -0.00108 0.00001 0.00084
I3 -0.00100 -0.00032 0.00068
I4 0.00106 0.00072 -0.00028
I5 0.00117 0.00201 0.00069
I6 -0.00116 0.00018 0.00543
I7 -0.00084 0.00077 -0.00013
I8 0.00017 0.00146 0.00001
I9 0.00034 -0.00072 -0.00071
I10 -0.00356 0.00009 -0.00072
I11 -0.00048 -0.00025 0.00086
I12 0.00204 0.00104 0.00119
I13 0.00148 -0.00023 -0.00054
I14 -0.00066 -0.00091 -0.00046
I15 0.00156 0.00000 0.00037
I16 -0.00020 -0.00174 0.00408
I17 -0.00055 0.00069 0.00159
I18 -0.00108 0.00069 0.00040
I19 -0.00452 0.00280 0.00293
I20 0.00007 -0.00203 -0.00041
Hg1 -0.00247 0.00081 0.00379
Hg2 0.00396 0.00065 -0.00097
Tl1 0.00026 -0.00138 0.00039
Tl2 -0.00129 -0.00235 -0.00094
Tl3 -0.00008 -0.00149 -0.00064
Tl4 0.00108 -0.00248 0.00234
Tl5 -0.00088 0.00022 0.00012
Tl6 0.00019 -0.00210 -0.00033
Tl7 0.00026 0.00071 -0.00045
Tl8 -0.00002 0.00022 0.00011

I1 moved by 0.00000 -0.01500 0.00000
Mg1 -0.02512 -0.03830 0.02015
Mg2 -0.00137 0.00246 -0.00250
Mg3 0.00193 -0.00002 0.00061
Mg4 0.00103 0.00096 0.00272
Rb1 0.00035 0.00048 0.00027
Rb2 -0.00020 0.00143 -0.00039
I1 0.02364 0.06010 -0.01986
I2 -0.00081 -0.00041 0.00079
I3 -0.00100 0.00003 0.00044
I4 0.00096 -0.00010 -0.00022
I5 0.00023 -0.00113 -0.00050
I6 0.00109 0.00122 0.00134
I7 -0.00038 -0.00097 0.00049
I8 -0.00357 0.00111 -0.00073
I9 0.00021 -0.00166 -0.00081
I10 -0.00365 0.00075 -0.00015
I11 -0.00036 -0.00118 0.00030
I12 0.00096 0.00106 0.00015
I13 0.00166 -0.00149 -0.00018
I14 0.00044 -0.00147 -0.00069
I15 0.00073 -0.00073 -0.00018
I16 0.00031 -0.00032 0.00115
I17 -0.00047 0.00165 0.00101
I18 -0.00109 0.00012 0.00030
I19 0.00219 -0.00254 -0.00234
I20 0.00119 -0.01105 -0.00015
Hg1 -0.00040 0.00062 0.00229
Hg2 0.00157 0.00004 -0.00135
Tl1 -0.00014 0.00028 0.00026
Tl2 -0.00047 -0.00426 -0.00121
Tl3 0.00010 0.00021 -0.00025
Tl4 0.00174 -0.00498 -0.00036
Tl5 -0.00118 -0.00070 -0.00071
Tl6 0.00027 -0.00214 -0.00013
Tl7 0.00014 -0.00059 0.00001
Tl8 -0.00055 0.00154 0.00043

I1 moved by 0.00000 0.01500 0.00000
Mg1 0.02046 0.03866 -0.02053
Mg2 -0.00081 -0.00159 -0.00310
Mg3 0.00143 0.00189 0.00092
Mg4 0.00117 -0.00007 0.00288
Rb1 -0.00034 -0.00058 -0.00027
Rb2 0.00020 0.00045 0.00039
I1 -0.02106 -0.05705 0.01700
I2 -0.00181 0.00102 0.00075
I3 -0.00109 -0.00075 0.00025
I4 0.00115 0.00131 -0.00035
I5 0.00108 0.00185 0.00032
I6 0.00080 0.00097 -0.00156
I7 -0.00094 0.00169 -0.00032
I8 0.00167 0.00107 0.00095
I9 0.00069 0.00037 -0.00046
I10 0.00092 0.00095 -0.00090
I11 -0.00053 -0.00015 0.00099
I12 0.00180 0.00062 0.00090
I13 0.00094 0.00216 -0.00139
I14 -0.00048 -0.00113 -0.00021
I15 0.00144 0.00013 -0.00030
I16 0.00178 -0.00039 -0.00186
I17 -0.00088 -0.00037 0.00080
I18 -0.00103 0.00108 0.00027
I19 -0.00443 0.00196 0.00287
I20 -0.00115 0.00823 0.00106
Hg1 -0.00370 0.00076 0.00028
Hg2 0.00252 0.00132 -0.00124
Tl1 0.00020 -0.00220 0.00035
Tl2 -0.00228 0.00016 -0.00191
Tl3 -0.00016 -0.00213 -0.00035
Tl4 0.00114 0.00086 0.00336
Tl5 0.00118 0.00049 0.00071
Tl6 -0.00027 -0.00251 0.00013
Tl7 -0.00014 0.00202 -0.00001
Tl8 0.00054 -0.00110 -0.00042

I2 moved by -0.01500 0.00000 0.00007
Mg1 -0.00136 0.00035 -0.00071
Mg2 -0.00058 0.00063 -0.00188
Mg3 0.00115 0.00077 0.00078
Mg4 0.00017 0.00066 0.00310
Rb1 -0.00125 -0.00152 0.00027
Rb2 -0.00011 0.00075 0.00006
I1 0.00011 0.00115 -0.00128
I2 0.01842 -0.00217 -0.00186
I3 -0.00099 -0.00031 0.00045
I4 0.00081 0.00042 -0.00066
I5 -0.00035 0.00094 -0.00119
I6 0.00076 0.00109 -0.00004
I7 -0.00080 0.00154 0.00110
I8 -0.00126 0.00004 0.00126
I9 0.00013 -0.00086 -0.00074
I10 -0.00138 0.00127 -0.00081
I11 -0.00370 -0.00045 -0.00339
I12 0.00137 0.00145 0.00102
I13 -0.00797 -0.00040 -0.00007
I14 0.00008 -0.00112 -0.00048
I15 0.00066 0.00053 0.00131
I16 0.00091 -0.00027 -0.00035
I17 -0.00059 0.00029 0.00075
I18 -0.00141 -0.00011 0.00175
I19 -0.00151 -0.00011 -0.00032
I20 -0.00056 -0.00035 0.00080
Hg1 -0.00213 0.00068 0.00129
Hg2 0.00233 0.00112 -0.00113
Tl1 0.00045 -0.00072 0.00122
Tl2 -0.00149 -0.00232 -0.00157
Tl3 0.00081 -0.00065 -0.00074
Tl4 0.00159 -0.00239 0.00155
Tl5 -0.00107 0.00026 0.00049
Tl6 0.00020 -0.00237 0.00005
Tl7 0.00005 0.00050 -0.00016
Tl8 -0.00150 0.00167 0.00014

I2 moved by 0.01500 0.00000 -0.00007
Mg1 -0.00200 0.00151 -0.00082
Mg2 -0.00160 0.00026 -0.00371
Mg3 0.00222 0.00110 0.00074
Mg4 0.00201 0.00023 0.00277
Rb1 0.00129 0.00151 -0.00027
Rb2 0.00011 0.00114 -0.00006
I1 0.00124 0.00014 -0.00053
I2 -0.02119 0.00265 0.00323
I3 -0.00109 -0.00041 0.00024
I4 0.00131 0.00078 0.00010
I5 0.00165 -0.00022 0.00099
I6 0.00113 0.00111 -0.00019
I7 -0.00051 -0.00082 -0.00093
I8 -0.00063 0.00215 -0.00103
I9 0.00075 -0.00047 -0.00053
I10 -0.00139 0.00042 -0.00023
I11 0.00280 -0.00088 0.00463
I12 0.00139 0.00023 0.00002
I13 0.01089 0.00101 -0.00151
I14 -0.00012 -0.00148 -0.00042
I15 0.00149 -0.00111 -0.00178
I16 0.00117 -0.00044 -0.00034
I17 -0.00076 0.00100 0.00106
I18 -0.00073 0.00129 -0.00116
I19 -0.00066 -0.00049 0.00081
I20 0.00059 -0.00224 0.00011
Hg1 -0.00197 0.00068 0.00130
Hg2 0.00176 0.00024 -0.00146
Tl1 -0.00036 -0.00120 -0.00068
Tl2 -0.00136 -0.00172 -0.00156
Tl3 -0.00088 -0.00127 0.00014
Tl4 0.00125 -0.00165 0.00158
Tl5 0.00112 -0.00058 -0.00049
Tl6 -0.00019 -0.00228 -0.00005
Tl7 -0.00005 0.00091 0.00015
Tl8 0.00129 -0.00110 -0.00014

I2 moved by 0.00362 0.00000 -0.01456
Mg1 -0.00178 0.00103 -0.00062
Mg2 -0.00050 0.00032 -0.00305
Mg3 0.00162 0.00106 0.00102
Mg4 0.00122 0.00022 -0.05176
Rb1 0.00050 0.00066 -0.00090
Rb2 0.00007 0.00064 0.00049
I1 0.00080 0.00054 -0.00088
I2 -0.00811 0.00196 0.08389
I3 -0.00101 -0.00030 -0.00010
I4 0.00055 0.00032 -0.00095
I5 0.00088 0.00030 0.00025
I6 0.00108 0.00099 -0.00044
I7 0.00043 -0.00292 -0.00221
I8 0.00073 0.00321 -0.00275
I9 0.00121 -0.00066 -0.00068
I10 -0.00139 0.00069 -0.00066
I11 -0.00617 -0.00045 -0.00410
I12 0.00139 0.00082 0.00046
I13 0.00429 0.00048 0.00010
I14 0.00000 -0.00129 -0.00043
I15 0.00381 -0.00329 -0.00551
I16 0.00120 -0.00042 -0.00045
I17 -0.00070 0.00015 0.00072
I18 0.00169 0.00269 -0.00592
I19 -0.00171 0.00034 -0.00065
I20 0.00016 -0.00156 0.00042
Hg1 -0.00252 0.00102 0.00202
Hg2 0.00216 0.00131 -0.00068
Tl1 -0.00033 -0.00076 -0.00455
Tl2 -0.00143 -0.00169 -0.00201
Tl3 0.00068 -0.00107 0.00046
Tl4 0.00146 -0.00194 0.00140
Tl5 0.00066 -0.00107 -0.00146
Tl6 -0.00021 -0.00252 0.00070
Tl7 -0.00032 0.00109 0.00077
Tl8 -0.00043 0.00012 -0.00191

I2 moved by -0.00362 0.00000 0.01456
Mg1 -0.00159 0.00083 -0.00090
Mg2 -0.00169 0.00056 -0.00252
Mg3 0.00175 0.00081 0.00049
Mg4 0.00087 0.00066 0.05363
Rb1 -0.00050 -0.00073 0.00091
Rb2 -0.00007 0.00124 -0.00049
I1 0.00053 0.00075 -0.00094
I2 0.00569 -0.00136 -0.07920
I3 -0.00108 -0.00042 0.00080
I4 0.00158 0.00089 0.00039
I5 0.00045 0.00042 -0.00041
I6 0.00081 0.00120 0.00022
I7 -0.00177 0.00371 0.00240
I8 -0.00266 -0.00108 0.00301
I9 -0.00035 -0.00067 -0.00061
I10 -0.00136 0.00099 -0.00039
I11 0.00525 -0.00088 0.00537
I12 0.00137 0.00087 0.00060
I13 -0.00167 0.00013 -0.00162
I14 -0.00005 -0.00132 -0.00046
I15 -0.00162 0.00264 0.00500
I16 0.00089 -0.00029 -0.00024
I17 -0.00065 0.00114 0.00109
I18 -0.00380 -0.00144 0.00649
I19 -0.00045 -0.00094 0.00114
I20 -0.00012 -0.00105 0.00047
Hg1 -0.00156 0.00034 0.00057
Hg2 0.00192 0.00006 -0.00192
Tl1 0.00038 -0.00114 0.00564
Tl2 -0.00141 -0.00235 -0.00111
Tl3 -0.00077 -0.00084 -0.00110
Tl4 0.00138 -0.00209 0.00173
Tl5 -0.00064 0.00080 0.00147
Tl6 0.00020 -0.00214 -0.00070
Tl7 0.00031 0.00034 -0.00077
Tl8 0.00041 0.00034 0.00192

I2 moved by 0.00000 -0.01500 0.00000
Mg1 -0.00187 0.00173 -0.00086
Mg2 -0.00128 -0.00017 -0.00270
Mg3 0.00189 0.00190 0.00094
Mg4 0.00130 -0.00095 0.00274
Rb1 -0.00135 -0.00244 0.00044
Rb2 -0.00018 0.00102 -0.00002
I1 0.00159 -0.00008 -0.00037
I2 -0.00378 0.01548 0.00170
I3 -0.00104 -0.00087 0.00024
I4 0.00091 0.00068 -0.00054
I5 0.00106 -0.00009 0.00053
I6 0.00094 0.00113 -0.00008
I7 0.00055 -0.00300 -0.00247
I8 -0.00248 -0.00097 0.00243
I9 0.00049 -0.00039 -0.00081
I10 -0.00145 0.00010 -0.00019
I11 -0.00019 0.00047 0.00083
I12 0.00143 -0.00038 -0.00011
I13 0.00200 0.00146 -0.00077
I14 -0.00003 -0.00233 -0.00023
I15 0.00202 -0.00081 -0.00204
I16 0.00106 -0.00065 -0.00034
I17 -0.00085 -0.00121 0.00031
I18 -0.00203 0.00007 0.00232
I19 -0.00076 -0.00020 0.00064
I20 0.00024 -0.00213 0.00021
Hg1 -0.00160 0.00025 0.00126
Hg2 0.00210 0.00056 -0.00125
Tl1 0.00024 -0.00132 -0.00053
Tl2 -0.00141 -0.00093 -0.00170
Tl3 -0.00002 -0.00169 -0.00035
Tl4 0.00131 -0.00123 0.00160
Tl5 0.00074 -0.00153 -0.00089
Tl6 0.00035 -0.00163 0.00009
Tl7 -0.00026 0.00114 0.00008
Tl8 0.00036 -0.00099 -0.00013

I2 moved by 0.00000 0.01500 0.00000
Mg1 -0.00150 0.00014 -0.00067
Mg2 -0.00093 0.00105 -0.00290
Mg3 0.00148 -0.00003 0.00059
Mg4 0.00092 0.00182 0.00315
Rb1 0.00148 0.00253 -0.00045
Rb2 0.00018 0.00087 0.00002
I1 -0.00023 0.00135 -0.00143
I2 0.00102 -0.01484 -0.00052
I3 -0.00105 0.00016 0.00045
I4 0.00121 0.00052 -0.00003
I5 0.00026 0.00080 -0.00071
I6 0.00096 0.00107 -0.00014
I7 -0.00190 0.00378 0.00272
I8 0.00055 0.00312 -0.00214
I9 0.00041 -0.00094 -0.00048
I10 -0.00132 0.00158 -0.00085
I11 -0.00067 -0.00180 0.00049
I12 0.00133 0.00205 0.00114
I13 0.00059 -0.00085 -0.00077
I14 -0.00002 -0.00027 -0.00068
I15 0.00015 0.00022 0.00155
I16 0.00103 -0.00007 -0.00035
I17 -0.00051 0.00244 0.00149
I18 -0.00009 0.00111 -0.00175
I19 -0.00141 -0.00040 -0.00016
I20 -0.00019 -0.00047 0.00069
Hg1 -0.00249 0.00111 0.00132
Hg2 0.00198 0.00080 -0.00134
Tl1 -0.00016 -0.00061 0.00108
Tl2 -0.00143 -0.00310 -0.00143
Tl3 -0.00005 -0.00023 -0.00026
Tl4 0.00153 -0.00280 0.00153
Tl5 -0.00061 0.00114 0.00087
Tl6 -0.00035 -0.00301 -0.00009
Tl7 0.00026 0.00028 -0.00008
Tl8 -0.00043 0.00147 0.00013

I3 moved by -0.01500 0.00000 0.00007
Mg1 -0.00120 0.00085 -0.00021
Mg2 -0.00037 0.00038 -0.00295
Mg3 0.00014 0.00086 0.00051
Mg4 0.00077 0.00046 0.00283
Rb1 -0.00020 -0.00012 0.00001
Rb2 -0.00163 -0.00151 0.00031
I1 0.00049 0.00068 -0.00100
I2 -0.00126 0.00031 0.00082
I3 0.02332 0.00127 -0.00120
I4 0.00037 0.00143 0.00019
I5 -0.00029 0.00080 -0.00126
I6 -0.00088 0.00055 -0.00043
I7 -0.00070 0.00113 0.00104
I8 -0.00103 0.00026 0.00082
I9 0.00015 -0.00015 -0.00099
I10 -0.00135 0.00086 -0.00082
I11 -0.00048 -0.00048 0.00086
I12 -0.00199 0.00049 -0.00353
I13 0.00118 0.00029 -0.00065
I14 -0.00058 -0.00240 0.00164
I15 0.00111 -0.00045 -0.00029
I16 -0.00761 -0.00003 -0.00004
I17 -0.00086 0.00138 0.00214
I18 -0.00094 0.00070 0.00022
I19 -0.00195 -0.00105 0.00064
I20 -0.00026 -0.00141 0.00012
Hg1 -0.00278 0.00074 0.00167
Hg2 0.00277 0.00133 -0.00186
Tl1 -0.00023 -0.00095 0.00026
Tl2 -0.00117 -0.00207 -0.00054
Tl3 0.00002 -0.00110 -0.00023
Tl4 0.00235 -0.00199 0.00136
Tl5 -0.00021 0.00008 0.00000
Tl6 -0.00262 -0.00035 0.00035
Tl7 -0.00237 -0.00115 0.00010
Tl8 0.00031 0.00034 0.00012

I3 moved by 0.01500 0.00000 -0.00007
Mg1 -0.00217 0.00101 -0.00132
Mg2 -0.00184 0.00051 -0.00264
Mg3 0.00326 0.00099 0.00080
Mg4 0.00143 0.00043 0.00277
Rb1 0.00020 0.00003 -0.00001
Rb2 0.00158 0.00328 -0.00031
I1 0.00086 0.00060 -0.00082
I2 -0.00136 0.00030 0.00072
I3 -0.02561 -0.00191 0.00201
I4 0.00176 -0.00025 -0.00077
I5 0.00163 -0.00010 0.00111
I6 0.00279 0.00166 0.00023
I7 -0.00062 -0.00041 -0.00087
I8 -0.00088 0.00193 -0.00058
I9 0.00075 -0.00118 -0.00030
I10 -0.00141 0.00082 -0.00023
I11 -0.00041 -0.00085 0.00043
I12 0.00476 0.00120 0.00463
I13 0.00144 0.00032 -0.00090
I14 0.00056 -0.00019 -0.00256
I15 0.00107 -0.00015 -0.00019
I16 0.00944 -0.00069 -0.00063
I17 -0.00047 -0.00011 -0.00034
I18 -0.00118 0.00050 0.00035
I19 -0.00021 0.00047 -0.00017
I20 0.00030 -0.00120 0.00078
Hg1 -0.00131 0.00066 0.00090
Hg2 0.00130 0.00005 -0.00073
Tl1 0.00031 -0.00096 0.00035
Tl2 -0.00169 -0.00197 -0.00254
Tl3 -0.00008 -0.00082 -0.00038
Tl4 0.00049 -0.00205 0.00177
Tl5 0.00021 -0.00030 0.00001
Tl6 0.00284 -0.00444 -0.00035
Tl7 0.00259 0.00271 -0.00010
Tl8 -0.00031 0.00010 -0.00013

I3 moved by 0.00362 0.00000 -0.01456
Mg1 -0.00115 0.00086 -0.00070
Mg2 -0.00115 0.00046 -0.00259
Mg3 0.00334 -0.00244 -0.04470
Mg4 0.00102 0.00044 0.00300
Rb1 0.00014 -0.00042 0.00049
Rb2 0.00058 0.00179 -0.00066
I1 0.00034 0.00073 -0.00132
I2 -0.00122 0.00020 0.00033
I3 -0.00825 0.00153 0.07283
I4 0.00123 0.00044 -0.00033
I5 0.00095 0.00036 0.00037
I6 0.00116 0.00127 0.00044
I7 0.00067 -0.00290 -0.00263
I8 0.00065 0.00494 -0.00225
I9 0.00043 -0.00050 -0.00085
I10 -0.00085 0.00090 -0.00046
I11 -0.00044 -0.00065 0.00066
I12 -0.00501 0.00034 -0.00452
I13 0.00134 0.00031 -0.00091
I14 0.00293 0.00128 -0.00698
I15 0.00111 -0.00045 -0.00022
I16 0.00339 -0.00048 0.00036
I17 0.00109 -0.00097 -0.00338
I18 -0.00110 0.00082 0.00032
I19 -0.00088 -0.00014 0.00004
I20 -0.00043 -0.00146 -0.00009
Hg1 -0.00187 -0.00027 0.00109
Hg2 0.00197 0.00093 -0.00187
Tl1 -0.00003 -0.00098 -0.00011
Tl2 -0.00185 -0.00174 -0.00512
Tl3 0.00002 -0.00098 -0.00046
Tl4 0.00205 -0.00203 0.00220
Tl5 0.00022 0.00054 0.00072
Tl6 -0.00006 -0.00268 -0.00157
Tl7 -0.00013 0.00108 -0.00173
Tl8 -0.00022 -0.00015 0.00062

I3 moved by -0.00362 0.00000 0.01456
Mg1 -0.00222 0.00101 -0.00084
Mg2 -0.00105 0.00043 -0.00301
Mg3 0.00001 0.00458 0.04965
Mg4 0.00118 0.00044 0.00261
Rb1 -0.00014 0.00034 -0.00049
Rb2 -0.00058 0.00010 0.00066
I1 0.00100 0.00056 -0.00050
I2 -0.00140 0.00041 0.00121
I3 0.00605 -0.00250 -0.07514
I4 0.00088 0.00077 -0.00022
I5 0.00036 0.00035 -0.00056
I6 0.00073 0.00093 -0.00068
I7 -0.00197 0.00353 0.00278
I8 -0.00253 -0.00266 0.00245
I9 0.00046 -0.00084 -0.00043
I10 -0.00188 0.00079 -0.00059
I11 -0.00045 -0.00069 0.00062
I12 0.00782 0.00135 0.00559
I13 0.00129 0.00030 -0.00063
I14 -0.00299 -0.00395 0.00611
I15 0.00107 -0.00015 -0.00027
I16 -0.00131 -0.00024 -0.00106
I17 -0.00243 0.00230 0.00519
I18 -0.00101 0.00038 0.00024
I19 -0.00130 -0.00047 0.00045
I20 0.00046 -0.00115 0.00099
Hg1 -0.00221 0.00164 0.00148
Hg2 0.00212 0.00043 -0.00070
Tl1 0.00010 -0.00093 0.00071
Tl2 -0.00098 -0.00229 0.00163
Tl3 -0.00009 -0.00093 -0.00015
Tl4 0.00082 -0.00201 0.00096
Tl5 -0.00023 -0.00077 -0.00072
Tl6 0.00008 -0.00197 0.00157
Tl7 0.00014 0.00035 0.00173
Tl8 0.00023 0.00060 -0.00062

I3 moved by 0.00000 -0.01500 0.00000
Mg1 -0.00157 0.00036 -0.00057
Mg2 -0.00132 0.00135 -0.00287
Mg3 0.00168 -0.00101 -0.00429
Mg4 0.00132 0.00141 0.00277
Rb1 -0.00018 -0.00003 -0.00004
Rb2 -0.00275 -0.00308 0.00048
I1 0.00070 0.00103 -0.00094
I2 -0.00126 -0.00021 0.00085
I3 0.00061 0.02221 0.00303
I4 0.00143 -0.00052 -0.00070
I5 0.00111 -0.00010 0.00065
I6 0.00157 0.00101 -0.00130
I7 0.00078 -0.00294 -0.00254
I8 -0.00318 -0.00310 0.00353
I9 0.00055 -0.00202 -0.00006
I10 -0.00136 0.00119 -0.00052
I11 -0.00049 -0.00147 0.00041
I12 0.00126 0.00210 0.00040
I13 0.00123 0.00002 -0.00073
I14 -0.00111 -0.00184 0.00182
I15 0.00114 -0.00121 -0.00050
I16 0.00073 0.00080 -0.00031
I17 -0.00021 0.00067 -0.00039
I18 -0.00100 -0.00070 0.00065
I19 -0.00125 -0.00128 0.00075
I20 -0.00015 -0.00118 0.00019
Hg1 -0.00007 -0.00191 0.00053
Hg2 0.00200 -0.00089 -0.00049
Tl1 0.00011 0.00038 0.00036
Tl2 -0.00159 -0.00269 -0.00102
Tl3 -0.00016 -0.00002 -0.00033
Tl4 0.00163 -0.00294 0.00156
Tl5 0.00017 -0.00020 0.00002
Tl6 0.00029 -0.00324 -0.00038
Tl7 -0.00087 -0.00084 0.00007
Tl8 0.00024 0.00092 -0.00011

I3 moved by 0.00000 0.01500 0.00000
Mg1 -0.00179 0.00151 -0.00096
Mg2 -0.00088 -0.00046 -0.00272
Mg3 0.00169 0.00281 0.00559
Mg4 0.00088 -0.00052 0.00283
Rb1 0.00018 -0.00006 0.00004
Rb2 0.00257 0.00473 -0.00047
I1 0.00065 0.00025 -0.00087
I2 -0.00136 0.00082 0.00069
I3 -0.00259 -0.02298 -0.00191
I4 0.00068 0.00172 0.00013
I5 0.00021 0.00082 -0.00083
I6 0.00030 0.00118 0.00110
I7 -0.00206 0.00360 0.00265
I8 0.00136 0.00540 -0.00342
I9 0.00034 0.00070 -0.00124
I10 -0.00140 0.00049 -0.00053
I11 -0.00040 0.00015 0.00089
I12 0.00146 -0.00042 0.00060
I13 0.00139 0.00059 -0.00082
I14 0.00107 -0.00076 -0.00272
I15 0.00104 0.00063 0.00002
I16 0.00139 -0.00152 -0.00039
I17 -0.00114 0.00060 0.00220
I18 -0.00111 0.00187 -0.00008
I19 -0.00093 0.00069 -0.00027
I20 0.00019 -0.00142 0.00071
Hg1 -0.00414 0.00352 0.00203
Hg2 0.00206 0.00231 -0.00212
Tl1 -0.00004 -0.00230 0.00024
Tl2 -0.00126 -0.00135 -0.00207
Tl3 0.00010 -0.00190 -0.00028
Tl4 0.00122 -0.00109 0.00157
Tl5 -0.00017 -0.00002 -0.00002
Tl6 -0.00023 -0.00143 0.00037
Tl7 0.00094 0.00230 -0.00007
Tl8 -0.00024 -0.00048 0.00011

I4 moved by -0.01500 0.00000 0.00007
Mg1 -0.00221 0.00113 -0.00057
Mg2 -0.01159 0.01566 0.00501
Mg3 0.00191 0.00096 0.00056
Mg4 0.00172 0.00050 0.00296
Rb1 -0.00058 0.00044 -0.00105
Rb2 -0.00335 0.00031 -0.00128
I1 0.00067 0.00055 -0.00091
I2 -0.00156 0.00016 0.00018
I3 -0.00174 0.00002 0.00036
I4 0.03617 -0.01725 -0.01278
I5 0.00107 0.00029 0.00022
I6 0.00109 0.00083 0.00004
I7 -0.00595 0.00206 -0.00127
I8 -0.00159 0.00027 -0.00015
I9 -0.00704 0.00175 -0.00069
I10 -0.00134 0.00109 -0.00057
I11 -0.00096 -0.00043 0.00025
I12 0.00133 0.00123 0.00097
I13 0.00097 0.00129 0.00200
I14 -0.00016 -0.00144 -0.00048
I15 0.00095 -0.00058 0.00017
I16 0.00116 -0.00041 -0.00036
I17 -0.00075 0.00067 0.00091
I18 -0.00110 0.00035 0.00035
I19 -0.00010 0.00096 0.00024
I20 -0.00319 -0.00468 0.00319
Hg1 -0.00159 0.00007 0.00141
Hg2 0.00208 0.00055 -0.00120
Tl1 -0.00213 -0.00209 0.00066
Tl2 -0.00098 -0.00215 -0.00126
Tl3 -0.00088 -0.00128 0.00061
Tl4 0.00140 -0.00181 0.00119
Tl5 -0.00031 -0.00042 -0.00027
Tl6 -0.00169 0.00059 0.00156
Tl7 -0.00036 0.00016 0.00018
Tl8 0.00062 0.00066 -0.00016

I4 moved by 0.01500 0.00000 -0.00007
Mg1 -0.00115 0.00075 -0.00096
Mg2 0.00954 -0.01538 -0.01088
Mg3 0.00146 0.00091 0.00096
Mg4 0.00048 0.00039 0.00263
Rb1 0.00058 -0.00052 0.00104
Rb2 0.00358 0.00166 0.00139
I1 0.00067 0.00074 -0.00090
I2 -0.00106 0.00045 0.00136
I3 -0.00035 -0.00073 0.00034
I4 -0.03411 0.01887 0.01243
I5 0.00025 0.00042 -0.00042
I6 0.00080 0.00137 -0.00026
I7 0.00447 -0.00129 0.00140
I8 -0.00031 0.00190 0.00037
I9 0.00800 -0.00313 -0.00061
I10 -0.00142 0.00059 -0.00047
I11 0.00007 -0.00090 0.00104
I12 0.00143 0.00046 0.00009
I13 0.00164 -0.00067 -0.00354
I14 0.00011 -0.00117 -0.00042
I15 0.00123 -0.00002 -0.00064
I16 0.00092 -0.00031 -0.00033
I17 -0.00060 0.00062 0.00090
I18 -0.00102 0.00085 0.00023
I19 -0.00207 -0.00149 0.00023
I20 0.00327 0.00214 -0.00235
Hg1 -0.00249 0.00130 0.00117
Hg2 0.00202 0.00082 -0.00139
Tl1 0.00196 0.00004 -0.00004
Tl2 -0.00186 -0.00189 -0.00187
Tl3 0.00082 -0.00063 -0.00121
Tl4 0.00144 -0.00222 0.00195
Tl5 0.00031 0.00019 0.00026
Tl6 0.00166 -0.00514 -0.00150
Tl7 0.00035 0.00125 -0.00018
Tl8 -0.00061 -0.00022 0.00017

I4 moved by 0.00362 0.00000 -0.01456
Mg1 -0.00139 0.00073 -0.00131
Mg2 0.00925 -0.01553 -0.01183
Mg3 0.00148 0.00089 0.00102
Mg4 0.00114 0.00038 0.00348
Rb1 -0.00051 0.00071 -0.00384
Rb2 -0.00083 0.00047 -0.00080
I1 0.00068 0.00073 -0.00090
I2 -0.00162 0.00009 0.00015
I3 -0.00041 -0.00085 0.00040
I4 -0.01964 0.01904 0.03024
I5 0.00074 -0.00098 -0.00453
I6 0.00066 0.00203 -0.00038
I7 -0.00057 0.00046 0.00063
I8 -0.00075 0.00128 0.00035
I9 0.00371 -0.00180 -0.00026
I10 -0.00138 0.00080 -0.00038
I11 -0.00099 -0.00052 0.00022
I12 0.00150 0.00052 0.00003
I13 0.00278 -0.00193 -0.00731
I14 -0.00003 -0.00118 -0.00059
I15 0.00160 0.00010 -0.00041
I16 0.00095 -0.00070 -0.00032
I17 -0.00066 0.00062 0.00078
I18 -0.00100 0.00083 0.00024
I19 -0.00144 -0.00187 0.00120
I20 0.00356 0.00219 -0.00206
Hg1 -0.00216 0.00114 0.00099
Hg2 0.00209 0.00061 -0.00156
Tl1 0.00108 -0.00067 -0.00046
Tl2 -0.00178 -0.00225 -0.00167
Tl3 0.00056 0.00005 -0.00235
Tl4 0.00158 -0.00194 0.00213
Tl5 0.00024 0.00046 0.00029
Tl6 0.00162 -0.00505 -0.00145
Tl7 0.00024 0.00127 -0.00039
Tl8 -0.00028 -0.00016 0.00064

I4 moved by -0.00362 0.00000 0.01456
Mg1 -0.00197 0.00114 -0.00022
Mg2 -0.01114 0.01579 0.00613
Mg3 0.00189 0.00097 0.00050
Mg4 0.00107 0.00051 0.00212
Rb1 0.00045 -0.00071 0.00359
Rb2 0.00083 0.00142 0.00080
I1 0.00066 0.00056 -0.00091
I2 -0.00101 0.00052 0.00139
I3 -0.00168 0.00014 0.00029
I4 0.02153 -0.01738 -0.03078
I5 0.00059 0.00174 0.00450
I6 0.00125 0.00014 0.00016
I7 -0.00072 0.00024 -0.00045
I8 -0.00115 0.00092 -0.00013
I9 -0.00283 0.00048 -0.00101
I10 -0.00137 0.00088 -0.00066
I11 0.00011 -0.00081 0.00107
I12 0.00126 0.00117 0.00102
I13 -0.00014 0.00250 0.00573
I14 -0.00001 -0.00143 -0.00031
I15 0.00057 -0.00070 -0.00008
I16 0.00113 -0.00002 -0.00038
I17 -0.00068 0.00066 0.00103
I18 -0.00113 0.00036 0.00032
I19 -0.00073 0.00134 -0.00072
I20 -0.00345 -0.00473 0.00293
Hg1 -0.00193 0.00022 0.00160
Hg2 0.00200 0.00075 -0.00102
Tl1 -0.00102 -0.00125 0.00106
Tl2 -0.00106 -0.00179 -0.00146
Tl3 -0.00069 -0.00210 0.00197
Tl4 0.00126 -0.00210 0.00100
Tl5 -0.00024 -0.00069 -0.00030
Tl6 -0.00168 0.00051 0.00147
Tl7 -0.00025 0.00014 0.00040
Tl8 0.00027 0.00061 -0.00065

I4 moved by 0.00000 -0.01500 0.00000
Mg1 -0.00161 0.00254 -0.00095
Mg2 0.01752 -0.03063 -0.01773
Mg3 0.00139 0.00131 0.00110
Mg4 0.00088 -0.00011 0.00304
Rb1 0.00019 -0.00100 0.00088
Rb2 -0.00079 -0.00003 -0.00038
I1 0.00076 -0.00006 -0.00101
I2 -0.00149 0.00039 0.00044
I3 -0.00022 -0.00147 0.00039
I4 -0.01740 0.05738 0.01438
I5 0.00060 0.00046 -0.00236
I6 0.00113 0.00023 -0.00002
I7 0.00194 0.00040 0.00081
I8 -0.00100 0.00011 0.00011
I9 0.00315 -0.00125 -0.00093
I10 -0.00135 -0.00015 -0.00050
I11 -0.00020 -0.00061 0.00085
I12 0.00152 -0.00013 -0.00002
I13 0.00200 -0.00021 -0.00272
I14 0.00008 -0.00136 -0.00054
I15 0.00085 -0.00057 -0.00018
I16 0.00095 -0.00163 -0.00059
I17 -0.00070 0.00016 0.00100
I18 -0.00081 0.00155 0.00010
I19 -0.00290 -0.01120 0.00100
I20 -0.00323 -0.00399 0.00298
Hg1 -0.00201 0.00144 0.00112
Hg2 0.00159 0.00122 -0.00178
Tl1 -0.00273 -0.00448 0.00016
Tl2 -0.00113 -0.00100 -0.00171
Tl3 -0.00059 -0.00447 0.00271
Tl4 0.00157 -0.00104 0.00139
Tl5 0.00033 0.00094 0.00071
Tl6 0.00111 -0.00435 -0.00113
Tl7 0.00074 0.00267 -0.00075
Tl8 -0.00016 -0.00108 0.00015

I4 moved by 0.00000 0.01500 0.00000
Mg1 -0.00177 -0.00067 -0.00057
Mg2 -0.01858 0.03008 0.01121
Mg3 0.00198 0.00056 0.00042
Mg4 0.00133 0.00100 0.00255
Rb1 -0.00019 0.00093 -0.00090
Rb2 0.00081 0.00193 0.00040
I1 0.00059 0.00135 -0.00080
I2 -0.00114 0.00022 0.00111
I3 -0.00189 0.00077 0.00031
I4 0.01861 -0.05461 -0.01420
I5 0.00072 0.00023 0.00219
I6 0.00076 0.00198 -0.00020
I7 -0.00326 0.00028 -0.00064
I8 -0.00090 0.00210 0.00011
I9 -0.00228 -0.00007 -0.00036
I10 -0.00142 0.00186 -0.00055
I11 -0.00069 -0.00072 0.00044
I12 0.00124 0.00183 0.00108
I13 0.00062 0.00083 0.00119
I14 -0.00012 -0.00125 -0.00036
I15 0.00132 -0.00002 -0.00030
I16 0.00115 0.00095 -0.00008
I17 -0.00065 0.00112 0.00082
I18 -0.00131 -0.00036 0.00046
I19 0.00071 0.01036 -0.00053
I20 0.00334 0.00140 -0.00213
Hg1 -0.00208 -0.00009 0.00147
Hg2 0.00250 0.00013 -0.00081
Tl1 0.00267 0.00252 0.00045
Tl2 -0.00171 -0.00304 -0.00142
Tl3 0.00049 0.00250 -0.00319
Tl4 0.00127 -0.00299 0.00174
Tl5 -0.00033 -0.00118 -0.00070
Tl6 -0.00120 -0.00018 0.00121
Tl7 -0.00073 -0.00127 0.00074
Tl8 0.00016 0.00153 -0.00015

I5 moved by -0.01500 0.00000 0.00007
Mg1 -0.00227 0.00082 -0.00117
Mg2 -0.00161 0.00031 -0.00310
Mg3 0.00277 0.00187 0.00002
Mg4 0.00247 0.00154 0.00209
Rb1 -0.00011 -0.00011 -0.00013
Rb2 0.00066 0.00088 -0.00055
I1 0.00090 0.00022 -0.00138
I2 -0.00230 0.00070 0.00074
I3 -0.00200 0.00009 0.00041
I4 0.00147 0.00055 -0.00007
I5 0.02146 0.00264 0.00743
I6 0.00149 -0.00008 0.00036
I7 -0.00216 -0.00066 -0.00179
I8 -0.00123 0.00104 0.00007
I9 0.00072 -0.00015 -0.00153
I10 -0.00107 0.00139 -0.00117
I11 -0.00356 0.00240 0.00098
I12 -0.00093 0.00358 0.00087
I13 0.00117 -0.00093 0.00033
I14 -0.00440 -0.00342 -0.00147
I15 0.00052 -0.00047 -0.00016
I16 0.00100 -0.00179 0.00102
I17 -0.00129 0.00036 0.00093
I18 -0.00635 -0.00204 -0.00096
I19 -0.00090 -0.00049 -0.00008
I20 0.00048 -0.00148 0.00033
Hg1 -0.00167 0.00047 0.00143
Hg2 0.00172 0.00049 -0.00145
Tl1 0.00022 -0.00076 0.00095
Tl2 -0.00112 -0.00203 -0.00086
Tl3 -0.00155 -0.00265 -0.00160
Tl4 -0.00009 -0.00291 0.00079
Tl5 0.00017 -0.00048 -0.00008
Tl6 -0.00155 -0.00006 -0.00147
Tl7 -0.00027 0.00013 0.00002
Tl8 -0.00078 0.00099 0.00025

I5 moved by 0.01500 0.00000 -0.00007
Mg1 -0.00111 0.00105 -0.00036
Mg2 -0.00058 0.00057 -0.00249
Mg3 0.00060 -0.00002 0.00152
Mg4 -0.00027 -0.00064 0.00350
Rb1 0.00004 0.00002 0.00018
Rb2 -0.00061 0.00100 0.00053
I1 0.00045 0.00106 -0.00043
I2 -0.00032 -0.00009 0.00080
I3 -0.00009 -0.00080 0.00028
I4 0.00064 0.00066 -0.00047
I5 -0.02009 -0.00193 -0.00756
I6 0.00040 0.00228 -0.00058
I7 0.00084 0.00137 0.00196
I8 -0.00066 0.00116 0.00015
I9 0.00016 -0.00118 0.00026
I10 -0.00169 0.00030 0.00012
I11 0.00269 -0.00381 0.00030
I12 0.00368 -0.00183 0.00019
I13 0.00146 0.00155 -0.00188
I14 0.00450 0.00088 0.00061
I15 0.00167 -0.00013 -0.00032
I16 0.00108 0.00107 -0.00170
I17 -0.00006 0.00092 0.00088
I18 0.00407 0.00316 0.00148
I19 -0.00127 -0.00010 0.00056
I20 -0.00044 -0.00114 0.00054
Hg1 -0.00242 0.00090 0.00115
Hg2 0.00238 0.00088 -0.00114
Tl1 -0.00016 -0.00116 -0.00035
Tl2 -0.00171 -0.00201 -0.00227
Tl3 0.00150 0.00070 0.00099
Tl4 0.00292 -0.00110 0.00235
Tl5 -0.00017 0.00024 0.00008
Tl6 0.00147 -0.00450 0.00133
Tl7 0.00027 0.00128 -0.00002
Tl8 0.00084 -0.00060 -0.00017

I5 moved by 0.00362 0.00000 -0.01456
Mg1 -0.00270 0.00199 0.00028
Mg2 -0.00208 0.00143 -0.00177
Mg3 0.00144 0.00087 0.00008
Mg4 0.00092 0.00026 0.00221
Rb1 -0.00032 -0.00011 0.00014
Rb2 -0.00052 0.00091 0.00026
I1 0.00085 0.00035 -0.00152
I2 -0.00212 0.00080 0.00084
I3 -0.00197 0.00025 0.00052
I4 0.00125 -0.00163 -0.00485
I5 0.00304 0.00275 0.02202
I6 0.00129 -0.00009 0.00046
I7 -0.00212 -0.00067 -0.00184
I8 -0.00098 0.00104 -0.00011
I9 0.00068 -0.00028 -0.00163
I10 -0.00117 0.00127 -0.00138
I11 0.00090 -0.00207 0.00078
I12 0.00250 -0.00051 0.00076
I13 0.00231 0.00309 -0.00310
I14 -0.00008 -0.00144 -0.00007
I15 0.00058 -0.00060 -0.00008
I16 0.00197 0.00254 -0.00316
I17 -0.00103 0.00031 0.00099
I18 -0.00108 0.00053 0.00080
I19 -0.00089 -0.00043 -0.00031
I20 -0.00008 -0.00384 -0.00490
Hg1 -0.00193 0.00043 0.00164
Hg2 0.00198 0.00063 -0.00159
Tl1 0.00059 -0.00083 0.00066
Tl2 -0.00077 -0.00195 -0.00112
Tl3 -0.00073 -0.00300 -0.00244
Tl4 0.00086 -0.00261 0.00022
Tl5 -0.00016 -0.00050 0.00015
Tl6 -0.00067 0.00008 -0.00228
Tl7 0.00008 0.00013 -0.00026
Tl8 0.00016 0.00091 -0.00043

I5 moved by -0.00362 0.00000 0.01456
Mg1 -0.00066 -0.00014 -0.00180
Mg2 -0.00013 -0.00053 -0.00383
Mg3 0.00192 0.00100 0.00144
Mg4 0.00129 0.00062 0.00340
Rb1 0.00026 0.00002 -0.00008
Rb2 0.00056 0.00098 -0.00030
I1 0.00050 0.00094 -0.00030
I2 -0.00049 -0.00020 0.00069
I3 -0.00013 -0.00096 0.00018
I4 0.00087 0.00276 0.00413
I5 -0.00166 -0.00208 -0.02217
I6 0.00060 0.00229 -0.00068
I7 0.00081 0.00138 0.00201
I8 -0.00092 0.00116 0.00033
I9 0.00021 -0.00105 0.00034
I10 -0.00159 0.00042 0.00033
I11 -0.00180 0.00075 0.00051
I12 0.00027 0.00218 0.00028
I13 0.00030 -0.00254 0.00156
I14 0.00001 -0.00118 -0.00084
I15 0.00160 0.00001 -0.00041
I16 0.00013 -0.00319 0.00245
I17 -0.00032 0.00097 0.00082
I18 -0.00101 0.00069 -0.00022
I19 -0.00128 -0.00017 0.00080
I20 0.00013 0.00131 0.00599
Hg1 -0.00216 0.00093 0.00095
Hg2 0.00211 0.00073 -0.00101
Tl1 -0.00052 -0.00109 -0.00006
Tl2 -0.00207 -0.00209 -0.00200
Tl3 0.00065 0.00105 0.00185
Tl4 0.00199 -0.00140 0.00290
Tl5 0.00016 0.00028 -0.00014
Tl6 0.00055 -0.00464 0.00216
Tl7 -0.00008 0.00129 0.00025
Tl8 -0.00010 -0.00051 0.00049

I5 moved by 0.00000 -0.01500 0.00000
Mg1 -0.00201 0.00065 -0.00145
Mg2 -0.00134 0.00031 -0.00362
Mg3 0.00109 0.00072 0.00033
Mg4 0.00039 0.00023 0.00230
Rb1 0.00008 -0.00117 0.00007
Rb2 0.00008 -0.00020 0.00011
I1 0.00122 -0.00084 -0.00248
I2 -0.00073 -0.00013 0.00085
I3 -0.00059 -0.00082 0.00047
I4 0.00099 0.00073 -0.00170
I5 0.00296 0.03867 0.00302
I6 0.00199 -0.00283 0.00113
I7 0.00036 0.00231 0.00139
I8 -0.00094 0.00054 0.00001
I9 0.00038 -0.00108 -0.00003
I10 -0.00134 0.00035 -0.00012
I11 0.00310 -0.00415 0.00041
I12 0.00437 -0.00252 0.00036
I13 0.00013 -0.00312 0.00240
I14 -0.00141 -0.00120 -0.00083
I15 -0.00024 -0.00209 -0.00019
I16 0.00031 -0.00360 0.00273
I17 -0.00209 -0.00069 0.00097
I18 -0.00273 0.00068 -0.00025
I19 -0.00100 -0.00181 -0.00080
I20 -0.00008 -0.00125 -0.00132
Hg1 -0.00173 0.00130 0.00181
Hg2 0.00192 0.00218 -0.00133
Tl1 0.00071 -0.00142 0.00116
Tl2 -0.00079 -0.00229 -0.00077
Tl3 -0.00254 -0.00764 -0.00462
Tl4 -0.00122 -0.00637 -0.00095
Tl5 0.00034 0.00181 0.00034
Tl6 0.00030 -0.00541 0.00080
Tl7 -0.00014 0.00219 -0.00012
Tl8 0.00018 -0.00203 -0.00008

I5 moved by 0.00000 0.01500 0.00000
Mg1 -0.00136 0.00125 -0.00008
Mg2 -0.00086 0.00054 -0.00197
Mg3 0.00227 0.00118 0.00120
Mg4 0.00181 0.00062 0.00330
Rb1 -0.00009 0.00109 -0.00006
Rb2 -0.00006 0.00209 -0.00013
I1 0.00012 0.00213 0.00069
I2 -0.00190 0.00075 0.00069
I3 -0.00149 0.00010 0.00022
I4 0.00113 0.00050 0.00114
I5 -0.00164 -0.03784 -0.00311
I6 -0.00009 0.00502 -0.00136
I7 -0.00167 -0.00159 -0.00122
I8 -0.00095 0.00166 0.00021
I9 0.00051 -0.00024 -0.00126
I10 -0.00142 0.00132 -0.00092
I11 -0.00389 0.00275 0.00087
I12 -0.00170 0.00427 0.00070
I13 0.00246 0.00366 -0.00386
I14 0.00136 -0.00144 -0.00007
I15 0.00239 0.00149 -0.00029
I16 0.00182 0.00294 -0.00351
I17 0.00077 0.00198 0.00084
I18 0.00062 0.00056 0.00082
I19 -0.00117 0.00121 0.00127
I20 0.00012 -0.00140 0.00221
Hg1 -0.00236 0.00006 0.00078
Hg2 0.00216 -0.00082 -0.00125
Tl1 -0.00063 -0.00052 -0.00054
Tl2 -0.00206 -0.00173 -0.00238
Tl3 0.00227 0.00507 0.00372
Tl4 0.00425 0.00289 0.00430
Tl5 -0.00034 -0.00204 -0.00034
Tl6 -0.00038 0.00079 -0.00090
Tl7 0.00014 -0.00075 0.00012
Tl8 -0.00012 0.00244 0.00016

I6 moved by -0.01500 0.00000 0.00007
Mg1 -0.00192 0.00116 -0.00104
Mg2 -0.00197 0.00063 -0.00358
Mg3 0.00285 -0.00005 0.00056
Mg4 0.00190 -0.00008 0.00249
Rb1 0.00012 0.00004 -0.00006
Rb2 -0.00002 0.00110 0.00001
I1 0.00140 0.00079 0.00145
I2 -0.00150 0.00030 0.00086
I3 -0.00288 0.00028 0.00011
I4 0.00121 0.00078 -0.00055
I5 0.00121 0.00140 0.00041
I6 0.06834 -0.00049 -0.03359
I7 -0.00095 0.00035 -0.00001
I8 -0.00373 0.00185 0.00047
I9 0.00063 -0.00200 0.00033
I10 -0.00125 0.00045 -0.00148
I11 -0.00357 -0.00515 0.00078
I12 -0.00186 -0.00177 0.00078
I13 0.00100 0.00184 0.00092
I14 -0.00037 -0.00119 -0.00040
I15 -0.00563 0.00163 -0.00176
I16 0.00097 0.00193 0.00129
I17 -0.00708 0.00322 -0.00183
I18 -0.00170 0.00065 0.00033
I19 -0.00070 -0.00032 0.00042
I20 0.00019 -0.00117 0.00033
Hg1 0.00280 0.00055 -0.00225
Hg2 -0.04727 0.00082 0.03640
Tl1 0.00047 -0.00064 0.00069
Tl2 -0.00143 -0.00255 -0.00137
Tl3 -0.00059 -0.00169 -0.00058
Tl4 0.00019 0.00005 0.00054
Tl5 0.00167 0.00000 -0.00059
Tl6 0.00005 -0.00187 0.00017
Tl7 -0.00031 -0.00118 -0.00008
Tl8 -0.00026 0.00033 -0.00014

I6 moved by 0.01500 0.00000 -0.00007
Mg1 -0.00146 0.00070 -0.00050
Mg2 -0.00023 0.00026 -0.00202
Mg3 0.00053 0.00191 0.00097
Mg4 0.00031 0.00096 0.00310
Rb1 -0.00012 -0.00013 0.00006
Rb2 0.00003 0.00078 -0.00001
I1 -0.00004 0.00051 -0.00330
I2 -0.00113 0.00032 0.00068
I3 0.00078 -0.00100 0.00058
I4 0.00091 0.00042 -0.00002
I5 0.00012 -0.00068 -0.00058
I6 -0.06881 0.00273 0.03575
I7 -0.00037 0.00036 0.00019
I8 0.00187 0.00035 -0.00027
I9 0.00026 0.00068 -0.00162
I10 -0.00150 0.00122 0.00043
I11 0.00269 0.00391 0.00050
I12 0.00456 0.00337 0.00028
I13 0.00163 -0.00122 -0.00245
I14 0.00031 -0.00142 -0.00050
I15 0.00758 -0.00215 0.00123
I16 0.00111 -0.00265 -0.00197
I17 0.00591 -0.00201 0.00373
I18 -0.00041 0.00055 0.00024
I19 -0.00147 -0.00028 0.00010
I20 -0.00014 -0.00143 0.00057
Hg1 -0.00685 0.00082 0.00476
Hg2 0.05378 0.00056 -0.04122
Tl1 -0.00041 -0.00127 -0.00008
Tl2 -0.00141 -0.00149 -0.00175
Tl3 0.00053 -0.00023 -0.00002
Tl4 0.00263 -0.00411 0.00259
Tl5 -0.00166 -0.00024 0.00057
Tl6 -0.00006 -0.00277 -0.00017
Tl7 0.00025 0.00253 -0.00001
Tl8 0.00026 0.00011 0.00014

I6 moved by 0.00362 0.00000 -0.01456
Mg1 -0.00219 0.00067 -0.00042
Mg2 -0.00109 -0.00041 -0.00178
Mg3 0.00097 0.00107 -0.00049
Mg4 0.00101 0.00091 0.00317
Rb1 -0.00012 -0.00008 0.00018
Rb2 0.00006 0.00104 -0.00013
I1 0.00051 0.00198 -0.00700
I2 -0.00120 0.00034 0.00043
I3 -0.00092 -0.00168 0.00088
I4 0.00116 0.00064 -0.00045
I5 0.00098 0.00131 0.00048
I6 -0.05027 0.00057 0.06016
I7 -0.00063 0.00045 -0.00011
I8 0.00010 0.00118 -0.00107
I9 0.00027 0.00053 -0.00145
I10 -0.00110 0.00058 -0.00111
I11 0.00074 0.00110 0.00103
I12 0.00365 0.00279 0.00051
I13 0.00248 -0.00224 -0.00375
I14 -0.00039 -0.00092 -0.00044
I15 0.00369 -0.00082 0.00078
I16 0.00173 -0.00432 -0.00293
I17 -0.00092 0.00083 0.00122
I18 -0.00116 0.00059 0.00045
I19 -0.00191 0.00182 -0.00593
I20 0.00019 -0.00111 -0.00028
Hg1 -0.00422 0.00066 0.00554
Hg2 0.05334 0.00095 -0.04265
Tl1 -0.00005 -0.00149 0.00003
Tl2 -0.00101 -0.00162 -0.00081
Tl3 -0.00086 0.00196 -0.00167
Tl4 0.00146 -0.00349 0.00143
Tl5 -0.00093 0.00018 0.00177
Tl6 -0.00019 -0.00198 -0.00049
Tl7 -0.00348 -0.00221 -0.00552
Tl8 0.00026 0.00020 0.00045

I6 moved by -0.00362 0.00000 0.01456
Mg1 -0.00117 0.00120 -0.00112
Mg2 -0.00111 0.00130 -0.00384
Mg3 0.00241 0.00079 0.00202
Mg4 0.00121 -0.00003 0.00244
Rb1 0.00012 -0.00001 -0.00018
Rb2 -0.00006 0.00084 0.00013
I1 0.00085 -0.00076 0.00540
I2 -0.00143 0.00028 0.00110
I3 -0.00117 0.00096 -0.00019
I4 0.00095 0.00055 -0.00011
I5 0.00033 -0.00061 -0.00066
I6 0.04963 0.00170 -0.05874
I7 -0.00069 0.00026 0.00029
I8 -0.00196 0.00102 0.00127
I9 0.00063 -0.00186 0.00017
I10 -0.00166 0.00110 0.00008
I11 -0.00165 -0.00244 0.00027
I12 -0.00091 -0.00113 0.00052
I13 0.00012 0.00293 0.00227
I14 0.00034 -0.00169 -0.00046
I15 -0.00149 0.00021 -0.00127
I16 0.00036 0.00352 0.00222
I17 -0.00047 0.00047 0.00057
I18 -0.00096 0.00060 0.00012
I19 -0.00029 -0.00235 0.00623
I20 -0.00015 -0.00150 0.00118
Hg1 0.00021 0.00070 -0.00297
Hg2 -0.04663 0.00044 0.03855
Tl1 0.00011 -0.00043 0.00057
Tl2 -0.00183 -0.00241 -0.00232
Tl3 0.00078 -0.00386 0.00110
Tl4 0.00137 -0.00052 0.00170
Tl5 0.00096 -0.00041 -0.00179
Tl6 0.00019 -0.00266 0.00049
Tl7 0.00334 0.00354 0.00541
Tl8 -0.00027 0.00024 -0.00044

I6 moved by 0.00000 -0.01500 0.00000
Mg1 -0.00170 0.00011 0.00010
Mg2 -0.00071 0.00044 -0.00278
Mg3 0.00163 0.00065 0.00087
Mg4 0.00204 -0.00012 0.00327
Rb1 -0.00003 0.00035 0.00002
Rb2 -0.00018 0.00166 -0.00030
I1 0.00075 0.00078 0.00008
I2 -0.00133 0.00033 0.00066
I3 -0.00160 -0.00044 0.00038
I4 0.00080 -0.00028 0.00061
I5 -0.00053 -0.00356 -0.00161
I6 -0.00053 0.03000 -0.00115
I7 -0.00060 -0.00020 0.00017
I8 -0.00170 0.00158 -0.00015
I9 0.00040 -0.00054 -0.00060
I10 -0.00132 0.00068 -0.00108
I11 -0.00430 -0.00540 0.00066
I12 -0.00068 -0.00097 0.00090
I13 0.00234 -0.00172 -0.00270
I14 0.00107 -0.00216 -0.00054
I15 0.00224 -0.00051 0.00000
I16 0.00188 -0.00464 -0.00411
I17 0.00080 0.00068 0.00164
I18 -0.00026 -0.00039 0.00030
I19 -0.00077 -0.00061 0.00231
I20 -0.00024 -0.00223 0.00133
Hg1 -0.00164 0.00210 0.00081
Hg2 0.00255 -0.00156 -0.00126
Tl1 -0.00040 -0.00094 -0.00020
Tl2 -0.00172 -0.00208 -0.00197
Tl3 0.00141 -0.00281 0.00225
Tl4 0.00364 -0.00536 0.00382
Tl5 -0.00021 -0.00046 -0.00020
Tl6 0.00025 -0.00139 -0.00014
Tl7 -0.00129 -0.00190 -0.00187
Tl8 -0.00006 0.00092 0.00047

I6 moved by 0.00000 0.01500 0.00000
Mg1 -0.00165 0.00173 -0.00163
Mg2 -0.00150 0.00047 -0.00281
Mg3 0.00173 0.00120 0.00066
Mg4 0.00017 0.00103 0.00232
Rb1 0.00003 -0.00044 -0.00002
Rb2 0.00017 0.00022 0.00030
I1 0.00061 0.00053 -0.00189
I2 -0.00130 0.00027 0.00088
I3 -0.00049 -0.00026 0.00031
I4 0.00133 0.00148 -0.00120
I5 0.00185 0.00429 0.00144
I6 0.00270 -0.02777 0.00082
I7 -0.00072 0.00091 0.00001
I8 -0.00021 0.00062 0.00038
I9 0.00049 -0.00081 -0.00068
I10 -0.00144 0.00101 0.00004
I11 0.00351 0.00415 0.00062
I12 0.00338 0.00262 0.00016
I13 0.00025 0.00237 0.00121
I14 -0.00108 -0.00045 -0.00037
I15 -0.00007 -0.00011 -0.00049
I16 0.00025 0.00385 0.00332
I17 -0.00218 0.00063 0.00016
I18 -0.00189 0.00160 0.00026
I19 -0.00141 -0.00001 -0.00180
I20 0.00027 -0.00038 -0.00040
Hg1 -0.00241 -0.00074 0.00174
Hg2 0.00125 0.00294 -0.00109
Tl1 0.00048 -0.00096 0.00082
Tl2 -0.00113 -0.00197 -0.00118
Tl3 -0.00158 0.00120 -0.00299
Tl4 -0.00068 0.00098 -0.00054
Tl5 0.00022 0.00024 0.00018
Tl6 -0.00024 -0.00328 0.00014
Tl7 0.00122 0.00330 0.00180
Tl8 0.00006 -0.00046 -0.00048

I9 moved by -0.01500 0.00000 0.00007
Mg1 -0.00143 0.00095 -0.00084
Mg2 -0.05448 -0.00302 -0.01628
Mg3 0.00187 0.00105 0.00080
Mg4 0.00088 0.00028 0.00330
Rb1 0.00047 -0.00038 0.00025
Rb2 -0.00092 0.00199 0.00050
I1 0.00062 0.00040 -0.00081
I2 -0.00161 0.00035 0.00148
I3 -0.00135 -0.00026 0.00025
I4 -0.00647 0.00336 0.00122
I5 0.00095 0.00029 0.00024
I6 0.00113 0.00105 -0.00025
I7 -0.00377 -0.00309 0.00069
I8 -0.00406 0.00497 0.00056
I9 0.08196 0.00232 0.01298
I10 -0.00183 0.00074 -0.00053
I11 -0.00022 -0.00054 0.00331
I12 0.00126 0.00080 0.00057
I13 -0.00196 0.00006 -0.00746
I14 -0.00008 -0.00152 -0.00031
I15 0.00076 -0.00013 -0.00060
I16 0.00101 -0.00032 -0.00035
I17 -0.00074 0.00056 0.00093
I18 -0.00157 0.00036 -0.00040
I19 -0.00576 -0.00231 0.00117
I20 0.00004 -0.00108 0.00045
Hg1 -0.00222 -0.00071 0.00132
Hg2 0.00148 0.00094 -0.00127
Tl1 -0.00431 -0.00067 -0.00129
Tl2 -0.00185 -0.00197 -0.00176
Tl3 0.00044 -0.00103 0.00059
Tl4 0.00125 -0.00197 0.00160
Tl5 0.00067 0.00047 0.00035
Tl6 0.00085 -0.00270 -0.00012
Tl7 0.00068 0.00098 0.00006
Tl8 -0.00171 -0.00021 -0.00033

I9 moved by 0.01500 0.00000 -0.00007
Mg1 -0.00195 0.00092 -0.00068
Mg2 0.04870 0.00364 0.00965
Mg3 0.00150 0.00082 0.00073
Mg4 0.00134 0.00061 0.00230
Rb1 -0.00047 0.00029 -0.00024
Rb2 0.00093 -0.00010 -0.00050
I1 0.00074 0.00088 -0.00100
I2 -0.00100 0.00026 0.00003
I3 -0.00075 -0.00045 0.00044
I4 0.00856 -0.00209 -0.00177
I5 0.00038 0.00042 -0.00040
I6 0.00077 0.00115 0.00002
I7 0.00248 0.00389 -0.00053
I8 0.00220 -0.00284 -0.00034
I9 -0.07805 -0.00343 -0.01324
I10 -0.00093 0.00094 -0.00051
I11 -0.00066 -0.00078 -0.00202
I12 0.00150 0.00088 0.00048
I13 0.00457 0.00054 0.00588
I14 0.00003 -0.00110 -0.00059
I15 0.00142 -0.00047 0.00012
I16 0.00108 -0.00040 -0.00034
I17 -0.00061 0.00073 0.00088
I18 -0.00054 0.00085 0.00098
I19 0.00358 0.00167 -0.00068
I20 0.00001 -0.00152 0.00045
Hg1 -0.00185 0.00206 0.00127
Hg2 0.00259 0.00043 -0.00132
Tl1 0.00482 -0.00124 0.00200
Tl2 -0.00099 -0.00207 -0.00137
Tl3 -0.00053 -0.00089 -0.00123
Tl4 0.00159 -0.00207 0.00153
Tl5 -0.00068 -0.00069 -0.00034
Tl6 -0.00085 -0.00196 0.00010
Tl7 -0.00068 0.00044 -0.00007
Tl8 0.00171 0.00067 0.00031

I9 moved by 0.00362 0.00000 -0.01456
Mg1 -0.00155 0.00079 -0.00113
Mg2 -0.00144 0.00056 -0.00377
Mg3 0.00152 0.00043 0.00116
Mg4 0.00164 0.00054 0.00341
Rb1 0.00007 -0.00020 -0.00013
Rb2 0.00082 -0.00191 -0.00188
I1 0.00064 0.00053 -0.00088
I2 -0.00133 0.00013 0.00053
I3 -0.00131 0.00019 0.00007
I4 0.00285 -0.00034 -0.00028
I5 -0.00029 0.00097 -0.00138
I6 0.00184 0.00115 -0.00066
I7 0.00043 0.00143 0.00016
I8 -0.00007 0.00014 0.00042
I9 -0.00617 -0.00286 0.01977
I10 -0.00136 0.00092 -0.00046
I11 0.00200 -0.00136 -0.00757
I12 0.00144 0.00095 0.00041
I13 -0.00183 0.00020 -0.00487
I14 0.00056 -0.00024 -0.00098
I15 0.00106 -0.00038 -0.00041
I16 0.00126 -0.00013 -0.00027
I17 -0.00085 0.00100 0.00064
I18 -0.00132 0.00046 -0.00007
I19 -0.00007 0.00026 0.00036
I20 -0.00006 -0.00105 0.00050
Hg1 -0.00161 0.00123 0.00045
Hg2 0.00152 0.00150 -0.00118
Tl1 0.00096 -0.00081 0.00095
Tl2 -0.00143 -0.00228 -0.00171
Tl3 -0.00054 -0.00070 0.00047
Tl4 0.00145 -0.00247 0.00168
Tl5 0.00017 0.00027 -0.00008
Tl6 0.00009 -0.00230 0.00033
Tl7 -0.00014 0.00053 -0.00003
Tl8 0.00103 0.00287 -0.00358

I9 moved by -0.00362 0.00000 0.01456
Mg1 -0.00181 0.00107 -0.00040
Mg2 -0.00048 0.00035 -0.00177
Mg3 0.00184 0.00143 0.00037
Mg4 0.00056 0.00035 0.00220
Rb1 -0.00007 0.00011 0.00013
Rb2 -0.00083 0.00391 0.00192
I1 0.00070 0.00076 -0.00093
I2 -0.00128 0.00047 0.00100
I3 -0.00078 -0.00091 0.00062
I4 -0.00071 0.00153 -0.00030
I5 0.00159 -0.00025 0.00118
I6 0.00005 0.00105 0.00043
I7 -0.00174 -0.00071 0.00002
I8 -0.00185 0.00207 -0.00019
I9 0.00688 0.00123 -0.02110
I10 -0.00140 0.00076 -0.00058
I11 -0.00299 0.00003 0.00911
I12 0.00132 0.00074 0.00064
I13 0.00441 0.00041 0.00331
I14 -0.00059 -0.00234 0.00007
I15 0.00111 -0.00022 -0.00007
I16 0.00082 -0.00058 -0.00042
I17 -0.00050 0.00029 0.00118
I18 -0.00079 0.00074 0.00064
I19 -0.00209 -0.00085 0.00012
I20 0.00010 -0.00155 0.00040
Hg1 -0.00246 0.00010 0.00213
Hg2 0.00257 -0.00014 -0.00140
Tl1 -0.00097 -0.00110 -0.00034
Tl2 -0.00141 -0.00176 -0.00142
Tl3 0.00048 -0.00121 -0.00107
Tl4 0.00139 -0.00158 0.00145
Tl5 -0.00017 -0.00050 0.00007
Tl6 -0.00009 -0.00234 -0.00032
Tl7 0.00014 0.00088 0.00003
Tl8 -0.00096 -0.00226 0.00328

I9 moved by 0.00000 -0.01500 0.00000
Mg1 -0.00178 0.00186 -0.00055
Mg2 -0.00530 -0.00089 -0.00369
Mg3 0.00177 0.00163 0.00039
Mg4 0.00144 -0.00010 0.00278
Rb1 0.00002 0.00001 -0.00019
Rb2 0.00126 -0.00328 -0.00264
I1 0.00039 -0.00038 -0.00092
I2 -0.00151 0.00058 0.00072
I3 -0.00052 -0.00173 0.00065
I4 0.00350 0.00000 -0.00085
I5 0.00118 -0.00007 0.00044
I6 -0.00041 0.00123 0.00079
I7 -0.00372 -0.00306 0.00076
I8 0.00366 -0.00373 -0.00060
I9 0.00312 0.02164 -0.00220
I10 -0.00128 0.00031 -0.00053
I11 -0.00056 0.00044 0.00131
I12 0.00135 0.00054 0.00060
I13 0.00111 0.00144 -0.00102
I14 -0.00035 -0.00220 -0.00030
I15 0.00097 0.00008 -0.00018
I16 0.00086 -0.00117 -0.00041
I17 -0.00049 0.00012 0.00138
I18 -0.00129 0.00066 0.00007
I19 -0.00242 -0.00052 0.00046
I20 0.00031 -0.00256 0.00060
Hg1 -0.00374 -0.00229 0.00330
Hg2 0.00311 -0.00149 -0.00145
Tl1 0.00017 -0.00140 0.00029
Tl2 -0.00137 -0.00071 -0.00143
Tl3 -0.00018 -0.00177 -0.00015
Tl4 0.00140 -0.00113 0.00145
Tl5 0.00004 -0.00031 0.00019
Tl6 -0.00017 -0.00158 0.00030
Tl7 -0.00013 0.00117 -0.00044
Tl8 -0.00044 -0.00134 0.00105

I9 moved by 0.00000 0.01500 0.00000
Mg1 -0.00159 0.00001 -0.00097
Mg2 0.00335 0.00184 -0.00182
Mg3 0.00159 0.00025 0.00113
Mg4 0.00077 0.00099 0.00281
Rb1 -0.00002 -0.00010 0.00019
Rb2 -0.00132 0.00541 0.00283
I1 0.00095 0.00165 -0.00090
I2 -0.00111 0.00003 0.00082
I3 -0.00156 0.00099 0.00004
I4 -0.00137 0.00118 0.00028
I5 0.00014 0.00077 -0.00061
I6 0.00227 0.00097 -0.00100
I7 0.00248 0.00384 -0.00061
I8 -0.00541 0.00582 0.00079
I9 -0.00262 -0.02288 0.00058
I10 -0.00148 0.00138 -0.00052
I11 -0.00032 -0.00177 -0.00006
I12 0.00141 0.00114 0.00044
I13 0.00154 -0.00082 -0.00047
I14 0.00030 -0.00041 -0.00060
I15 0.00120 -0.00067 -0.00030
I16 0.00122 0.00044 -0.00028
I17 -0.00086 0.00116 0.00044
I18 -0.00082 0.00054 0.00049
I19 0.00025 -0.00007 0.00002
I20 -0.00027 -0.00002 0.00029
Hg1 -0.00037 0.00336 -0.00057
Hg2 0.00099 0.00279 -0.00111
Tl1 -0.00015 -0.00053 0.00031
Tl2 -0.00147 -0.00332 -0.00170
Tl3 0.00012 -0.00015 -0.00046
Tl4 0.00144 -0.00290 0.00168
Tl5 -0.00005 0.00007 -0.00019
Tl6 0.00016 -0.00306 -0.00030
Tl7 0.00013 0.00025 0.00044
Tl8 0.00045 0.00182 -0.00112

I10 moved by -0.01500 0.00000 0.00007
Mg1 -0.04555 0.00004 -0.00981
Mg2 -0.00086 0.00054 -0.00276
Mg3 0.00145 0.00092 0.00134
Mg4 0.00126 0.00041 0.00273
Rb1 -0.00083 0.00046 0.00018
Rb2 0.00044 0.00058 0.00019
I1 -0.00504 -0.00162 -0.00008
I2 -0.00130 0.00024 0.00076
I3 -0.00102 -0.00034 0.00090
I4 0.00110 0.00063 -0.00028
I5 0.00097 0.00040 0.00021
I6 0.00107 0.00116 0.00021
I7 -0.00297 -0.00271 0.00067
I8 -0.00417 0.00317 0.00168
I9 -0.00001 -0.00056 -0.00074
I10 0.07184 0.00208 0.00944
I11 -0.00057 -0.00063 0.00067
I12 0.00134 0.00071 0.00374
I13 0.00130 0.00025 -0.00076
I14 -0.00049 -0.00153 -0.00102
I15 0.00091 -0.00012 0.00003
I16 -0.00234 -0.00026 -0.00776
I17 -0.00129 0.00106 0.00006
I18 -0.00111 0.00046 0.00040
I19 -0.00119 -0.00069 0.00015
I20 -0.00629 0.00063 0.00147
Hg1 -0.00104 0.00122 0.00120
Hg2 0.00249 0.00123 -0.00097
Tl1 -0.00037 -0.00074 0.00021
Tl2 -0.00567 -0.00179 -0.00274
Tl3 -0.00018 -0.00100 -0.00032
Tl4 0.00199 -0.00206 0.00233
Tl5 -0.00135 -0.00073 0.00011
Tl6 -0.00150 -0.00241 -0.00079
Tl7 -0.00154 0.00100 -0.00060
Tl8 0.00054 -0.00001 -0.00002

I10 moved by 0.01500 0.00000 -0.00007
Mg1 0.04550 0.00187 0.00907
Mg2 -0.00133 0.00035 -0.00283
Mg3 0.00190 0.00095 0.00018
Mg4 0.00093 0.00047 0.00287
Rb1 0.00083 -0.00056 -0.00018
Rb2 -0.00043 0.00131 -0.00019
I1 0.00641 0.00295 -0.00174
I2 -0.00132 0.00037 0.00078
I3 -0.00108 -0.00038 -0.00018
I4 0.00102 0.00056 -0.00028
I5 0.00034 0.00031 -0.00039
I6 0.00081 0.00103 -0.00044
I7 0.00163 0.00336 -0.00048
I8 0.00223 -0.00090 -0.00143
I9 0.00089 -0.00076 -0.00055
I10 -0.07742 -0.00043 -0.01126
I11 -0.00032 -0.00070 0.00061
I12 0.00141 0.00097 -0.00271
I13 0.00132 0.00035 -0.00078
I14 0.00045 -0.00108 0.00011
I15 0.00128 -0.00049 -0.00051
I16 0.00444 -0.00046 0.00711
I17 -0.00007 0.00023 0.00174
I18 -0.00100 0.00075 0.00017
I19 -0.00099 0.00009 0.00034
I20 0.00633 -0.00330 -0.00058
Hg1 -0.00305 0.00015 0.00137
Hg2 0.00161 0.00013 -0.00162
Tl1 0.00044 -0.00117 0.00040
Tl2 0.00241 -0.00225 -0.00046
Tl3 0.00012 -0.00091 -0.00029
Tl4 0.00087 -0.00198 0.00083
Tl5 0.00135 0.00053 -0.00012
Tl6 0.00149 -0.00225 0.00081
Tl7 0.00154 0.00043 0.00061
Tl8 -0.00055 0.00046 0.00003

I10 moved by 0.00362 0.00000 -0.01456
Mg1 -0.00142 0.00090 -0.00223
Mg2 -0.00097 0.00045 -0.00324
Mg3 0.00221 0.00092 0.00144
Mg4 0.00085 0.00041 0.00331
Rb1 0.00042 -0.00104 -0.00070
Rb2 0.00007 0.00082 -0.00014
I1 0.00251 0.00155 -0.00080
I2 -0.00160 0.00064 0.00057
I3 -0.00134 -0.00036 0.00021
I4 0.00100 0.00061 -0.00016
I5 -0.00004 0.00073 -0.00116
I6 0.00000 0.00055 -0.00101
I7 0.00023 0.00126 0.00026
I8 0.00007 0.00025 -0.00022
I9 0.00055 -0.00069 -0.00057
I10 -0.00921 0.00239 0.02293
I11 -0.00037 -0.00075 0.00053
I12 0.00453 0.00132 -0.00958
I13 0.00180 0.00092 -0.00072
I14 -0.00033 -0.00144 -0.00082
I15 0.00171 -0.00106 -0.00149
I16 -0.00210 -0.00029 -0.00458
I17 -0.00113 0.00090 0.00029
I18 -0.00063 0.00116 -0.00013
I19 -0.00125 -0.00070 0.00026
I20 0.00183 -0.00215 0.00040
Hg1 -0.00219 0.00053 0.00095
Hg2 0.00240 0.00098 -0.00121
Tl1 0.00005 -0.00098 0.00013
Tl2 -0.00032 -0.00199 -0.00103
Tl3 -0.00002 -0.00096 -0.00018
Tl4 0.00095 -0.00195 0.00236
Tl5 0.00061 -0.00036 -0.00042
Tl6 0.00044 -0.00151 -0.00076
Tl7 0.00076 -0.00135 -0.00273
Tl8 -0.00005 0.00028 0.00024

I10 moved by -0.00362 0.00000 0.01456
Mg1 -0.00215 0.00096 0.00068
Mg2 -0.00123 0.00044 -0.00236
Mg3 0.00116 0.00095 0.00007
Mg4 0.00137 0.00047 0.00228
Rb1 -0.00041 0.00088 0.00067
Rb2 -0.00007 0.00106 0.00015
I1 -0.00118 -0.00028 -0.00101
I2 -0.00103 -0.00003 0.00098
I3 -0.00075 -0.00036 0.00048
I4 0.00112 0.00059 -0.00041
I5 0.00138 -0.00003 0.00101
I6 0.00192 0.00166 0.00080
I7 -0.00154 -0.00054 -0.00010
I8 -0.00196 0.00195 0.00043
I9 0.00035 -0.00064 -0.00072
I10 0.00657 -0.00079 -0.02404
I11 -0.00052 -0.00058 0.00075
I12 -0.00166 0.00036 0.01033
I13 0.00083 -0.00031 -0.00082
I14 0.00029 -0.00116 -0.00008
I15 0.00045 0.00049 0.00102
I16 0.00423 -0.00043 0.00391
I17 -0.00022 0.00038 0.00152
I18 -0.00150 0.00003 0.00071
I19 -0.00093 0.00010 0.00022
I20 -0.00182 -0.00044 0.00051
Hg1 -0.00190 0.00083 0.00165
Hg2 0.00168 0.00039 -0.00137
Tl1 0.00002 -0.00094 0.00048
Tl2 -0.00246 -0.00204 -0.00211
Tl3 -0.00005 -0.00095 -0.00042
Tl4 0.00189 -0.00208 0.00077
Tl5 -0.00060 0.00020 0.00038
Tl6 -0.00048 -0.00322 0.00089
Tl7 -0.00083 0.00293 0.00300
Tl8 0.00005 0.00016 -0.00025

I10 moved by 0.00000 -0.01500 0.00000
Mg1 -0.00330 -0.00089 -0.00122
Mg2 -0.00094 0.00144 -0.00259
Mg3 0.00168 0.00030 0.00083
Mg4 0.00093 0.00139 0.00272
Rb1 0.00062 -0.00204 -0.00097
Rb2 0.00001 0.00100 -0.00019
I1 -0.00114 0.00054 -0.00059
I2 -0.00089 -0.00044 0.00072
I3 -0.00102 -0.00001 0.00041
I4 0.00131 -0.00041 -0.00026
I5 0.00120 -0.00013 0.00049
I6 0.00056 0.00093 -0.00047
I7 -0.00339 -0.00307 0.00081
I8 0.00158 -0.00068 -0.00126
I9 0.00035 -0.00120 -0.00059
I10 0.00004 0.01641 0.00149
I11 -0.00041 -0.00096 0.00055
I12 0.00150 0.00206 0.00008
I13 0.00071 -0.00090 -0.00089
I14 -0.00025 -0.00121 -0.00070
I15 0.00169 -0.00141 0.00032
I16 0.00139 0.00090 0.00024
I17 -0.00045 0.00086 0.00117
I18 -0.00144 -0.00038 0.00052
I19 -0.00163 -0.00206 -0.00006
I20 0.00229 -0.00183 0.00003
Hg1 -0.00233 0.00033 0.00163
Hg2 0.00216 0.00059 -0.00124
Tl1 -0.00012 0.00018 0.00025
Tl2 -0.00159 -0.00250 -0.00159
Tl3 0.00005 -0.00011 -0.00043
Tl4 0.00146 -0.00285 0.00162
Tl5 -0.00086 -0.00122 0.00049
Tl6 -0.00017 -0.00274 -0.00063
Tl7 0.00038 -0.00084 -0.00097
Tl8 0.00003 0.00093 0.00028

I10 moved by 0.00000 0.01500 0.00000
Mg1 -0.00032 0.00275 -0.00037
Mg2 -0.00126 -0.00056 -0.00301
Mg3 0.00169 0.00157 0.00070
Mg4 0.00127 -0.00051 0.00287
Rb1 -0.00059 0.00179 0.00087
Rb2 -0.00001 0.00088 0.00019
I1 0.00249 0.00074 -0.00123
I2 -0.00174 0.00105 0.00082
I3 -0.00107 -0.00071 0.00028
I4 0.00081 0.00160 -0.00030
I5 0.00012 0.00084 -0.00066
I6 0.00133 0.00126 0.00025
I7 0.00201 0.00372 -0.00062
I8 -0.00355 0.00292 0.00150
I9 0.00055 -0.00013 -0.00070
I10 -0.00248 -0.01476 -0.00241
I11 -0.00049 -0.00037 0.00074
I12 0.00124 -0.00038 0.00101
I13 0.00193 0.00153 -0.00064
I14 0.00020 -0.00140 -0.00020
I15 0.00048 0.00082 -0.00083
I16 0.00067 -0.00161 -0.00098
I17 -0.00090 0.00042 0.00064
I18 -0.00068 0.00157 0.00004
I19 -0.00053 0.00152 0.00057
I20 -0.00225 -0.00077 0.00088
Hg1 -0.00176 0.00104 0.00096
Hg2 0.00193 0.00078 -0.00135
Tl1 0.00019 -0.00210 0.00036
Tl2 -0.00120 -0.00153 -0.00153
Tl3 -0.00012 -0.00181 -0.00018
Tl4 0.00138 -0.00119 0.00152
Tl5 0.00090 0.00114 -0.00060
Tl6 0.00016 -0.00193 0.00066
Tl7 -0.00040 0.00228 0.00104
Tl8 -0.00003 -0.00049 -0.00028

I14 moved by -0.01500 0.00000 0.00007
Mg1 -0.00107 0.00086 -0.00060
Mg2 -0.00083 0.00042 -0.00294
Mg3 -0.00960 -0.01564 0.00827
Mg4 0.00053 0.00029 0.00291
Rb1 -0.00307 0.00055 -0.00111
Rb2 -0.00053 0.00060 -0.00075
I1 0.00041 0.00111 -0.00030
I2 -0.00121 0.00030 0.00082
I3 -0.00162 -0.00147 0.00329
I4 0.00092 0.00070 -0.00033
I5 -0.00386 -0.00105 -0.00127
I6 0.00061 0.00218 -0.00058
I7 -0.00019 0.00045 0.00010
I8 -0.00078 0.00136 0.00033
I9 0.00039 -0.00099 -0.00006
I10 -0.00185 0.00062 -0.00095
I11 -0.00043 -0.00095 0.00057
I12 -0.00491 -0.00141 0.00082
I13 0.00073 0.00008 -0.00077
I14 0.03331 0.01619 -0.01239
I15 0.00107 -0.00023 -0.00023
I16 0.00076 -0.00019 -0.00087
I17 0.00020 -0.00056 0.00106
I18 -0.00427 0.00386 0.00307
I19 -0.00126 -0.00039 0.00026
I20 -0.00014 -0.00113 0.00058
Hg1 -0.00231 0.00102 0.00111
Hg2 0.00176 0.00065 -0.00135
Tl1 0.00002 -0.00118 -0.00004
Tl2 -0.00240 -0.00178 -0.00075
Tl3 0.00044 -0.00088 -0.00003
Tl4 -0.00115 -0.00093 0.00145
Tl5 0.00023 0.00038 0.00025
Tl6 0.00069 -0.00256 0.00001
Tl7 0.00040 0.00101 -0.00020
Tl8 -0.00098 -0.00131 0.00060

I14 moved by 0.01500 0.00000 -0.00007
Mg1 -0.00229 0.00101 -0.00093
Mg2 -0.00137 0.00047 -0.00266
Mg3 0.01310 0.01812 -0.00700
Mg4 0.00167 0.00059 0.00268
Rb1 0.00329 -0.00072 0.00122
Rb2 0.00053 0.00128 0.00075
I1 0.00094 0.00018 -0.00150
I2 -0.00141 0.00031 0.00072
I3 -0.00049 0.00074 -0.00259
I4 0.00119 0.00050 -0.00024
I5 0.00504 0.00171 0.00105
I6 0.00129 0.00004 0.00034
I7 -0.00112 0.00027 0.00004
I8 -0.00111 0.00084 -0.00011
I9 0.00050 -0.00034 -0.00122
I10 -0.00091 0.00107 -0.00009
I11 -0.00046 -0.00037 0.00072
I12 0.00771 0.00313 0.00021
I13 0.00189 0.00052 -0.00077
I14 -0.03338 -0.01929 0.01172
I15 0.00110 -0.00037 -0.00025
I16 0.00132 -0.00053 0.00018
I17 -0.00155 0.00178 0.00074
I18 0.00219 -0.00273 -0.00256
I19 -0.00092 -0.00021 0.00023
I20 0.00017 -0.00147 0.00034
Hg1 -0.00178 0.00034 0.00148
Hg2 0.00231 0.00072 -0.00124
Tl1 0.00005 -0.00074 0.00065
Tl2 -0.00043 -0.00225 -0.00238
Tl3 -0.00051 -0.00104 -0.00057
Tl4 0.00376 -0.00296 0.00168
Tl5 -0.00022 -0.00061 -0.00025
Tl6 -0.00068 -0.00209 0.00000
Tl7 -0.00039 0.00041 0.00021
Tl8 0.00097 0.00170 -0.00057

I14 moved by 0.00362 0.00000 -0.01456
Mg1 -0.00167 0.00100 -0.00019
Mg2 -0.00131 0.00046 -0.00262
Mg3 0.01197 0.01794 -0.00790
Mg4 0.00138 0.00057 0.00233
Rb1 -0.00067 0.00032 -0.00070
Rb2 -0.00035 0.00039 -0.00332
I1 0.00118 0.00030 -0.00093
I2 -0.00137 0.00052 0.00076
I3 0.00112 0.00213 -0.00643
I4 0.00106 0.00048 -0.00042
I5 0.00074 0.00033 0.00033
I6 0.00108 0.00076 0.00003
I7 -0.00089 0.00202 -0.00530
I8 -0.00110 0.00021 -0.00069
I9 0.00059 -0.00045 -0.00127
I10 -0.00182 0.00065 -0.00092
I11 -0.00044 -0.00074 0.00072
I12 0.00389 0.00180 0.00065
I13 0.00179 0.00059 -0.00071
I14 -0.01976 -0.01938 0.02929
I15 0.00109 -0.00038 -0.00024
I16 0.00079 -0.00015 -0.00084
I17 -0.00069 0.00148 0.00178
I18 0.00243 -0.00271 -0.00224
I19 -0.00101 -0.00020 0.00014
I20 0.00017 -0.00149 0.00036
Hg1 -0.00207 0.00020 0.00175
Hg2 0.00210 0.00058 -0.00122
Tl1 0.00021 -0.00109 0.00075
Tl2 -0.00078 -0.00280 -0.00347
Tl3 -0.00038 -0.00076 -0.00042
Tl4 0.00248 -0.00231 0.00099
Tl5 -0.00018 -0.00036 -0.00031
Tl6 -0.00019 -0.00202 0.00059
Tl7 -0.00031 0.00039 0.00033
Tl8 0.00093 0.00175 -0.00066

I14 moved by -0.00362 0.00000 0.01456
Mg1 -0.00169 0.00087 -0.00134
Mg2 -0.00088 0.00043 -0.00298
Mg3 -0.00834 -0.01550 0.00938
Mg4 0.00083 0.00030 0.00327
Rb1 0.00067 -0.00041 0.00070
Rb2 0.00030 0.00142 0.00309
I1 0.00016 0.00099 -0.00089
I2 -0.00126 0.00009 0.00077
I3 -0.00318 -0.00280 0.00707
I4 0.00105 0.00072 -0.00014
I5 0.00060 0.00039 -0.00050
I6 0.00081 0.00144 -0.00024
I7 -0.00041 -0.00136 0.00565
I8 -0.00078 0.00201 0.00093
I9 0.00029 -0.00089 -0.00001
I10 -0.00094 0.00103 -0.00012
I11 -0.00044 -0.00058 0.00057
I12 -0.00114 -0.00012 0.00041
I13 0.00083 0.00002 -0.00083
I14 0.01949 0.01632 -0.03024
I15 0.00108 -0.00022 -0.00024
I16 0.00129 -0.00057 0.00014
I17 -0.00066 -0.00026 0.00003
I18 -0.00449 0.00384 0.00278
I19 -0.00117 -0.00039 0.00035
I20 -0.00014 -0.00111 0.00054
Hg1 -0.00201 0.00116 0.00083
Hg2 0.00199 0.00078 -0.00138
Tl1 -0.00015 -0.00082 -0.00015
Tl2 -0.00212 -0.00110 0.00055
Tl3 0.00031 -0.00115 -0.00019
Tl4 0.00036 -0.00173 0.00213
Tl5 0.00019 0.00014 0.00032
Tl6 0.00018 -0.00263 -0.00060
Tl7 0.00031 0.00104 -0.00034
Tl8 -0.00096 -0.00136 0.00066

I14 moved by 0.00000 -0.01500 0.00000
Mg1 -0.00150 0.00029 -0.00083
Mg2 -0.00065 0.00091 -0.00309
Mg3 -0.01664 -0.03265 0.01478
Mg4 0.00088 0.00236 0.00289
Rb1 0.00054 -0.00095 0.00021
Rb2 -0.00006 0.00005 -0.00047
I1 0.00096 0.00046 -0.00124
I2 -0.00113 -0.00074 0.00084
I3 -0.00214 -0.00091 0.00278
I4 0.00093 0.00055 -0.00019
I5 -0.00149 0.00048 -0.00076
I6 0.00106 0.00024 0.00031
I7 -0.00048 0.00044 0.00279
I8 -0.00108 0.00017 -0.00012
I9 0.00024 -0.00156 0.00040
I10 -0.00160 0.00093 -0.00072
I11 -0.00067 -0.00195 0.00032
I12 -0.00059 0.00030 0.00091
I13 0.00036 -0.00053 -0.00074
I14 0.01716 0.05655 -0.01406
I15 0.00107 -0.00111 -0.00026
I16 0.00115 -0.00024 -0.00016
I17 -0.00025 -0.00889 0.00024
I18 0.00238 -0.00211 -0.00246
I19 -0.00111 -0.00093 0.00033
I20 -0.00015 -0.00039 0.00060
Hg1 -0.00221 0.00144 0.00132
Hg2 0.00163 0.00141 -0.00206
Tl1 -0.00021 0.00010 0.00057
Tl2 -0.00099 -0.00567 -0.00424
Tl3 -0.00028 0.00006 -0.00017
Tl4 0.00452 -0.00578 0.00184
Tl5 0.00062 0.00106 0.00045
Tl6 -0.00001 -0.00360 0.00001
Tl7 0.00031 0.00100 -0.00024
Tl8 -0.00056 -0.00081 0.00024

I14 moved by 0.00000 0.01500 0.00000
Mg1 -0.00186 0.00158 -0.00070
Mg2 -0.00154 -0.00002 -0.00251
Mg3 0.02123 0.03613 -0.01419
Mg4 0.00131 -0.00147 0.00272
Rb1 -0.00053 0.00085 -0.00020
Rb2 0.00006 0.00182 0.00046
I1 0.00039 0.00081 -0.00057
I2 -0.00149 0.00132 0.00071
I3 0.00005 0.00017 -0.00207
I4 0.00119 0.00066 -0.00038
I5 0.00281 0.00025 0.00058
I6 0.00083 0.00195 -0.00053
I7 -0.00083 0.00029 -0.00261
I8 -0.00082 0.00202 0.00034
I9 0.00065 0.00022 -0.00167
I10 -0.00116 0.00075 -0.00032
I11 -0.00023 0.00059 0.00095
I12 0.00333 0.00137 0.00013
I13 0.00224 0.00113 -0.00080
I14 -0.01822 -0.06093 0.01394
I15 0.00111 0.00051 -0.00022
I16 0.00094 -0.00048 -0.00053
I17 -0.00109 0.01039 0.00158
I18 -0.00443 0.00328 0.00297
I19 -0.00106 0.00033 0.00016
I20 0.00019 -0.00221 0.00030
Hg1 -0.00188 -0.00007 0.00127
Hg2 0.00246 -0.00003 -0.00053
Tl1 0.00027 -0.00201 0.00003
Tl2 -0.00188 0.00169 0.00124
Tl3 0.00021 -0.00198 -0.00044
Tl4 -0.00183 0.00180 0.00129
Tl5 -0.00062 -0.00127 -0.00045
Tl6 0.00001 -0.00106 -0.00001
Tl7 -0.00030 0.00043 0.00024
Tl8 0.00050 0.00118 -0.00020

I15 moved by -0.01500 0.00000 0.00007
Mg1 -0.00120 0.00108 -0.00093
Mg2 -0.00065 0.00044 -0.00259
Mg3 0.00101 0.00096 0.00098
Mg4 -0.01502 0.02238 0.01353
Rb1 -0.00022 -0.00030 -0.00015
Rb2 0.00016 0.00063 0.00014
I1 0.00024 0.00029 -0.00150
I2 -0.00172 0.00125 0.00348
I3 -0.00102 -0.00031 0.00038
I4 0.00092 0.00036 0.00021
I5 0.00008 -0.00094 -0.00075
I6 -0.00555 0.00223 0.00093
I7 -0.00047 0.00026 0.00034
I8 -0.00056 0.00079 -0.00059
I9 0.00011 -0.00078 -0.00075
I10 -0.00156 0.00144 0.00008
I11 -0.00513 0.00069 0.00052
I12 0.00127 0.00139 0.00033
I13 0.00089 -0.00002 -0.00151
I14 -0.00004 -0.00132 -0.00045
I15 0.03892 -0.02547 -0.01514
I16 0.00018 -0.00021 -0.00035
I17 -0.00427 -0.00271 0.00356
I18 -0.00007 0.00238 0.00016
I19 -0.00150 -0.00061 -0.00004
I20 -0.00015 -0.00128 0.00049
Hg1 -0.00395 0.00060 0.00113
Hg2 0.00241 0.00106 -0.00310
Tl1 -0.00056 -0.00081 0.00030
Tl2 -0.00154 -0.00170 -0.00187
Tl3 -0.00134 -0.00085 0.00009
Tl4 0.00181 -0.00163 0.00184
Tl5 -0.00045 0.00026 -0.00004
Tl6 -0.00043 -0.00293 0.00013
Tl7 -0.00108 0.00351 0.00132
Tl8 0.00048 -0.00014 -0.00019

I15 moved by 0.01500 0.00000 -0.00007
Mg1 -0.00217 0.00078 -0.00059
Mg2 -0.00155 0.00045 -0.00300
Mg3 0.00235 0.00088 0.00056
Mg4 0.01692 -0.02064 -0.00754
Rb1 0.00022 0.00021 0.00015
Rb2 -0.00017 0.00125 -0.00014
I1 0.00110 0.00100 -0.00032
I2 -0.00089 -0.00064 -0.00195
I3 -0.00106 -0.00041 0.00032
I4 0.00120 0.00084 -0.00078
I5 0.00124 0.00168 0.00059
I6 0.00764 -0.00008 -0.00112
I7 -0.00084 0.00044 -0.00016
I8 -0.00133 0.00141 0.00083
I9 0.00078 -0.00055 -0.00054
I10 -0.00119 0.00024 -0.00114
I11 0.00421 -0.00199 0.00077
I12 0.00148 0.00030 0.00071
I13 0.00174 0.00063 -0.00002
I14 0.00000 -0.00128 -0.00045
I15 -0.03664 0.02422 0.01430
I16 0.00191 -0.00052 -0.00035
I17 0.00287 0.00393 -0.00168
I18 -0.00205 -0.00124 0.00041
I19 -0.00067 0.00001 0.00050
I20 0.00019 -0.00133 0.00041
Hg1 -0.00022 0.00073 0.00137
Hg2 0.00164 0.00029 0.00050
Tl1 0.00063 -0.00111 0.00030
Tl2 -0.00131 -0.00234 -0.00126
Tl3 0.00142 -0.00097 -0.00071
Tl4 0.00103 -0.00241 0.00128
Tl5 0.00047 -0.00049 0.00006
Tl6 0.00044 -0.00171 -0.00013
Tl7 0.00110 -0.00218 -0.00137
Tl8 -0.00048 0.00058 0.00018

I15 moved by 0.00362 0.00000 -0.01456
Mg1 -0.00171 0.00086 -0.00035
Mg2 -0.00098 0.00051 -0.00219
Mg3 0.00205 0.00086 0.00014
Mg4 0.01472 -0.01815 -0.00717
Rb1 0.00011 0.00032 0.00010
Rb2 -0.00008 0.00117 -0.00016
I1 -0.00007 0.00078 -0.00158
I2 0.00025 -0.00165 -0.00475
I3 -0.00110 -0.00062 0.00036
I4 0.00149 0.00071 -0.00047
I5 0.00088 0.00071 0.00026
I6 0.00109 0.00106 0.00031
I7 -0.00102 0.00139 -0.00061
I8 -0.00092 -0.00085 -0.00585
I9 0.00018 -0.00058 -0.00088
I10 -0.00107 0.00124 -0.00186
I11 0.00159 -0.00121 0.00101
I12 0.00131 0.00102 0.00056
I13 0.00086 0.00000 -0.00162
I14 -0.00001 -0.00132 -0.00045
I15 -0.02199 0.02345 0.03079
I16 0.00165 -0.00089 -0.00045
I17 0.00306 0.00393 -0.00165
I18 -0.00129 -0.00062 0.00128
I19 -0.00125 -0.00039 -0.00120
I20 0.00008 -0.00139 0.00034
Hg1 -0.00252 0.00071 0.00153
Hg2 0.00182 0.00013 -0.00211
Tl1 0.00010 -0.00181 0.00054
Tl2 -0.00133 -0.00203 -0.00108
Tl3 0.00069 -0.00099 -0.00087
Tl4 0.00114 -0.00216 0.00137
Tl5 0.00066 -0.00051 -0.00213
Tl6 0.00023 -0.00174 -0.00016
Tl7 0.00169 -0.00264 -0.00125
Tl8 -0.00029 0.00067 0.00021

I15 moved by -0.00362 0.00000 0.01456
Mg1 -0.00167 0.00101 -0.00118
Mg2 -0.00123 0.00037 -0.00340
Mg3 0.00130 0.00099 0.00139
Mg4 -0.01291 0.01970 0.01283
Rb1 -0.00011 -0.00040 -0.00009
Rb2 0.00008 0.00072 0.00016
I1 0.00144 0.00050 -0.00023
I2 -0.00290 0.00229 0.00634
I3 -0.00099 -0.00009 0.00034
I4 0.00064 0.00048 -0.00009
I5 0.00044 -0.00001 -0.00043
I6 0.00079 0.00114 -0.00053
I7 -0.00031 -0.00066 0.00078
I8 -0.00098 0.00299 0.00589
I9 0.00071 -0.00075 -0.00041
I10 -0.00168 0.00042 0.00081
I11 -0.00246 -0.00013 0.00026
I12 0.00145 0.00068 0.00048
I13 0.00177 0.00062 0.00009
I14 -0.00003 -0.00129 -0.00045
I15 0.02455 -0.02440 -0.03136
I16 0.00045 0.00017 -0.00024
I17 -0.00449 -0.00272 0.00350
I18 -0.00084 0.00174 -0.00070
I19 -0.00091 -0.00019 0.00169
I20 -0.00003 -0.00122 0.00056
Hg1 -0.00161 0.00063 0.00102
Hg2 0.00227 0.00123 -0.00049
Tl1 -0.00001 -0.00006 -0.00004
Tl2 -0.00151 -0.00200 -0.00205
Tl3 -0.00075 -0.00092 0.00027
Tl4 0.00170 -0.00187 0.00176
Tl5 -0.00062 0.00021 0.00239
Tl6 -0.00022 -0.00289 0.00014
Tl7 -0.00162 0.00394 0.00122
Tl8 0.00030 -0.00022 -0.00020

I15 moved by 0.00000 -0.01500 0.00000
Mg1 -0.00215 0.00141 -0.00057
Mg2 -0.00154 -0.00050 -0.00239
Mg3 0.00227 0.00256 0.00047
Mg4 0.02270 -0.03004 -0.01160
Rb1 0.00020 0.00074 0.00044
Rb2 -0.00038 0.00167 -0.00032
I1 0.00078 0.00021 -0.00119
I2 -0.00051 -0.00022 -0.00209
I3 -0.00120 -0.00129 0.00015
I4 0.00079 0.00032 0.00006
I5 0.00049 -0.00144 -0.00044
I6 0.00284 0.00091 -0.00017
I7 -0.00047 -0.00116 0.00027
I8 -0.00094 0.00081 -0.00203
I9 0.00062 -0.00029 -0.00068
I10 -0.00120 -0.00027 -0.00129
I11 0.00155 -0.00090 0.00057
I12 0.00178 -0.00098 0.00105
I13 0.00111 0.00040 -0.00148
I14 0.00005 -0.00212 -0.00051
I15 -0.02315 0.05542 0.01789
I16 0.00181 -0.00135 -0.00033
I17 -0.00375 -0.00161 0.00332
I18 -0.00228 -0.01006 0.00163
I19 -0.00077 0.00081 0.00042
I20 0.00011 -0.00193 0.00037
Hg1 -0.00202 0.00014 0.00191
Hg2 0.00166 -0.00042 -0.00152
Tl1 0.00020 -0.00244 0.00079
Tl2 -0.00128 -0.00083 -0.00163
Tl3 -0.00138 -0.00318 -0.00034
Tl4 0.00137 -0.00083 0.00155
Tl5 -0.00003 -0.00165 -0.00008
Tl6 0.00089 -0.00032 -0.00067
Tl7 0.00214 -0.00233 -0.00185
Tl8 -0.00031 0.00075 0.00031

I15 moved by 0.00000 0.01500 0.00000
Mg1 -0.00122 0.00045 -0.00095
Mg2 -0.00066 0.00139 -0.00320
Mg3 0.00111 -0.00069 0.00105
Mg4 -0.02181 0.03226 0.01807
Rb1 -0.00020 -0.00082 -0.00044
Rb2 0.00039 0.00023 0.00032
I1 0.00057 0.00108 -0.00062
I2 -0.00212 0.00082 0.00362
I3 -0.00089 0.00055 0.00053
I4 0.00133 0.00087 -0.00062
I5 0.00083 0.00214 0.00027
I6 -0.00094 0.00131 -0.00005
I7 -0.00085 0.00186 -0.00010
I8 -0.00096 0.00141 0.00226
I9 0.00027 -0.00104 -0.00061
I10 -0.00156 0.00195 0.00021
I11 -0.00243 -0.00044 0.00072
I12 0.00100 0.00260 0.00002
I13 0.00151 0.00021 -0.00006
I14 -0.00009 -0.00049 -0.00038
I15 0.02639 -0.05748 -0.01909
I16 0.00030 0.00062 -0.00036
I17 0.00235 0.00289 -0.00146
I18 0.00016 0.01150 -0.00108
I19 -0.00140 -0.00140 0.00006
I20 -0.00007 -0.00068 0.00052
Hg1 -0.00207 0.00122 0.00067
Hg2 0.00242 0.00178 -0.00107
Tl1 -0.00012 0.00057 -0.00025
Tl2 -0.00155 -0.00321 -0.00150
Tl3 0.00143 0.00135 -0.00027
Tl4 0.00147 -0.00321 0.00158
Tl5 0.00003 0.00140 0.00010
Tl6 -0.00090 -0.00431 0.00068
Tl7 -0.00202 0.00361 0.00175
Tl8 0.00030 -0.00029 -0.00031

Hg1 moved by -0.01500 0.00000 0.00007
Mg1 -0.00362 -0.00116 -0.00072
Mg2 -0.00215 0.00137 -0.00311
Mg3 0.00183 0.00080 -0.00035
Mg4 0.00328 -0.00063 0.00309
Rb1 -0.00022 -0.00009 0.00001
Rb2 0.00029 0.00128 0.00006
I1 0.00180 0.00231 -0.00012
I2 -0.00140 0.00075 0.00025
I3 -0.00179 0.00167 0.00034
I4 0.00151 0.00063 -0.00028
I5 0.00104 0.00067 0.00012
I6 0.00571 0.00148 -0.00115
I7 -0.00099 0.00047 -0.00006
I8 -0.05022 0.00043 0.03806
I9 0.00026 -0.00238 -0.00024
I10 -0.00037 0.00055 -0.00042
I11 -0.00100 -0.00172 -0.00003
I12 0.00182 0.00073 0.00101
I13 0.00159 0.00025 -0.00058
I14 -0.00029 -0.00146 -0.00055
I15 -0.00076 -0.00027 -0.00114
I16 0.00177 -0.00033 -0.00024
I17 -0.00166 0.00112 -0.00130
I18 -0.00103 0.00105 0.00034
I19 -0.00070 0.00009 0.00010
I20 -0.00026 -0.00089 0.00044
Hg1 0.13667 0.00020 -0.10049
Hg2 -0.08465 0.00059 0.06923
Tl1 -0.00045 -0.00383 0.00019
Tl2 -0.00040 0.00003 -0.00039
Tl3 -0.00111 -0.00081 -0.00057
Tl4 0.00178 -0.00331 0.00136
Tl5 -0.00213 0.00048 -0.00015
Tl6 -0.00067 -0.00221 -0.00026
Tl7 -0.00395 0.00177 -0.00252
Tl8 0.00043 0.00036 0.00008

Hg1 moved by 0.01500 0.00000 -0.00007
Mg1 0.00023 0.00299 -0.00079
Mg2 -0.00006 -0.00047 -0.00249
Mg3 0.00153 0.00106 0.00188
Mg4 -0.00110 0.00153 0.00252
Rb1 0.00022 0.00000 -0.00001
Rb2 -0.00029 0.00060 -0.00006
I1 -0.00041 -0.00099 -0.00166
I2 -0.00123 -0.00014 0.00129
I3 -0.00032 -0.00240 0.00036
I4 0.00061 0.00056 -0.00028
I5 0.00028 0.00005 -0.00029
I6 -0.00396 0.00071 0.00104
I7 -0.00033 0.00024 0.00024
I8 0.05082 0.00174 -0.04018
I9 0.00063 0.00100 -0.00103
I10 -0.00238 0.00113 -0.00062
I11 0.00011 0.00040 0.00133
I12 0.00094 0.00095 0.00004
I13 0.00103 0.00036 -0.00096
I14 0.00024 -0.00114 -0.00035
I15 0.00298 -0.00031 0.00072
I16 0.00030 -0.00040 -0.00046
I17 0.00031 0.00017 0.00313
I18 -0.00109 0.00014 0.00023
I19 -0.00148 -0.00067 0.00036
I20 0.00030 -0.00171 0.00046
Hg1 -0.13995 0.00121 0.10146
Hg2 0.08555 0.00077 -0.06811
Tl1 0.00052 0.00192 0.00040
Tl2 -0.00243 -0.00406 -0.00274
Tl3 0.00105 -0.00111 -0.00003
Tl4 0.00106 -0.00073 0.00176
Tl5 0.00212 -0.00071 0.00017
Tl6 0.00067 -0.00244 0.00026
Tl7 0.00397 -0.00035 0.00251
Tl8 -0.00043 0.00008 -0.00008

Hg1 moved by 0.00362 0.00000 -0.01456
Mg1 -0.00227 -0.00058 0.00159
Mg2 -0.00229 0.00054 -0.00303
Mg3 0.00145 0.00184 -0.00018
Mg4 0.00106 -0.00122 0.00114
Rb1 0.00004 -0.00014 -0.00020
Rb2 -0.00002 0.00120 0.00037
I1 0.00024 0.00121 -0.00360
I2 -0.00129 0.00017 0.00161
I3 -0.00050 -0.00155 0.00025
I4 0.00107 0.00042 -0.00056
I5 0.00071 0.00078 0.00025
I6 -0.00369 0.00055 0.00360
I7 -0.00073 0.00037 -0.00020
I8 0.05013 0.00132 -0.04132
I9 0.00051 0.00162 -0.00156
I10 -0.00170 0.00124 -0.00092
I11 -0.00029 -0.00023 0.00093
I12 0.00158 0.00082 0.00056
I13 0.00141 0.00028 -0.00016
I14 -0.00013 -0.00124 -0.00001
I15 0.00141 0.00029 0.00019
I16 0.00031 -0.00116 -0.00110
I17 -0.00064 0.00057 0.00110
I18 -0.00098 0.00095 0.00003
I19 -0.00293 -0.00018 -0.00097
I20 0.00004 -0.00066 0.00052
Hg1 -0.13187 0.00088 0.11625
Hg2 0.08661 0.00075 -0.07479
Tl1 0.00085 0.00092 0.00122
Tl2 -0.00122 -0.00476 -0.00223
Tl3 -0.00003 -0.00216 -0.00002
Tl4 0.00152 -0.00190 0.00026
Tl5 0.00005 0.00059 -0.00201
Tl6 -0.00005 -0.00220 0.00041
Tl7 0.00171 0.00044 0.00349
Tl8 -0.00004 0.00022 -0.00093

Hg1 moved by -0.00362 0.00000 0.01456
Mg1 -0.00111 0.00242 -0.00310
Mg2 0.00008 0.00035 -0.00256
Mg3 0.00191 0.00001 0.00172
Mg4 0.00113 0.00213 0.00447
Rb1 -0.00004 0.00006 0.00020
Rb2 0.00002 0.00069 -0.00037
I1 0.00104 0.00006 0.00168
I2 -0.00133 0.00044 -0.00008
I3 -0.00160 0.00088 0.00045
I4 0.00105 0.00078 -0.00001
I5 0.00061 -0.00007 -0.00042
I6 0.00542 0.00164 -0.00374
I7 -0.00059 0.00034 0.00038
I8 -0.04925 0.00084 0.04003
I9 0.00037 -0.00294 0.00029
I10 -0.00105 0.00044 -0.00013
I11 -0.00060 -0.00107 0.00037
I12 0.00117 0.00086 0.00048
I13 0.00122 0.00033 -0.00138
I14 0.00009 -0.00136 -0.00089
I15 0.00074 -0.00090 -0.00071
I16 0.00177 0.00043 0.00040
I17 -0.00069 0.00070 0.00074
I18 -0.00114 0.00024 0.00054
I19 0.00075 -0.00042 0.00145
I20 0.00000 -0.00194 0.00038
Hg1 0.12993 0.00051 -0.11513
Hg2 -0.08714 0.00062 0.07513
Tl1 -0.00078 -0.00285 -0.00062
Tl2 -0.00161 0.00072 -0.00090
Tl3 -0.00002 0.00024 -0.00059
Tl4 0.00132 -0.00213 0.00286
Tl5 -0.00007 -0.00082 0.00202
Tl6 0.00005 -0.00244 -0.00041
Tl7 -0.00170 0.00098 -0.00350
Tl8 0.00004 0.00022 0.00092

Hg1 moved by 0.00000 -0.01500 0.00000
Mg1 -0.00283 -0.00038 -0.00085
Mg2 0.00314 0.00092 -0.00196
Mg3 0.00146 0.00123 0.00424
Mg4 0.00125 -0.00042 0.00188
Rb1 0.00011 -0.00030 0.00016
Rb2 -0.00039 -0.00055 -0.00069
I1 0.00113 0.00057 -0.00090
I2 -0.00131 -0.00012 0.00112
I3 -0.00098 -0.00316 -0.00063
I4 0.00045 0.00137 0.00004
I5 0.00044 0.00097 -0.00040
I6 0.00075 0.00251 -0.00012
I7 -0.00047 0.00185 0.00019
I8 -0.00111 -0.00116 -0.00013
I9 -0.00092 -0.00339 -0.00044
I10 -0.00084 0.00048 -0.00054
I11 -0.00070 -0.00279 -0.00026
I12 0.00082 0.00074 0.00007
I13 0.00087 0.00019 -0.00151
I14 0.00032 -0.00055 -0.00086
I15 0.00101 -0.00083 -0.00022
I16 0.00040 -0.00198 -0.00076
I17 -0.00034 -0.00001 0.00095
I18 -0.00093 0.00115 0.00038
I19 -0.00146 -0.00138 0.00071
I20 0.00006 -0.00059 0.00057
Hg1 -0.00275 0.01690 0.00153
Hg2 0.00242 -0.00175 -0.00157
Tl1 -0.00190 -0.00135 0.00073
Tl2 -0.00049 -0.00273 -0.00300
Tl3 -0.00025 -0.00115 -0.00025
Tl4 0.00154 -0.00244 0.00132
Tl5 -0.00040 0.00057 -0.00049
Tl6 0.00130 -0.00332 -0.00012
Tl7 0.00111 0.00175 -0.00004
Tl8 -0.00049 -0.00087 0.00184

Hg1 moved by 0.00000 0.01500 0.00000
Mg1 -0.00055 0.00226 -0.00069
Mg2 -0.00543 -0.00006 -0.00366
Mg3 0.00190 0.00067 -0.00264
Mg4 0.00096 0.00129 0.00373
Rb1 -0.00011 0.00021 -0.00016
Rb2 0.00038 0.00244 0.00070
I1 0.00023 0.00070 -0.00090
I2 -0.00132 0.00074 0.00042
I3 -0.00106 0.00228 0.00131
I4 0.00168 -0.00017 -0.00061
I5 0.00088 -0.00026 0.00023
I6 0.00102 -0.00032 -0.00002
I7 -0.00086 -0.00115 -0.00001
I8 -0.00086 0.00334 0.00045
I9 0.00185 0.00226 -0.00091
I10 -0.00191 0.00119 -0.00050
I11 -0.00019 0.00149 0.00156
I12 0.00192 0.00093 0.00096
I13 0.00176 0.00043 -0.00001
I14 -0.00036 -0.00206 -0.00004
I15 0.00115 0.00025 -0.00027
I16 0.00168 0.00122 0.00007
I17 -0.00100 0.00127 0.00086
I18 -0.00120 0.00006 0.00018
I19 -0.00069 0.00081 -0.00023
I20 -0.00001 -0.00203 0.00034
Hg1 -0.00174 -0.01557 0.00140
Hg2 0.00225 0.00310 -0.00148
Tl1 0.00200 -0.00061 -0.00014
Tl2 -0.00234 -0.00127 -0.00016
Tl3 0.00018 -0.00079 -0.00036
Tl4 0.00130 -0.00157 0.00181
Tl5 0.00038 -0.00080 0.00050
Tl6 -0.00127 -0.00132 0.00013
Tl7 -0.00111 -0.00029 0.00001
Tl8 0.00049 0.00132 -0.00187

Tl1 moved by -0.01500 0.00000 0.00007
Mg1 -0.00174 0.00097 -0.00050
Mg2 -0.00919 0.00091 -0.00249
Mg3 0.00184 0.00110 0.00089
Mg4 0.00029 -0.00002 0.00491
Rb1 0.00026 -0.00040 0.00075
Rb2 -0.00123 0.00164 0.00018
I1 0.00109 0.00047 -0.00104
I2 -0.00092 0.00051 0.00054
I3 -0.00131 -0.00028 0.00022
I4 -0.00086 -0.00203 0.00029
I5 0.00085 0.00102 0.00053
I6 0.00138 0.00066 -0.00009
I7 -0.00218 0.00276 -0.00100
I8 -0.00152 -0.00040 -0.00087
I9 -0.00437 -0.00051 -0.00082
I10 -0.00178 0.00069 -0.00061
I11 0.00003 -0.00051 0.00023
I12 0.00123 0.00076 0.00050
I13 0.00217 0.00029 0.00019
I14 -0.00004 -0.00155 -0.00027
I15 0.00049 -0.00014 -0.00033
I16 0.00110 -0.00023 -0.00027
I17 -0.00071 0.00051 0.00094
I18 -0.00190 0.00115 0.00073
I19 -0.00240 0.00106 0.00063
I20 0.00049 -0.00106 0.00021
Hg1 -0.00251 -0.00129 0.00201
Hg2 0.00097 0.00090 -0.00157
Tl1 0.01999 -0.00164 0.00253
Tl2 -0.00187 -0.00162 -0.00185
Tl3 -0.00119 -0.00110 -0.00474
Tl4 0.00126 -0.00208 0.00151
Tl5 0.00014 0.00027 0.00093
Tl6 0.00144 -0.00299 -0.00010
Tl7 0.00094 0.00125 -0.00018
Tl8 -0.00026 0.00091 -0.00199

Tl1 moved by 0.01500 0.00000 -0.00007
Mg1 -0.00163 0.00090 -0.00103
Mg2 0.00698 -0.00004 -0.00314
Mg3 0.00152 0.00076 0.00063
Mg4 0.00194 0.00091 0.00071
Rb1 -0.00028 0.00032 -0.00076
Rb2 0.00124 0.00026 -0.00017
I1 0.00025 0.00081 -0.00078
I2 -0.00172 0.00010 0.00103
I3 -0.00077 -0.00043 0.00048
I4 0.00322 0.00337 -0.00088
I5 0.00047 -0.00031 -0.00071
I6 0.00051 0.00154 -0.00014
I7 0.00087 -0.00200 0.00116
I8 -0.00039 0.00257 0.00109
I9 0.00474 -0.00082 -0.00054
I10 -0.00097 0.00100 -0.00043
I11 -0.00093 -0.00082 0.00105
I12 0.00153 0.00093 0.00055
I13 0.00046 0.00032 -0.00171
I14 -0.00001 -0.00106 -0.00063
I15 0.00169 -0.00047 -0.00014
I16 0.00099 -0.00049 -0.00042
I17 -0.00064 0.00077 0.00087
I18 -0.00021 0.00005 -0.00015
I19 0.00036 -0.00175 -0.00017
I20 -0.00046 -0.00155 0.00069
Hg1 -0.00155 0.00262 0.00058
Hg2 0.00313 0.00046 -0.00101
Tl1 -0.01978 -0.00033 -0.00188
Tl2 -0.00097 -0.00243 -0.00128
Tl3 0.00111 -0.00082 0.00420
Tl4 0.00159 -0.00195 0.00162
Tl5 -0.00015 -0.00050 -0.00094
Tl6 -0.00147 -0.00166 0.00010
Tl7 -0.00096 0.00016 0.00018
Tl8 0.00028 -0.00044 0.00197

Tl1 moved by 0.00362 0.00000 -0.01456
Mg1 -0.00166 0.00099 -0.00063
Mg2 0.00119 0.00029 -0.00310
Mg3 0.00195 0.00082 0.00077
Mg4 0.00330 0.00160 -0.00502
Rb1 0.00047 0.00067 -0.00113
Rb2 0.00067 0.00059 0.00038
I1 0.00060 0.00064 -0.00095
I2 -0.00048 -0.00055 -0.00433
I3 -0.00103 -0.00032 -0.00004
I4 0.00189 0.00112 -0.00109
I5 0.00124 0.00101 0.00028
I6 0.00121 0.00071 -0.00030
I7 -0.00156 0.00385 -0.00210
I8 -0.00109 -0.00110 -0.00110
I9 -0.00003 -0.00071 -0.00036
I10 -0.00137 0.00083 -0.00070
I11 0.00033 -0.00085 0.00173
I12 0.00140 0.00099 0.00065
I13 0.00067 0.00035 -0.00034
I14 -0.00035 -0.00098 -0.00013
I15 0.00122 0.00014 0.00011
I16 0.00110 -0.00037 -0.00050
I17 -0.00088 0.00063 0.00118
I18 -0.00002 -0.00232 -0.00165
I19 -0.00036 -0.00061 -0.00032
I20 0.00017 -0.00149 0.00046
Hg1 -0.00202 0.00158 0.00201
Hg2 0.00205 0.00057 -0.00101
Tl1 -0.00257 -0.00090 0.02025
Tl2 -0.00150 -0.00164 -0.00202
Tl3 -0.00407 -0.00105 -0.00267
Tl4 0.00141 -0.00217 0.00140
Tl5 0.00067 -0.00133 -0.00103
Tl6 -0.00048 -0.00307 0.00121
Tl7 -0.00033 0.00107 0.00073
Tl8 -0.00175 0.00101 -0.00067

Tl1 moved by -0.00362 0.00000 0.01456
Mg1 -0.00171 0.00088 -0.00090
Mg2 -0.00338 0.00060 -0.00246
Mg3 0.00141 0.00104 0.00075
Mg4 -0.00113 -0.00073 0.01060
Rb1 -0.00046 -0.00074 0.00115
Rb2 -0.00068 0.00130 -0.00040
I1 0.00074 0.00064 -0.00087
I2 -0.00209 0.00111 0.00530
I3 -0.00106 -0.00040 0.00074
I4 0.00024 0.00009 0.00054
I5 0.00007 -0.00031 -0.00045
I6 0.00068 0.00149 0.00008
I7 0.00022 -0.00307 0.00229
I8 -0.00082 0.00326 0.00134
I9 0.00095 -0.00062 -0.00093
I10 -0.00138 0.00086 -0.00035
I11 -0.00121 -0.00048 -0.00044
I12 0.00136 0.00070 0.00040
I13 0.00194 0.00026 -0.00122
I14 0.00031 -0.00163 -0.00078
I15 0.00093 -0.00078 -0.00051
I16 0.00098 -0.00035 -0.00019
I17 -0.00047 0.00066 0.00062
I18 -0.00217 0.00367 0.00245
I19 -0.00180 0.00000 0.00081
I20 -0.00013 -0.00111 0.00044
Hg1 -0.00206 -0.00021 0.00056
Hg2 0.00204 0.00079 -0.00159
Tl1 0.00259 -0.00111 -0.01940
Tl2 -0.00133 -0.00241 -0.00110
Tl3 0.00407 -0.00087 0.00207
Tl4 0.00143 -0.00186 0.00173
Tl5 -0.00065 0.00108 0.00104
Tl6 0.00049 -0.00158 -0.00124
Tl7 0.00034 0.00035 -0.00076
Tl8 0.00173 -0.00055 0.00069

Tl1 moved by 0.00000 -0.01500 0.00000
Mg1 -0.00175 -0.00034 -0.00089
Mg2 -0.00086 0.00410 -0.00291
Mg3 0.00151 -0.00021 0.00071
Mg4 0.00107 0.00367 0.00237
Rb1 -0.00069 -0.00026 0.00055
Rb2 0.00066 0.00067 -0.00051
I1 0.00055 0.00188 -0.00051
I2 -0.00107 -0.00004 0.00103
I3 -0.00104 0.00098 0.00032
I4 0.00005 -0.00286 -0.00025
I5 0.00086 -0.00008 0.00010
I6 0.00126 0.00110 -0.00058
I7 0.00094 -0.00567 0.00247
I8 -0.00025 -0.00104 -0.00277
I9 0.00074 -0.00110 -0.00043
I10 -0.00117 0.00198 -0.00049
I11 -0.00038 -0.00148 0.00040
I12 0.00142 0.00169 0.00054
I13 0.00100 -0.00042 -0.00073
I14 -0.00025 -0.00024 -0.00064
I15 0.00123 -0.00183 -0.00109
I16 0.00118 0.00058 -0.00028
I17 -0.00050 0.00181 0.00040
I18 -0.00075 -0.00285 -0.00069
I19 -0.00112 -0.00260 0.00026
I20 -0.00006 -0.00028 0.00023
Hg1 -0.00494 0.00032 0.00253
Hg2 0.00190 0.00051 -0.00009
Tl1 -0.00055 0.01619 0.00036
Tl2 -0.00103 -0.00780 -0.00109
Tl3 0.00008 0.00232 -0.00020
Tl4 0.00160 -0.00307 0.00169
Tl5 0.00026 -0.00067 -0.00018
Tl6 -0.00171 -0.00487 -0.00213
Tl7 0.00074 -0.00165 0.00108
Tl8 0.00105 0.00158 0.00143

Tl1 moved by 0.00000 0.01500 0.00000
Mg1 -0.00161 0.00220 -0.00063
Mg2 -0.00132 -0.00319 -0.00268
Mg3 0.00186 0.00208 0.00082
Mg4 0.00113 -0.00278 0.00325
Rb1 0.00069 0.00016 -0.00056
Rb2 -0.00067 0.00120 0.00051
I1 0.00080 -0.00059 -0.00130
I2 -0.00156 0.00066 0.00051
I3 -0.00105 -0.00169 0.00037
I4 0.00217 0.00414 -0.00032
I5 0.00046 0.00081 -0.00027
I6 0.00064 0.00109 0.00035
I7 -0.00244 0.00704 -0.00255
I8 -0.00169 0.00297 0.00287
I9 0.00015 -0.00023 -0.00087
I10 -0.00160 -0.00030 -0.00056
I11 -0.00051 0.00015 0.00089
I12 0.00134 -0.00001 0.00050
I13 0.00162 0.00103 -0.00081
I14 0.00020 -0.00235 -0.00025
I15 0.00094 0.00118 0.00064
I16 0.00090 -0.00130 -0.00041
I17 -0.00085 -0.00053 0.00141
I18 -0.00139 0.00412 0.00136
I19 -0.00100 0.00193 0.00022
I20 0.00011 -0.00232 0.00067
Hg1 0.00080 0.00106 0.00008
Hg2 0.00218 0.00086 -0.00249
Tl1 0.00076 -0.01853 0.00048
Tl2 -0.00181 0.00376 -0.00205
Tl3 -0.00019 -0.00424 -0.00046
Tl4 0.00124 -0.00097 0.00144
Tl5 -0.00026 0.00046 0.00017
Tl6 0.00173 0.00023 0.00217
Tl7 -0.00073 0.00306 -0.00106
Tl8 -0.00106 -0.00116 -0.00144

Tl2 moved by -0.01500 0.00000 0.00007
Mg1 -0.00983 0.00186 -0.00002
Mg2 -0.00117 0.00037 -0.00248
Mg3 0.00070 0.00081 0.00291
Mg4 0.00125 0.00043 0.00286
Rb1 -0.00121 0.00052 0.00010
Rb2 0.00025 0.00061 0.00078
I1 0.00093 0.00158 -0.00097
I2 -0.00138 0.00031 0.00074
I3 -0.00078 -0.00052 -0.00003
I4 0.00150 0.00089 -0.00055
I5 0.00096 0.00099 0.00066
I6 0.00093 0.00080 0.00031
I7 -0.00216 0.00305 -0.00085
I8 -0.00217 -0.00103 -0.00013
I9 0.00001 -0.00061 -0.00076
I10 -0.00517 0.00066 -0.00040
I11 -0.00062 -0.00065 0.00063
I12 0.00194 0.00081 0.00018
I13 0.00148 0.00042 -0.00068
I14 -0.00101 -0.00085 -0.00001
I15 0.00098 -0.00017 -0.00018
I16 0.00198 -0.00056 0.00051
I17 -0.00136 0.00034 0.00110
I18 -0.00107 0.00044 0.00044
I19 -0.00070 -0.00025 0.00005
I20 -0.00255 -0.00456 0.00095
Hg1 -0.00102 0.00161 0.00175
Hg2 0.00241 0.00056 -0.00109
Tl1 -0.00042 -0.00056 0.00010
Tl2 0.01816 -0.00112 0.00077
Tl3 -0.00020 -0.00114 -0.00036
Tl4 0.00018 -0.00208 -0.00334
Tl5 -0.00128 -0.00103 0.00014
Tl6 -0.00051 -0.00171 -0.00147
Tl7 -0.00014 0.00006 -0.00152
Tl8 0.00109 -0.00028 -0.00014

Tl2 moved by 0.01500 0.00000 -0.00007
Mg1 0.00646 0.00001 -0.00147
Mg2 -0.00103 0.00052 -0.00311
Mg3 0.00264 0.00106 -0.00141
Mg4 0.00095 0.00045 0.00274
Rb1 0.00120 -0.00063 -0.00011
Rb2 -0.00024 0.00128 -0.00077
I1 0.00031 -0.00023 -0.00085
I2 -0.00125 0.00029 0.00080
I3 -0.00129 -0.00019 0.00070
I4 0.00062 0.00031 -0.00002
I5 0.00036 -0.00027 -0.00083
I6 0.00095 0.00139 -0.00053
I7 0.00084 -0.00240 0.00105
I8 0.00027 0.00326 0.00037
I9 0.00087 -0.00072 -0.00053
I10 0.00290 0.00105 -0.00059
I11 -0.00027 -0.00068 0.00066
I12 0.00083 0.00088 0.00088
I13 0.00114 0.00019 -0.00086
I14 0.00096 -0.00176 -0.00091
I15 0.00120 -0.00043 -0.00030
I16 0.00011 -0.00016 -0.00122
I17 0.00001 0.00096 0.00070
I18 -0.00104 0.00075 0.00012
I19 -0.00147 -0.00035 0.00043
I20 0.00235 0.00179 -0.00003
Hg1 -0.00305 -0.00025 0.00084
Hg2 0.00169 0.00080 -0.00150
Tl1 0.00048 -0.00134 0.00050
Tl2 -0.02113 -0.00283 -0.00390
Tl3 0.00013 -0.00078 -0.00025
Tl4 0.00267 -0.00196 0.00640
Tl5 0.00127 0.00082 -0.00015
Tl6 0.00049 -0.00295 0.00147
Tl7 0.00012 0.00138 0.00153
Tl8 -0.00106 0.00073 0.00015

Tl2 moved by 0.00362 0.00000 -0.01456
Mg1 0.00066 0.00052 -0.00117
Mg2 -0.00101 0.00056 -0.00260
Mg3 0.00436 0.00121 -0.00677
Mg4 0.00141 0.00051 0.00280
Rb1 0.00067 -0.00038 0.00047
Rb2 0.00040 0.00151 -0.00116
I1 0.00054 0.00077 -0.00153
I2 -0.00131 0.00017 0.00032
I3 -0.00017 0.00019 -0.00249
I4 0.00125 0.00038 -0.00025
I5 0.00128 0.00099 0.00035
I6 0.00114 0.00078 0.00059
I7 -0.00105 0.00221 -0.00121
I8 -0.00165 -0.00048 -0.00020
I9 0.00036 -0.00055 -0.00081
I10 -0.00152 0.00086 -0.00028
I11 -0.00037 -0.00055 0.00077
I12 0.00197 0.00080 0.00158
I13 0.00126 0.00025 -0.00096
I14 0.00104 -0.00414 -0.00249
I15 0.00082 -0.00040 0.00016
I16 0.00063 -0.00030 0.00002
I17 -0.00017 0.00257 0.00003
I18 -0.00142 0.00081 0.00072
I19 -0.00091 -0.00030 0.00016
I20 0.00049 -0.00080 -0.00027
Hg1 -0.00115 -0.00090 0.00079
Hg2 0.00175 0.00095 -0.00269
Tl1 -0.00014 -0.00058 -0.00018
Tl2 -0.00382 -0.00193 0.01727
Tl3 -0.00005 -0.00104 -0.00047
Tl4 -0.00306 -0.00213 -0.00070
Tl5 0.00096 0.00030 0.00046
Tl6 -0.00141 -0.00175 -0.00085
Tl7 -0.00139 0.00009 -0.00055
Tl8 -0.00037 -0.00022 0.00113

Tl2 moved by -0.00362 0.00000 0.01456
Mg1 -0.00404 0.00134 -0.00039
Mg2 -0.00119 0.00033 -0.00299
Mg3 -0.00096 0.00067 0.00830
Mg4 0.00079 0.00037 0.00279
Rb1 -0.00066 0.00029 -0.00046
Rb2 -0.00041 0.00036 0.00115
I1 0.00079 0.00052 -0.00028
I2 -0.00132 0.00044 0.00122
I3 -0.00196 -0.00091 0.00360
I4 0.00087 0.00081 -0.00031
I5 0.00004 -0.00027 -0.00052
I6 0.00076 0.00141 -0.00081
I7 -0.00025 -0.00155 0.00138
I8 -0.00024 0.00271 0.00044
I9 0.00053 -0.00078 -0.00048
I10 -0.00127 0.00082 -0.00076
I11 -0.00052 -0.00078 0.00051
I12 0.00077 0.00088 -0.00054
I13 0.00137 0.00036 -0.00059
I14 -0.00100 0.00139 0.00136
I15 0.00135 -0.00020 -0.00064
I16 0.00147 -0.00042 -0.00070
I17 -0.00114 -0.00118 0.00164
I18 -0.00070 0.00040 -0.00015
I19 -0.00126 -0.00030 0.00033
I20 -0.00046 -0.00181 0.00116
Hg1 -0.00293 0.00229 0.00178
Hg2 0.00233 0.00042 0.00010
Tl1 0.00020 -0.00132 0.00078
Tl2 0.00097 -0.00207 -0.02041
Tl3 -0.00002 -0.00088 -0.00014
Tl4 0.00582 -0.00191 0.00382
Tl5 -0.00094 -0.00052 -0.00045
Tl6 0.00143 -0.00291 0.00084
Tl7 0.00141 0.00135 0.00053
Tl8 0.00037 0.00066 -0.00111

Tl2 moved by 0.00000 -0.01500 0.00000
Mg1 -0.00194 0.00475 -0.00088
Mg2 -0.00114 -0.00085 -0.00290
Mg3 0.00153 0.00509 0.00108
Mg4 0.00104 -0.00095 0.00266
Rb1 0.00063 -0.00025 -0.00053
Rb2 -0.00063 0.00070 0.00048
I1 -0.00040 -0.00154 -0.00083
I2 -0.00162 0.00139 0.00104
I3 -0.00109 -0.00102 0.00062
I4 0.00092 0.00162 -0.00055
I5 0.00065 0.00007 -0.00002
I6 0.00042 0.00105 0.00016
I7 0.00033 -0.00455 0.00104
I8 -0.00297 -0.00192 0.00116
I9 0.00050 0.00064 -0.00090
I10 -0.00115 0.00036 -0.00044
I11 -0.00049 0.00022 0.00109
I12 0.00142 0.00001 0.00046
I13 0.00168 0.00109 -0.00076
I14 0.00022 -0.00502 -0.00132
I15 0.00141 0.00090 -0.00018
I16 0.00101 -0.00129 -0.00034
I17 -0.00050 -0.00223 0.00048
I18 -0.00126 0.00157 0.00015
I19 -0.00148 0.00090 0.00029
I20 -0.00105 -0.00513 0.00050
Hg1 -0.00003 -0.00005 -0.00100
Hg2 0.00333 0.00025 -0.00108
Tl1 0.00044 -0.00674 0.00080
Tl2 -0.00065 0.01335 -0.00136
Tl3 0.00003 -0.00201 -0.00013
Tl4 0.00150 0.00180 0.00172
Tl5 -0.00015 -0.00095 0.00022
Tl6 0.00150 -0.00101 0.00184
Tl7 -0.00091 0.00169 -0.00112
Tl8 -0.00109 -0.00193 -0.00143

Tl2 moved by 0.00000 0.01500 0.00000
Mg1 -0.00144 -0.00290 -0.00065
Mg2 -0.00107 0.00174 -0.00270
Mg3 0.00184 -0.00324 0.00043
Mg4 0.00116 0.00184 0.00293
Rb1 -0.00062 0.00017 0.00052
Rb2 0.00062 0.00120 -0.00047
I1 0.00170 0.00289 -0.00099
I2 -0.00101 -0.00078 0.00051
I3 -0.00099 0.00032 0.00008
I4 0.00119 -0.00042 -0.00001
I5 0.00066 0.00063 -0.00016
I6 0.00148 0.00116 -0.00039
I7 -0.00148 0.00472 -0.00067
I8 0.00119 0.00442 -0.00086
I9 0.00041 -0.00197 -0.00038
I10 -0.00161 0.00132 -0.00060
I11 -0.00040 -0.00155 0.00020
I12 0.00134 0.00167 0.00058
I13 0.00095 -0.00048 -0.00078
I14 -0.00024 0.00234 0.00032
I15 0.00077 -0.00149 -0.00031
I16 0.00108 0.00057 -0.00035
I17 -0.00083 0.00360 0.00126
I18 -0.00085 -0.00038 0.00041
I19 -0.00070 -0.00149 0.00019
I20 0.00098 0.00245 0.00040
Hg1 -0.00410 0.00141 0.00363
Hg2 0.00075 0.00111 -0.00149
Tl1 -0.00037 0.00482 -0.00019
Tl2 -0.00236 -0.01711 -0.00194
Tl3 -0.00010 0.00010 -0.00048
Tl4 0.00138 -0.00584 0.00147
Tl5 0.00016 0.00071 -0.00022
Tl6 -0.00148 -0.00361 -0.00182
Tl7 0.00092 -0.00029 0.00113
Tl8 0.00108 0.00237 0.00141

Tl5 moved by -0.00951 -0.01160 0.00004
Mg1 0.00165 0.00160 -0.00041
Mg2 -0.00194 -0.00105 -0.00693
Mg3 0.00062 -0.00178 -0.00144
Mg4 0.00155 0.00051 0.00420
Rb1 0.00045 -0.00184 -0.00001
Rb2 -0.00009 0.00050 -0.00010
I1 -0.00077 -0.00058 -0.00095
I2 -0.00170 -0.00028 0.00036
I3 -0.00103 -0.00033 0.00102
I4 0.00063 0.00163 0.00022
I5 0.00049 0.00206 -0.00055
I6 0.00210 0.00069 -0.00021
I7 -0.00027 0.00163 0.00039
I8 0.00001 0.00097 -0.00051
I9 0.00132 -0.00078 -0.00001
I10 -0.00274 -0.00070 -0.00064
I11 -0.00047 -0.00084 0.00044
I12 0.00101 0.00046 0.00104
I13 0.00038 -0.00103 0.00014
I14 0.00050 -0.00001 -0.00064
I15 0.00108 -0.00149 -0.00011
I16 0.00076 -0.00054 -0.00079
I17 -0.00126 0.00091 0.00159
I18 -0.00102 0.00122 -0.00001
I19 -0.00166 -0.00145 0.00082
I20 -0.00022 -0.00080 0.00047
Hg1 -0.00293 0.00096 0.00168
Hg2 0.00023 0.00146 -0.00227
Tl1 0.00042 -0.00123 -0.00013
Tl2 -0.00295 -0.00276 -0.00100
Tl3 -0.00024 -0.00157 0.00103
Tl4 0.00132 -0.00256 0.00184
Tl5 0.00513 0.00969 0.00119
Tl6 0.00019 -0.00368 0.00016
Tl7 0.00054 0.00232 0.00016
Tl8 -0.00112 -0.00132 -0.00003

Tl5 moved by 0.00951 0.01160 -0.00004
Mg1 -0.00500 0.00029 -0.00113
Mg2 -0.00026 0.00194 0.00141
Mg3 0.00274 0.00362 0.00294
Mg4 0.00066 0.00036 0.00141
Rb1 -0.00046 0.00175 0.00001
Rb2 0.00010 0.00138 0.00010
I1 0.00217 0.00183 -0.00084
I2 -0.00095 0.00092 0.00118
I3 -0.00106 -0.00039 -0.00032
I4 0.00149 -0.00043 -0.00079
I5 0.00083 -0.00135 0.00038
I6 -0.00020 0.00150 -0.00001
I7 -0.00105 -0.00091 -0.00022
I8 -0.00190 0.00123 0.00073
I9 -0.00044 -0.00055 -0.00128
I10 -0.00006 0.00224 -0.00033
I11 -0.00042 -0.00049 0.00085
I12 0.00175 0.00116 -0.00002
I13 0.00242 0.00189 -0.00171
I14 -0.00055 -0.00259 -0.00026
I15 0.00109 0.00091 -0.00039
I16 0.00132 -0.00018 0.00010
I17 -0.00023 0.00033 0.00017
I18 -0.00110 -0.00001 0.00058
I19 -0.00050 0.00088 -0.00032
I20 0.00026 -0.00181 0.00043
Hg1 -0.00116 0.00040 0.00091
Hg2 0.00385 -0.00009 -0.00033
Tl1 -0.00035 -0.00069 0.00073
Tl2 0.00009 -0.00128 -0.00213
Tl3 0.00017 -0.00036 -0.00166
Tl4 0.00151 -0.00147 0.00130
Tl5 -0.00517 -0.00997 -0.00120
Tl6 -0.00019 -0.00097 -0.00016
Tl7 -0.00055 -0.00089 -0.00015
Tl8 0.00114 0.00177 0.00003

Tl5 moved by 0.00362 0.00000 -0.01456
Mg1 -0.00334 0.00211 -0.00147
Mg2 -0.00294 -0.00218 -0.00134
Mg3 0.00001 -0.00024 0.00007
Mg4 -0.00076 0.00310 0.00430
Rb1 -0.00019 -0.00005 0.00058
Rb2 -0.00010 0.00094 -0.00017
I1 0.00144 0.00023 -0.00106
I2 -0.00059 -0.00070 -0.00068
I3 -0.00099 -0.00038 0.00102
I4 0.00088 0.00120 -0.00009
I5 0.00054 0.00060 0.00006
I6 -0.00001 0.00097 0.00167
I7 -0.00078 0.00010 0.00025
I8 -0.00190 0.00123 0.00188
I9 0.00062 -0.00049 -0.00072
I10 -0.00095 0.00155 -0.00094
I11 -0.00028 -0.00084 0.00057
I12 0.00182 0.00007 0.00005
I13 0.00205 0.00134 -0.00221
I14 0.00017 -0.00102 -0.00067
I15 0.00112 -0.00035 -0.00277
I16 0.00109 -0.00033 0.00033
I17 0.00008 0.00104 0.00074
I18 -0.00124 -0.00001 0.00048
I19 -0.00102 -0.00019 -0.00203
I20 0.00021 -0.00159 0.00023
Hg1 -0.00170 0.00029 -0.00065
Hg2 0.00240 0.00106 -0.00323
Tl1 0.00090 -0.00118 -0.00069
Tl2 -0.00097 -0.00177 -0.00124
Tl3 0.00084 -0.00071 -0.00128
Tl4 0.00187 -0.00227 0.00190
Tl5 -0.00009 -0.00013 0.01105
Tl6 0.00025 -0.00232 -0.00126
Tl7 0.00125 0.00070 -0.00295
Tl8 0.00030 0.00022 0.00027

Tl6 moved by -0.00951 -0.01160 0.00004
Mg1 -0.00310 0.00071 0.00216
Mg2 -0.00167 -0.00056 -0.00290
Mg3 0.00275 0.00172 0.00162
Mg4 -0.00073 -0.00335 0.00378
Rb1 0.00077 0.00087 0.00038
Rb2 -0.00172 0.00194 -0.00001
I1 0.00102 0.00096 -0.00111
I2 -0.00122 0.00106 0.00051
I3 -0.00120 -0.00089 -0.00002
I4 0.00221 -0.00028 -0.00113
I5 0.00144 -0.00183 0.00159
I6 0.00133 0.00198 0.00013
I7 -0.00341 -0.00230 -0.00296
I8 -0.00126 0.00167 -0.00036
I9 0.00070 -0.00020 -0.00051
I10 -0.00237 0.00044 0.00019
I11 0.00038 0.00001 0.00089
I12 0.00049 0.00064 -0.00007
I13 0.00147 0.00062 -0.00072
I14 0.00023 -0.00230 -0.00027
I15 0.00034 0.00181 0.00018
I16 -0.00215 -0.00116 -0.00092
I17 -0.00073 0.00061 0.00095
I18 -0.00445 -0.00189 0.00287
I19 -0.00089 0.00067 -0.00002
I20 0.00063 -0.00227 0.00024
Hg1 -0.00238 0.00072 0.00128
Hg2 0.00153 -0.00090 -0.00155
Tl1 0.00044 -0.00402 -0.00052
Tl2 -0.00126 -0.00007 -0.00199
Tl3 0.00141 -0.00184 0.00033
Tl4 0.00062 -0.00196 -0.00001
Tl5 0.00019 -0.00147 0.00021
Tl6 0.01017 0.01615 -0.00090
Tl7 0.00191 -0.00549 0.00007
Tl8 -0.00151 0.00019 -0.00142

Tl6 moved by 0.00951 0.01160 -0.00004
Mg1 -0.00026 0.00116 -0.00374
Mg2 -0.00054 0.00147 -0.00269
Mg3 0.00063 0.00014 -0.00010
Mg4 0.00291 0.00421 0.00183
Rb1 -0.00076 -0.00096 -0.00038
Rb2 0.00171 -0.00006 0.00001
I1 0.00033 0.00032 -0.00069
I2 -0.00140 -0.00045 0.00103
I3 -0.00090 0.00018 0.00071
I4 -0.00008 0.00148 0.00056
I5 -0.00010 0.00255 -0.00176
I6 0.00056 0.00021 -0.00036
I7 0.00195 0.00292 0.00292
I8 -0.00063 0.00053 0.00058
I9 0.00020 -0.00113 -0.00078
I10 -0.00036 0.00127 -0.00128
I11 -0.00127 -0.00134 0.00040
I12 0.00227 0.00106 0.00113
I13 0.00115 -0.00001 -0.00083
I14 -0.00027 -0.00031 -0.00063
I15 0.00184 -0.00241 -0.00066
I16 0.00448 0.00056 0.00025
I17 -0.00062 0.00067 0.00087
I18 0.00210 0.00281 -0.00210
I19 -0.00129 -0.00128 0.00051
I20 -0.00059 -0.00032 0.00067
Hg1 -0.00171 0.00064 0.00131
Hg2 0.00256 0.00228 -0.00104
Tl1 -0.00037 0.00208 0.00111
Tl2 -0.00158 -0.00396 -0.00114
Tl3 -0.00146 -0.00007 -0.00093
Tl4 0.00222 -0.00209 0.00316
Tl5 -0.00019 0.00124 -0.00021
Tl6 -0.01004 -0.02070 0.00094
Tl7 -0.00197 0.00703 -0.00007
Tl8 0.00150 0.00027 0.00141

Tl6 moved by 0.00362 0.00000 -0.01456
Mg1 0.00097 0.00165 -0.00055
Mg2 -0.00005 -0.00164 -0.00442
Mg3 0.00430 0.00022 0.00094
Mg4 0.00215 0.00253 0.00118
Rb1 0.00065 -0.00005 -0.00252
Rb2 0.00033 0.00095 0.00118
I1 0.00049 0.00045 -0.00057
I2 -0.00131 0.00030 0.00152
I3 -0.00006 -0.00077 -0.00095
I4 0.00298 -0.00088 -0.00170
I5 -0.00028 0.00106 -0.00233
I6 0.00110 0.00091 -0.00051
I7 -0.00172 -0.00042 -0.00230
I8 -0.00079 0.00129 -0.00030
I9 0.00014 -0.00033 -0.00042
I10 -0.00179 0.00029 -0.00163
I11 -0.00076 -0.00100 0.00087
I12 0.00095 0.00146 -0.00046
I13 0.00131 0.00030 -0.00002
I14 -0.00017 -0.00129 0.00015
I15 0.00132 -0.00117 -0.00039
I16 0.00205 0.00008 -0.00165
I17 -0.00085 0.00083 0.00125
I18 0.00078 0.00196 -0.00110
I19 -0.00085 0.00058 0.00009
I20 -0.00014 -0.00131 0.00105
Hg1 -0.00213 0.00025 0.00169
Hg2 0.00196 0.00111 -0.00090
Tl1 -0.00041 -0.00263 0.00154
Tl2 -0.00274 -0.00060 -0.00238
Tl3 -0.00048 0.00071 0.00093
Tl4 0.00012 -0.00343 0.00075
Tl5 0.00016 -0.00010 -0.00128
Tl6 -0.00520 -0.00220 0.01322
Tl7 -0.00055 0.00068 0.00286
Tl8 -0.00147 0.00022 -0.00282

Tl7 moved by -0.00951 -0.01160 0.00004
Mg1 -0.00088 0.00202 0.00030
Mg2 -0.00319 -0.00293 -0.00195
Mg3 -0.00019 0.00114 0.00399
Mg4 0.00077 -0.00074 0.00264
Rb1 0.00011 -0.00078 0.00013
Rb2 -0.00059 0.00015 -0.00002
I1 0.00074 -0.00028 -0.00106
I2 -0.00144 0.00047 0.00083
I3 -0.00424 -0.00221 -0.00021
I4 0.00041 0.00259 0.00017
I5 0.00004 0.00140 -0.00065
I6 -0.00061 -0.00165 -0.00491
I7 -0.00039 0.00158 0.00067
I8 0.00030 -0.00012 0.00051
I9 0.00108 -0.00039 -0.00072
I10 -0.00214 -0.00012 -0.00190
I11 -0.00022 -0.00022 0.00075
I12 0.00018 -0.00063 0.00249
I13 0.00150 0.00080 -0.00123
I14 0.00046 -0.00088 -0.00079
I15 0.00258 -0.00127 -0.00140
I16 0.00097 -0.00101 -0.00074
I17 -0.00007 -0.00045 0.00088
I18 -0.00086 0.00166 0.00004
I19 -0.00386 -0.00377 0.00312
I20 0.00004 -0.00128 0.00051
Hg1 -0.00371 0.00219 0.00175
Hg2 -0.00127 0.00076 -0.00080
Tl1 0.00105 -0.00232 0.00063
Tl2 -0.00201 -0.00182 -0.00314
Tl3 0.00014 -0.00324 -0.00076
Tl4 0.00185 -0.00067 0.00126
Tl5 0.00054 0.00149 0.00096
Tl6 0.00197 -0.00864 0.00012
Tl7 0.01120 0.01966 -0.00133
Tl8 -0.00028 -0.00049 -0.00012

Tl7 moved by 0.00951 0.01160 -0.00004
Mg1 -0.00252 -0.00016 -0.00182
Mg2 0.00101 0.00384 -0.00365
Mg3 0.00355 0.00073 -0.00240
Mg4 0.00145 0.00161 0.00296
Rb1 -0.00011 0.00070 -0.00013
Rb2 0.00058 0.00174 0.00002
I1 0.00060 0.00157 -0.00076
I2 -0.00119 0.00014 0.00072
I3 0.00190 0.00137 0.00089
I4 0.00170 -0.00139 -0.00073
I5 0.00127 -0.00069 0.00047
I6 0.00265 0.00395 0.00490
I7 -0.00093 -0.00087 -0.00049
I8 -0.00221 0.00231 -0.00027
I9 -0.00020 -0.00094 -0.00057
I10 -0.00062 0.00179 0.00083
I11 -0.00067 -0.00110 0.00054
I12 0.00256 0.00228 -0.00138
I13 0.00112 -0.00019 -0.00031
I14 -0.00051 -0.00172 -0.00011
I15 -0.00042 0.00067 0.00093
I16 0.00113 0.00028 0.00005
I17 -0.00128 0.00174 0.00093
I18 -0.00125 -0.00045 0.00052
I19 0.00190 0.00348 -0.00286
I20 0.00000 -0.00133 0.00039
Hg1 -0.00035 -0.00081 0.00081
Hg2 0.00538 0.00059 -0.00178
Tl1 -0.00100 0.00040 -0.00002
Tl2 -0.00082 -0.00220 -0.00001
Tl3 -0.00021 0.00133 0.00016
Tl4 0.00099 -0.00337 0.00186
Tl5 -0.00055 -0.00172 -0.00097
Tl6 -0.00191 0.00388 -0.00012
Tl7 -0.01134 -0.01837 0.00129
Tl8 0.00028 0.00093 0.00012

Tl7 moved by 0.00362 0.00000 -0.01456
Mg1 0.00191 0.00007 -0.00082
Mg2 0.00023 0.00244 -0.00434
Mg3 0.00522 0.00178 0.00068
Mg4 0.00243 -0.00156 0.00126
Rb1 0.00017 -0.00005 -0.00093
Rb2 0.00021 0.00095 0.00023
I1 0.00048 0.00062 -0.00043
I2 -0.00147 0.00045 0.00159
I3 -0.00036 -0.00008 -0.00117
I4 0.00132 -0.00031 -0.00068
I5 0.00074 0.00027 -0.00034
I6 0.00101 -0.00035 -0.00467
I7 -0.00057 0.00044 -0.00017
I8 -0.00098 0.00261 -0.00456
I9 0.00034 -0.00106 -0.00066
I10 -0.00159 -0.00029 -0.00377
I11 -0.00055 -0.00027 0.00062
I12 0.00114 0.00185 -0.00246
I13 0.00115 0.00016 0.00004
I14 -0.00031 -0.00161 -0.00011
I15 0.00260 -0.00248 -0.00148
I16 0.00174 -0.00066 -0.00188
I17 -0.00086 0.00066 0.00138
I18 -0.00080 0.00150 -0.00011
I19 0.00052 0.00202 -0.00104
I20 -0.00027 -0.00099 0.00079
Hg1 -0.00351 0.00038 0.00400
Hg2 0.00057 0.00097 0.00140
Tl1 -0.00037 -0.00010 0.00103
Tl2 -0.00288 -0.00289 -0.00211
Tl3 -0.00044 -0.00182 0.00043
Tl4 -0.00002 -0.00115 0.00101
Tl5 0.00001 -0.00010 -0.00325
Tl6 -0.00062 -0.00230 0.00284
Tl7 -0.00621 0.00065 0.01823
Tl8 0.00004 0.00022 -0.00054

Tl8 moved by -0.00951 -0.01160 0.00004
Mg1 -0.00191 -0.00009 -0.00092
Mg2 -0.00325 0.00007 0.00080
Mg3 0.00012 -0.00194 0.00160
Mg4 0.00206 0.00117 0.00381
Rb1 -0.00147 0.00098 0.00001
Rb2 0.00049 0.00200 0.00034
I1 0.00067 0.00132 -0.00090
I2 -0.00112 -0.00040 0.00046
I3 -0.00076 0.00033 -0.00003
I4 0.00179 -0.00051 -0.00059
I5 0.00075 -0.00128 0.00058
I6 0.00086 0.00159 0.00003
I7 -0.00174 -0.00143 -0.00060
I8 -0.00120 0.00167 0.00024
I9 -0.00098 -0.00219 0.00175
I10 -0.00122 0.00141 -0.00047
I11 -0.00119 -0.00161 -0.00094
I12 0.00191 0.00137 0.00057
I13 -0.00077 -0.00097 -0.00145
I14 -0.00173 -0.00233 0.00091
I15 0.00112 -0.00009 -0.00007
I16 0.00115 0.00003 -0.00017
I17 -0.00064 0.00200 0.00093
I18 -0.00101 -0.00031 0.00042
I19 -0.00051 0.00030 -0.00016
I20 0.00056 -0.00174 -0.00003
Hg1 -0.00166 -0.00048 0.00137
Hg2 0.00221 0.00016 -0.00128
Tl1 0.00039 0.00076 -0.00013
Tl2 -0.00113 -0.00435 -0.00208
Tl3 -0.00072 -0.00055 -0.00224
Tl4 0.00249 -0.00300 0.00194
Tl5 -0.00113 -0.00166 -0.00009
Tl6 -0.00150 -0.00236 -0.00132
Tl7 -0.00028 0.00000 -0.00004
Tl8 0.00934 0.01211 -0.00224

Tl8 moved by 0.00951 0.01160 -0.00004
Mg1 -0.00145 0.00194 -0.00061
Mg2 0.00104 0.00081 -0.00634
Mg3 0.00327 0.00384 -0.00009
Mg4 0.00011 -0.00029 0.00179
Rb1 0.00148 -0.00107 -0.00001
Rb2 -0.00050 -0.00013 -0.00035
I1 0.00068 -0.00003 -0.00092
I2 -0.00148 0.00100 0.00109
I3 -0.00133 -0.00105 0.00072
I4 0.00033 0.00171 0.00002
I5 0.00055 0.00199 -0.00077
I6 0.00103 0.00061 -0.00025
I7 0.00053 0.00222 0.00091
I8 -0.00070 0.00052 -0.00002
I9 0.00185 0.00082 -0.00295
I10 -0.00155 0.00028 -0.00058
I11 0.00031 0.00026 0.00219
I12 0.00085 0.00031 0.00047
I13 0.00315 0.00144 -0.00012
I14 0.00182 -0.00011 -0.00193
I15 0.00106 -0.00051 -0.00041
I16 0.00094 -0.00075 -0.00052
I17 -0.00071 -0.00073 0.00088
I18 -0.00111 0.00151 0.00015
I19 -0.00167 -0.00089 0.00064
I20 -0.00052 -0.00087 0.00093
Hg1 -0.00243 0.00185 0.00122
Hg2 0.00188 0.00122 -0.00131
Tl1 -0.00033 -0.00269 0.00072
Tl2 -0.00171 0.00034 -0.00104
Tl3 0.00067 -0.00135 0.00162
Tl4 0.00034 -0.00104 0.00119
Tl5 0.00112 0.00143 0.00009
Tl6 0.00151 -0.00228 0.00134
Tl7 0.00028 0.00142 0.00004
Tl8 -0.00931 -0.01175 0.00216

Tl8 moved by 0.00362 0.00000 -0.01456
Mg1 -0.00077 -0.00060 -0.00208
Mg2 0.00289 0.00141 -0.00262
Mg3 0.00259 0.00246 -0.00055
Mg4 0.00515 -0.00053 0.00302
Rb1 0.00032 -0.00005 0.00100
Rb2 0.00057 0.00095 -0.00232
I1 0.00068 0.00119 -0.00103
I2 -0.00084 0.00008 -0.00093
I3 -0.00100 -0.00052 0.00103
I4 0.00075 0.00078 0.00036
I5 0.00103 0.00022 -0.00053
I6 0.00088 0.00158 0.00025
I7 -0.00022 0.00053 -0.00026
I8 -0.00102 0.00063 0.00048
I9 0.00051 0.00042 -0.00414
I10 -0.00154 0.00110 -0.00030
I11 -0.00034 -0.00191 -0.00317
I12 0.00122 0.00058 0.00074
I13 0.00177 0.00052 -0.00246
I14 0.00080 -0.00092 -0.00116
I15 0.00079 0.00008 -0.00004
I16 0.00109 -0.00019 0.00034
I17 -0.00067 0.00010 0.00079
I18 -0.00137 0.00041 0.00092
I19 -0.00138 -0.00067 0.00045
I20 0.00080 -0.00161 -0.00024
Hg1 -0.00207 0.00259 0.00037
Hg2 0.00201 -0.00125 -0.00222
Tl1 -0.00182 0.00018 -0.00041
Tl2 -0.00182 -0.00314 -0.00045
Tl3 -0.00191 -0.00210 -0.00101
Tl4 0.00103 -0.00090 0.00268
Tl5 0.00038 -0.00010 0.00029
Tl6 -0.00160 -0.00232 -0.00285
Tl7 -0.00008 0.00071 -0.00057
Tl8 -0.00684 0.00030 0.01661
```

### The stretched cell

Its vectors, as rows in Å, are:

```
-10.5635    0.0000    0.0142
  2.5248    0.0000  -10.2732
  0.0000  -12.9350    0.0000
```

It returned this stress in GPa, positive in tension:

```
0.1833  0.0000  0.0044
0.0000  0.1822  0.0000
0.0044  0.0000  0.1852
```

So its pressure is -0.1841 GPa from the relaxed cell's 0.0005, at a volume +1.20% from it. The largest force left on an atom is 3.0 meV/Å. Its displaced cells returned these forces in eV/Å, with the shifts in Å:

```
at rest
Mg1 -0.00164 0.00095 -0.00082
Mg2 -0.00113 0.00043 -0.00273
Mg3 0.00164 0.00095 0.00082
Mg4 0.00113 0.00043 0.00273
Rb1 0.00000 -0.00002 0.00000
Rb2 0.00000 0.00095 0.00000
I1 0.00068 0.00068 -0.00090
I2 -0.00133 0.00026 0.00085
I3 -0.00104 -0.00036 0.00029
I4 0.00109 0.00063 -0.00030
I5 0.00066 0.00035 -0.00008
I6 0.00101 0.00112 -0.00010
I7 -0.00066 0.00035 0.00008
I8 -0.00101 0.00112 0.00010
I9 0.00048 -0.00068 -0.00065
I10 -0.00141 0.00086 -0.00054
I11 -0.00048 -0.00068 0.00065
I12 0.00141 0.00086 0.00054
I13 0.00133 0.00026 -0.00085
I14 -0.00001 -0.00133 -0.00047
I15 0.00108 -0.00032 -0.00026
I16 0.00104 -0.00036 -0.00029
I17 -0.00068 0.00068 0.00090
I18 -0.00109 0.00063 0.00030
I19 -0.00108 -0.00032 0.00026
I20 0.00001 -0.00133 0.00047
Hg1 -0.00208 0.00069 0.00132
Hg2 0.00208 0.00069 -0.00132
Tl1 0.00011 -0.00100 0.00042
Tl2 -0.00148 -0.00199 -0.00165
Tl3 -0.00011 -0.00100 -0.00042
Tl4 0.00148 -0.00199 0.00165
Tl5 0.00000 -0.00012 0.00000
Tl6 0.00000 -0.00231 0.00000
Tl7 0.00000 0.00072 0.00000
Tl8 0.00000 0.00023 0.00000

Mg1 moved by -0.01500 0.00000 0.00002
Mg1 0.08062 0.00535 -0.01343
Mg2 -0.00019 0.00043 -0.00357
Mg3 0.00130 0.00094 -0.00034
Mg4 0.00071 0.00051 0.00281
Rb1 0.00107 -0.00168 -0.00081
Rb2 -0.00023 0.00147 -0.00106
I1 -0.01500 -0.02150 0.01115
I2 -0.00102 0.00008 0.00083
I3 -0.00053 -0.00026 0.00090
I4 0.00056 0.00072 -0.00014
I5 0.00008 0.00002 -0.00127
I6 0.00078 0.00109 -0.00068
I7 0.00042 0.00095 0.00011
I8 0.00015 0.00116 -0.00034
I9 0.00072 -0.00078 -0.00045
I10 -0.04737 -0.00035 -0.01161
I11 -0.00029 -0.00078 0.00053
I12 0.00115 0.00087 0.00104
I13 0.00082 0.00005 -0.00103
I14 0.00061 -0.00115 -0.00031
I15 0.00155 -0.00079 -0.00018
I16 -0.00076 -0.00035 0.00088
I17 -0.00021 0.00043 0.00127
I18 -0.00087 0.00092 0.00015
I19 -0.00176 -0.00089 0.00049
I20 -0.01118 0.01673 0.00773
Hg1 -0.00393 -0.00038 0.00032
Hg2 0.00221 0.00091 -0.00151
Tl1 0.00006 -0.00108 0.00043
Tl2 -0.00950 -0.00226 -0.00135
Tl3 0.00006 -0.00082 -0.00012
Tl4 0.00055 -0.00182 0.00414
Tl5 0.00179 0.00260 -0.00121
Tl6 -0.00024 -0.00392 0.00262
Tl7 -0.00075 0.00248 0.00344
Tl8 -0.00140 0.00112 0.00058

Mg1 moved by 0.01500 0.00000 -0.00002
Mg1 -0.08089 -0.00352 0.01347
Mg2 -0.00207 0.00043 -0.00190
Mg3 0.00197 0.00097 0.00200
Mg4 0.00155 0.00035 0.00266
Rb1 -0.00106 0.00163 0.00080
Rb2 0.00023 0.00042 0.00106
I1 0.01643 0.02348 -0.01330
I2 -0.00164 0.00043 0.00087
I3 -0.00156 -0.00046 -0.00034
I4 0.00161 0.00055 -0.00046
I5 0.00124 0.00068 0.00111
I6 0.00122 0.00115 0.00047
I7 -0.00174 -0.00025 0.00005
I8 -0.00215 0.00107 0.00055
I9 0.00024 -0.00059 -0.00085
I10 0.04126 0.00203 0.00975
I11 -0.00067 -0.00059 0.00077
I12 0.00167 0.00085 0.00005
I13 0.00184 0.00046 -0.00068
I14 -0.00062 -0.00152 -0.00062
I15 0.00061 0.00015 -0.00034
I16 0.00284 -0.00035 -0.00179
I17 -0.00114 0.00093 0.00053
I18 -0.00130 0.00034 0.00045
I19 -0.00041 0.00025 0.00003
I20 0.01127 -0.01993 -0.00704
Hg1 -0.00023 0.00176 0.00231
Hg2 0.00194 0.00045 -0.00112
Tl1 0.00015 -0.00093 0.00042
Tl2 0.00658 -0.00171 -0.00197
Tl3 -0.00027 -0.00118 -0.00072
Tl4 0.00242 -0.00215 -0.00086
Tl5 -0.00178 -0.00283 0.00120
Tl6 0.00024 -0.00071 -0.00260
Tl7 0.00075 -0.00102 -0.00341
Tl8 0.00139 -0.00064 -0.00058

Mg1 moved by 0.00358 0.00000 -0.01457
Mg1 -0.03436 -0.00902 0.07600
Mg2 -0.00216 0.00060 -0.00204
Mg3 0.00057 0.00083 0.00022
Mg4 0.00122 0.00049 0.00234
Rb1 -0.00100 -0.00063 -0.00048
Rb2 -0.00107 0.00260 0.00086
I1 0.01626 0.02589 -0.01638
I2 -0.00136 0.00021 0.00102
I3 -0.00059 -0.00020 0.00033
I4 0.00140 0.00042 -0.00083
I5 0.00043 -0.00024 0.00115
I6 0.00082 0.00197 0.00031
I7 -0.00165 0.00063 -0.00078
I8 -0.00147 0.00101 -0.00108
I9 0.00036 -0.00047 -0.00106
I10 0.00047 0.00079 -0.00185
I11 -0.00049 -0.00032 0.00107
I12 0.00199 0.00080 0.00130
I13 0.00148 0.00014 -0.00056
I14 0.00001 -0.00144 0.00011
I15 0.00080 -0.00002 0.00009
I16 0.00096 0.00394 -0.04508
I17 -0.00047 0.00089 0.00132
I18 -0.00133 0.00023 0.00054
I19 -0.00072 0.00008 -0.00037
I20 0.00992 -0.01955 -0.00812
Hg1 -0.00162 0.00090 0.00384
Hg2 0.00098 -0.00256 -0.00240
Tl1 0.00037 -0.00111 0.00062
Tl2 0.00115 -0.00204 -0.00193
Tl3 -0.00003 -0.00098 -0.00045
Tl4 0.00370 -0.00233 -0.00590
Tl5 -0.00177 0.00074 -0.00072
Tl6 0.00296 -0.00060 0.00030
Tl7 0.00339 -0.00104 -0.00005
Tl8 0.00085 -0.00060 -0.00131

Mg1 moved by -0.00358 0.00000 0.01457
Mg1 0.03009 0.01089 -0.08094
Mg2 -0.00010 0.00026 -0.00343
Mg3 0.00269 0.00108 0.00143
Mg4 0.00104 0.00037 0.00313
Rb1 0.00099 0.00059 0.00049
Rb2 0.00107 -0.00072 -0.00086
I1 -0.01448 -0.02372 0.01446
I2 -0.00130 0.00030 0.00069
I3 -0.00149 -0.00052 0.00026
I4 0.00078 0.00085 0.00024
I5 0.00090 0.00094 -0.00132
I6 0.00119 0.00026 -0.00053
I7 0.00033 0.00007 0.00095
I8 -0.00054 0.00123 0.00130
I9 0.00060 -0.00090 -0.00024
I10 -0.00299 0.00093 0.00084
I11 -0.00047 -0.00105 0.00022
I12 0.00085 0.00091 -0.00020
I13 0.00119 0.00037 -0.00115
I14 -0.00002 -0.00123 -0.00105
I15 0.00136 -0.00062 -0.00062
I16 0.00110 -0.00494 0.04787
I17 -0.00088 0.00047 0.00048
I18 -0.00084 0.00103 0.00005
I19 -0.00144 -0.00072 0.00089
I20 -0.00966 0.01638 0.00906
Hg1 -0.00253 0.00047 -0.00122
Hg2 0.00318 0.00394 -0.00022
Tl1 -0.00015 -0.00090 0.00023
Tl2 -0.00410 -0.00193 -0.00137
Tl3 -0.00019 -0.00102 -0.00040
Tl4 -0.00071 -0.00164 0.00916
Tl5 0.00177 -0.00098 0.00073
Tl6 -0.00298 -0.00403 -0.00031
Tl7 -0.00341 0.00250 0.00005
Tl8 -0.00085 0.00108 0.00131

Mg1 moved by 0.00000 -0.01500 0.00000
Mg1 0.00141 0.07609 -0.00885
Mg2 -0.00129 -0.00230 -0.00276
Mg3 0.00166 0.00163 0.00096
Mg4 0.00131 -0.00010 0.00270
Rb1 -0.00161 -0.00101 -0.00120
Rb2 0.00070 0.00006 0.00175
I1 -0.02048 -0.03665 0.01815
I2 -0.00189 0.00104 0.00082
I3 -0.00112 -0.00094 0.00019
I4 0.00129 0.00224 -0.00047
I5 0.00056 0.00005 0.00097
I6 0.00122 0.00033 -0.00031
I7 -0.00159 0.00012 -0.00009
I8 -0.00006 0.00088 0.00020
I9 0.00050 0.00024 -0.00080
I10 -0.00194 -0.00122 -0.00071
I11 -0.00060 -0.00001 0.00112
I12 0.00143 0.00022 0.00056
I13 0.00151 0.00123 -0.00094
I14 -0.00011 -0.00199 -0.00040
I15 0.00121 0.00017 -0.00030
I16 0.00112 -0.00247 0.00299
I17 -0.00075 -0.00024 0.00098
I18 -0.00110 0.00100 0.00032
I19 -0.00113 0.00129 0.00032
I20 0.01675 -0.03552 -0.01251
Hg1 -0.00403 -0.00058 -0.00063
Hg2 0.00222 0.00096 -0.00216
Tl1 0.00013 -0.00223 0.00048
Tl2 -0.00052 0.00178 -0.00183
Tl3 -0.00027 -0.00210 -0.00034
Tl4 0.00161 0.00216 0.00138
Tl5 0.00255 -0.00142 0.00177
Tl6 -0.00078 -0.00193 0.00053
Tl7 0.00067 0.00150 -0.00070
Tl8 0.00144 -0.00226 -0.00118

Mg1 moved by 0.00000 0.01500 0.00000
Mg1 -0.00744 -0.07414 0.00947
Mg2 -0.00096 0.00316 -0.00272
Mg3 0.00162 0.00027 0.00069
Mg4 0.00095 0.00096 0.00276
Rb1 0.00160 0.00096 0.00119
Rb2 -0.00069 0.00183 -0.00174
I1 0.02309 0.03947 -0.02107
I2 -0.00077 -0.00053 0.00089
I3 -0.00096 0.00022 0.00038
I4 0.00088 -0.00097 -0.00013
I5 0.00076 0.00065 -0.00113
I6 0.00079 0.00190 0.00010
I7 0.00026 0.00057 0.00025
I8 -0.00195 0.00136 0.00000
I9 0.00046 -0.00161 -0.00050
I10 -0.00059 0.00294 -0.00031
I11 -0.00037 -0.00136 0.00018
I12 0.00140 0.00150 0.00053
I13 0.00116 -0.00072 -0.00076
I14 0.00010 -0.00069 -0.00054
I15 0.00096 -0.00080 -0.00022
I16 0.00097 0.00180 -0.00385
I17 -0.00060 0.00161 0.00083
I18 -0.00107 0.00026 0.00027
I19 -0.00103 -0.00195 0.00020
I20 -0.01557 0.03131 0.01255
Hg1 -0.00011 0.00196 0.00326
Hg2 0.00193 0.00041 -0.00045
Tl1 0.00008 0.00023 0.00037
Tl2 -0.00243 -0.00574 -0.00147
Tl3 0.00006 0.00010 -0.00050
Tl4 0.00136 -0.00612 0.00190
Tl5 -0.00257 0.00117 -0.00179
Tl6 0.00078 -0.00267 -0.00052
Tl7 -0.00067 -0.00008 0.00070
Tl8 -0.00145 0.00274 0.00119

Mg2 moved by -0.01500 0.00000 0.00002
Mg1 -0.00071 0.00079 -0.00165
Mg2 0.08412 0.00966 -0.01017
Mg3 0.00122 0.00077 0.00082
Mg4 0.00074 0.00064 0.00154
Rb1 -0.00029 0.00060 -0.00111
Rb2 0.00112 -0.00087 -0.00090
I1 0.00004 0.00043 -0.00072
I2 -0.00080 0.00007 0.00157
I3 -0.00032 -0.00057 0.00042
I4 -0.00930 0.01826 0.00741
I5 0.00014 0.00011 -0.00120
I6 0.00014 0.00149 -0.00031
I7 0.00071 0.00106 0.00023
I8 -0.00024 0.00020 0.00021
I9 -0.04796 -0.00463 -0.01320
I10 -0.00119 0.00102 -0.00035
I11 -0.00071 -0.00101 0.00117
I12 0.00158 0.00102 0.00031
I13 0.00019 0.00005 -0.00067
I14 0.00026 -0.00089 -0.00062
I15 0.00154 -0.00076 -0.00003
I16 0.00072 -0.00056 -0.00043
I17 -0.00053 0.00075 0.00098
I18 -0.00047 0.00085 0.00048
I19 -0.01701 -0.02239 0.01039
I20 -0.00056 -0.00111 0.00061
Hg1 -0.00308 0.00479 -0.00011
Hg2 0.00423 0.00054 -0.00084
Tl1 -0.00790 -0.00079 0.00072
Tl2 -0.00154 -0.00204 -0.00157
Tl3 -0.00088 -0.00097 0.00165
Tl4 0.00163 -0.00194 0.00199
Tl5 -0.00031 -0.00089 -0.00197
Tl6 -0.00185 -0.00150 0.00060
Tl7 -0.00190 -0.00042 0.00089
Tl8 -0.00087 -0.00178 0.00385

Mg2 moved by 0.01500 0.00000 -0.00002
Mg1 -0.00258 0.00112 0.00001
Mg2 -0.08952 -0.00882 0.00268
Mg3 0.00206 0.00113 0.00083
Mg4 0.00154 0.00022 0.00391
Rb1 0.00029 -0.00063 0.00110
Rb2 -0.00113 0.00277 0.00091
I1 0.00131 0.00094 -0.00108
I2 -0.00187 0.00044 0.00016
I3 -0.00177 -0.00015 0.00016
I4 0.01138 -0.01648 -0.00774
I5 0.00119 0.00059 0.00105
I6 0.00188 0.00074 0.00009
I7 -0.00204 -0.00037 -0.00008
I8 -0.00178 0.00204 -0.00001
I9 0.05242 0.00353 0.01290
I10 -0.00164 0.00069 -0.00073
I11 -0.00024 -0.00036 0.00013
I12 0.00124 0.00069 0.00078
I13 0.00250 0.00045 -0.00067
I14 -0.00028 -0.00178 -0.00031
I15 0.00062 0.00013 -0.00050
I16 0.00136 -0.00016 -0.00014
I17 -0.00083 0.00062 0.00082
I18 -0.00171 0.00041 0.00011
I19 0.01458 0.02096 -0.00948
I20 0.00058 -0.00156 0.00033
Hg1 -0.00107 -0.00344 0.00275
Hg2 -0.00009 0.00084 -0.00179
Tl1 0.00807 -0.00121 0.00015
Tl2 -0.00142 -0.00194 -0.00172
Tl3 0.00066 -0.00104 -0.00249
Tl4 0.00133 -0.00204 0.00131
Tl5 0.00032 0.00064 0.00196
Tl6 0.00186 -0.00312 -0.00061
Tl7 0.00191 0.00187 -0.00090
Tl8 0.00087 0.00227 -0.00388

Mg2 moved by 0.00358 0.00000 -0.01457
Mg1 -0.00268 0.00098 -0.00013
Mg2 -0.02742 -0.00241 0.07807
Mg3 0.00181 0.00103 0.00045
Mg4 0.00009 0.00037 0.00212
Rb1 -0.00118 0.00185 0.00085
Rb2 -0.00096 0.00041 -0.00054
I1 0.00096 0.00103 -0.00148
I2 -0.00056 0.00039 0.00061
I3 -0.00136 -0.00038 0.00044
I4 0.01078 -0.01676 -0.00912
I5 0.00050 -0.00041 0.00115
I6 0.00046 0.00105 0.00077
I7 -0.00167 0.00067 -0.00072
I8 -0.00149 0.00089 0.00038
I9 0.00004 -0.00055 -0.00193
I10 -0.00143 0.00101 -0.00100
I11 0.00001 -0.00058 0.00125
I12 0.00131 0.00089 0.00109
I13 0.00145 0.00048 -0.05379
I14 -0.00020 -0.00172 -0.00029
I15 0.00118 0.00019 0.00034
I16 0.00115 -0.00028 -0.00006
I17 -0.00038 0.00075 0.00121
I18 -0.00107 0.00034 0.00098
I19 0.01232 0.01846 -0.00960
I20 0.00026 -0.00148 -0.00001
Hg1 -0.00213 0.00048 0.00133
Hg2 0.00186 0.00156 -0.00296
Tl1 0.00232 -0.00117 0.00015
Tl2 -0.00118 -0.00207 -0.00139
Tl3 0.00199 -0.00055 -0.00813
Tl4 0.00150 -0.00185 0.00160
Tl5 -0.00200 -0.00335 0.00144
Tl6 0.00109 -0.00319 -0.00159
Tl7 0.00097 0.00162 -0.00161
Tl8 0.00366 0.00232 0.00019

Mg2 moved by -0.00358 0.00000 0.01457
Mg1 -0.00061 0.00093 -0.00152
Mg2 0.02628 0.00327 -0.07982
Mg3 0.00147 0.00088 0.00119
Mg4 0.00219 0.00049 0.00334
Rb1 0.00118 -0.00188 -0.00085
Rb2 0.00096 0.00149 0.00053
I1 0.00039 0.00034 -0.00033
I2 -0.00210 0.00012 0.00109
I3 -0.00072 -0.00035 0.00014
I4 -0.00890 0.01858 0.00857
I5 0.00083 0.00111 -0.00130
I6 0.00155 0.00119 -0.00097
I7 0.00034 0.00003 0.00087
I8 -0.00053 0.00134 -0.00017
I9 0.00056 -0.00084 0.00051
I10 -0.00140 0.00071 -0.00008
I11 -0.00098 -0.00078 0.00004
I12 0.00152 0.00083 0.00000
I13 0.00112 0.00005 0.04850
I14 0.00018 -0.00095 -0.00064
I15 0.00098 -0.00082 -0.00086
I16 0.00093 -0.00044 -0.00051
I17 -0.00097 0.00062 0.00060
I18 -0.00111 0.00092 -0.00038
I19 -0.01483 -0.01966 0.01013
I20 -0.00024 -0.00119 0.00094
Hg1 -0.00202 0.00090 0.00130
Hg2 0.00230 -0.00019 0.00033
Tl1 -0.00212 -0.00084 0.00070
Tl2 -0.00179 -0.00190 -0.00190
Tl3 -0.00224 -0.00146 0.00732
Tl4 0.00147 -0.00212 0.00170
Tl5 0.00199 0.00309 -0.00144
Tl6 -0.00108 -0.00144 0.00158
Tl7 -0.00096 -0.00017 0.00159
Tl8 -0.00363 -0.00183 -0.00018

Mg2 moved by 0.00000 -0.01500 0.00000
Mg1 -0.00165 -0.00178 -0.00063
Mg2 0.00946 0.06600 -0.00438
Mg3 0.00156 0.00043 0.00074
Mg4 0.00093 0.00109 0.00274
Rb1 0.00085 -0.00111 0.00186
Rb2 -0.00152 -0.00006 -0.00114
I1 0.00066 0.00270 -0.00094
I2 -0.00115 -0.00037 0.00077
I3 -0.00110 0.00054 0.00029
I4 0.01531 -0.02808 -0.01161
I5 0.00057 0.00025 0.00090
I6 0.00116 0.00113 -0.00093
I7 -0.00174 0.00016 -0.00002
I8 -0.00050 0.00056 -0.00023
I9 -0.00297 -0.00238 -0.00139
I10 -0.00132 0.00186 -0.00052
I11 -0.00031 -0.00123 0.00060
I12 0.00145 0.00180 0.00058
I13 0.00111 -0.00144 -0.00044
I14 -0.00002 -0.00086 -0.00046
I15 0.00113 -0.00127 -0.00023
I16 0.00103 0.00061 -0.00030
I17 -0.00062 0.00120 0.00075
I18 -0.00119 0.00007 0.00038
I19 -0.02249 -0.03145 0.01436
I20 0.00017 0.00056 0.00035
Hg1 -0.00121 0.00120 0.00160
Hg2 0.00312 -0.00014 0.00060
Tl1 0.00062 0.00260 0.00040
Tl2 -0.00155 -0.00325 -0.00155
Tl3 0.00035 0.00214 -0.00156
Tl4 0.00149 -0.00336 0.00158
Tl5 -0.00119 -0.00099 -0.00300
Tl6 0.00212 -0.00539 -0.00157
Tl7 -0.00171 -0.00220 0.00161
Tl8 -0.00084 0.00045 0.00076

Mg2 moved by 0.00000 0.01500 0.00000
Mg1 -0.00165 0.00368 -0.00099
Mg2 -0.00901 -0.06519 -0.00307
Mg3 0.00172 0.00148 0.00090
Mg4 0.00134 -0.00022 0.00272
Rb1 -0.00087 0.00108 -0.00188
Rb2 0.00153 0.00196 0.00116
I1 0.00069 -0.00130 -0.00087
I2 -0.00152 0.00088 0.00094
I3 -0.00099 -0.00126 0.00028
I4 -0.01422 0.03071 0.01188
I5 0.00076 0.00045 -0.00106
I6 0.00085 0.00110 0.00072
I7 0.00042 0.00054 0.00018
I8 -0.00152 0.00167 0.00044
I9 0.00361 0.00096 0.00000
I10 -0.00151 -0.00015 -0.00057
I11 -0.00065 -0.00013 0.00071
I12 0.00138 -0.00009 0.00052
I13 0.00155 0.00195 -0.00093
I14 0.00000 -0.00180 -0.00047
I15 0.00104 0.00062 -0.00030
I16 0.00105 -0.00133 -0.00028
I17 -0.00073 0.00017 0.00106
I18 -0.00099 0.00119 0.00021
I19 0.01905 0.02954 -0.01299
I20 -0.00016 -0.00324 0.00058
Hg1 -0.00293 0.00018 0.00104
Hg2 0.00103 0.00151 -0.00322
Tl1 -0.00043 -0.00461 0.00045
Tl2 -0.00140 -0.00073 -0.00175
Tl3 -0.00056 -0.00415 0.00073
Tl4 0.00148 -0.00062 0.00171
Tl5 0.00118 0.00075 0.00298
Tl6 -0.00211 0.00077 0.00156
Tl7 0.00172 0.00365 -0.00163
Tl8 0.00084 0.00000 -0.00076

Rb1 moved by -0.00949 -0.01162 0.00001
Mg1 -0.00225 -0.00082 -0.00210
Mg2 -0.00084 0.00013 -0.00194
Mg3 0.00359 0.00120 0.00115
Mg4 0.00047 -0.00097 0.00030
Rb1 0.00732 0.01151 0.00305
Rb2 -0.00042 0.00133 -0.00025
I1 0.00082 0.00132 -0.00093
I2 -0.00306 -0.00214 0.00123
I3 -0.00123 -0.00047 0.00003
I4 0.00103 0.00001 -0.00014
I5 0.00063 -0.00049 -0.00040
I6 0.00115 0.00140 -0.00018
I7 -0.00062 -0.00060 -0.00010
I8 -0.00100 0.00143 0.00006
I9 0.00053 -0.00063 -0.00072
I10 -0.00164 0.00012 -0.00083
I11 0.00008 -0.00065 0.00097
I12 0.00059 -0.00044 0.00100
I13 0.00159 -0.00064 -0.00098
I14 -0.00133 -0.00178 -0.00089
I15 0.00074 0.00042 0.00003
I16 0.00098 -0.00023 0.00009
I17 -0.00081 0.00087 0.00090
I18 -0.00180 -0.00018 -0.00050
I19 -0.00103 0.00016 0.00005
I20 -0.00193 -0.00219 -0.00061
Hg1 -0.00224 0.00056 0.00122
Hg2 0.00197 0.00042 -0.00124
Tl1 0.00000 -0.00159 0.00126
Tl2 -0.00181 -0.00174 -0.00157
Tl3 0.00034 -0.00071 -0.00056
Tl4 0.00030 -0.00253 0.00204
Tl5 0.00046 -0.00189 0.00000
Tl6 0.00076 -0.00139 0.00061
Tl7 0.00011 -0.00003 0.00013
Tl8 -0.00145 0.00126 -0.00016

Rb1 moved by 0.00949 0.01162 -0.00001
Mg1 -0.00103 0.00274 0.00047
Mg2 -0.00143 0.00074 -0.00352
Mg3 -0.00032 0.00070 0.00050
Mg4 0.00179 0.00181 0.00514
Rb1 -0.00734 -0.01153 -0.00306
Rb2 0.00042 0.00056 0.00026
I1 0.00053 0.00005 -0.00088
I2 0.00025 0.00242 0.00048
I3 -0.00085 -0.00025 0.00054
I4 0.00114 0.00126 -0.00046
I5 0.00072 0.00120 0.00023
I6 0.00086 0.00083 -0.00003
I7 -0.00073 0.00130 0.00027
I8 -0.00101 0.00080 0.00015
I9 0.00044 -0.00074 -0.00058
I10 -0.00120 0.00164 -0.00022
I11 -0.00104 -0.00071 0.00034
I12 0.00226 0.00227 0.00002
I13 0.00109 0.00114 -0.00073
I14 0.00130 -0.00088 -0.00005
I15 0.00143 -0.00105 -0.00055
I16 0.00110 -0.00049 -0.00066
I17 -0.00054 0.00050 0.00090
I18 -0.00037 0.00143 0.00108
I19 -0.00114 -0.00080 0.00047
I20 0.00210 -0.00043 0.00162
Hg1 -0.00191 0.00082 0.00141
Hg2 0.00218 0.00095 -0.00139
Tl1 0.00021 -0.00041 -0.00039
Tl2 -0.00116 -0.00223 -0.00173
Tl3 -0.00056 -0.00129 -0.00029
Tl4 0.00267 -0.00144 0.00125
Tl5 -0.00045 0.00165 0.00000
Tl6 -0.00076 -0.00322 -0.00061
Tl7 -0.00011 0.00147 -0.00013
Tl8 0.00144 -0.00079 0.00016

Rb1 moved by 0.00358 0.00000 -0.01457
Mg1 -0.00267 0.00018 -0.00132
Mg2 -0.00213 0.00203 -0.00185
Mg3 0.00060 0.00173 0.00033
Mg4 0.00013 -0.00118 0.00363
Rb1 0.00194 0.00001 0.01259
Rb2 -0.00023 0.00095 -0.00074
I1 0.00077 0.00086 -0.00107
I2 -0.00084 0.00090 -0.00005
I3 -0.00098 -0.00035 0.00076
I4 0.00038 0.00117 -0.00327
I5 0.00047 0.00040 0.00011
I6 0.00091 0.00115 0.00009
I7 -0.00091 0.00030 0.00031
I8 -0.00110 0.00109 0.00030
I9 0.00061 -0.00087 -0.00077
I10 -0.00111 0.00022 -0.00105
I11 -0.00036 -0.00049 0.00053
I12 0.00173 0.00154 0.00001
I13 0.00183 -0.00039 -0.00176
I14 -0.00028 -0.00129 -0.00110
I15 0.00100 0.00007 -0.00022
I16 0.00110 -0.00037 0.00019
I17 -0.00058 0.00051 0.00073
I18 -0.00184 0.00002 -0.00290
I19 -0.00117 -0.00070 0.00030
I20 -0.00027 -0.00138 -0.00017
Hg1 -0.00201 0.00081 0.00112
Hg2 0.00214 0.00056 -0.00151
Tl1 0.00076 -0.00029 -0.00065
Tl2 -0.00110 -0.00264 -0.00125
Tl3 0.00055 -0.00172 -0.00150
Tl4 0.00187 -0.00133 0.00205
Tl5 -0.00018 -0.00012 0.00057
Tl6 0.00025 -0.00230 -0.00257
Tl7 0.00016 0.00072 -0.00092
Tl8 0.00057 0.00023 0.00106

Rb2 moved by -0.00949 -0.01162 0.00001
Mg1 -0.00138 0.00070 -0.00013
Mg2 -0.00183 -0.00132 -0.00397
Mg3 0.00109 -0.00017 -0.00132
Mg4 0.00326 0.00061 0.00306
Rb1 -0.00042 0.00036 -0.00025
Rb2 0.00777 0.01776 0.00276
I1 0.00063 0.00093 -0.00098
I2 -0.00156 0.00020 0.00060
I3 -0.00322 -0.00403 0.00061
I4 -0.00108 -0.00046 -0.00161
I5 0.00103 -0.00051 -0.00039
I6 0.00112 0.00156 0.00004
I7 -0.00019 -0.00061 -0.00016
I8 -0.00115 0.00177 0.00003
I9 0.00059 -0.00291 -0.00214
I10 -0.00141 0.00091 -0.00060
I11 -0.00178 -0.00435 0.00281
I12 0.00197 0.00090 0.00083
I13 0.00142 0.00043 -0.00055
I14 -0.00059 -0.00200 -0.00099
I15 0.00093 0.00000 -0.00017
I16 0.00164 -0.00149 -0.00036
I17 -0.00079 0.00118 0.00105
I18 -0.00248 0.00024 -0.00014
I19 -0.00073 0.00049 0.00012
I20 -0.00012 -0.00197 0.00055
Hg1 -0.00163 -0.00065 0.00161
Hg2 0.00200 -0.00019 -0.00155
Tl1 -0.00015 -0.00077 0.00051
Tl2 -0.00158 -0.00257 -0.00098
Tl3 -0.00141 -0.00162 -0.00003
Tl4 0.00189 -0.00177 0.00157
Tl5 -0.00010 -0.00057 -0.00009
Tl6 -0.00168 -0.00130 -0.00022
Tl7 -0.00058 -0.00009 -0.00001
Tl8 0.00049 0.00130 0.00048

Rb2 moved by 0.00949 0.01162 -0.00001
Mg1 -0.00190 0.00120 -0.00151
Mg2 -0.00043 0.00216 -0.00151
Mg3 0.00219 0.00208 0.00299
Mg4 -0.00099 0.00025 0.00241
Rb1 0.00042 -0.00041 0.00025
Rb2 -0.00781 -0.01586 -0.00277
I1 0.00072 0.00043 -0.00082
I2 -0.00111 0.00031 0.00110
I3 0.00133 0.00361 -0.00004
I4 0.00310 0.00167 0.00094
I5 0.00028 0.00120 0.00024
I6 0.00089 0.00068 -0.00025
I7 -0.00112 0.00131 0.00030
I8 -0.00086 0.00046 0.00018
I9 0.00039 0.00147 0.00078
I10 -0.00142 0.00080 -0.00049
I11 0.00080 0.00280 -0.00138
I12 0.00085 0.00082 0.00025
I13 0.00124 0.00008 -0.00116
I14 0.00057 -0.00066 0.00007
I15 0.00123 -0.00063 -0.00036
I16 0.00042 0.00077 -0.00022
I17 -0.00057 0.00018 0.00075
I18 0.00032 0.00101 0.00074
I19 -0.00144 -0.00112 0.00040
I20 0.00013 -0.00070 0.00039
Hg1 -0.00253 0.00203 0.00102
Hg2 0.00215 0.00157 -0.00108
Tl1 0.00036 -0.00123 0.00034
Tl2 -0.00139 -0.00141 -0.00233
Tl3 0.00118 -0.00039 -0.00082
Tl4 0.00107 -0.00220 0.00173
Tl5 0.00010 0.00033 0.00009
Tl6 0.00169 -0.00331 0.00022
Tl7 0.00059 0.00153 0.00001
Tl8 -0.00049 -0.00083 -0.00048

Rb2 moved by 0.00358 0.00000 -0.01457
Mg1 -0.00262 0.00248 0.00006
Mg2 -0.00229 -0.00032 -0.00331
Mg3 0.00067 -0.00057 0.00170
Mg4 -0.00002 0.00118 0.00215
Rb1 -0.00023 -0.00002 -0.00074
Rb2 0.00132 0.00098 0.01237
I1 0.00066 0.00034 -0.00083
I2 -0.00125 0.00028 0.00136
I3 -0.00047 0.00054 -0.00039
I4 0.00076 0.00049 -0.00099
I5 -0.00007 0.00045 0.00021
I6 0.00102 0.00087 -0.00025
I7 -0.00137 0.00025 0.00033
I8 -0.00099 0.00136 -0.00004
I9 0.00111 -0.00321 -0.00235
I10 -0.00133 0.00067 -0.00069
I11 0.00014 0.00175 -0.00100
I12 0.00150 0.00104 0.00040
I13 0.00142 0.00023 -0.00035
I14 -0.00046 -0.00152 -0.00296
I15 0.00118 -0.00054 -0.00037
I16 0.00161 -0.00127 -0.00098
I17 -0.00069 0.00102 0.00097
I18 -0.00142 0.00077 -0.00040
I19 -0.00098 -0.00009 0.00015
I20 -0.00049 -0.00109 -0.00222
Hg1 -0.00209 0.00012 0.00169
Hg2 0.00206 0.00125 -0.00095
Tl1 0.00057 -0.00166 0.00076
Tl2 -0.00080 -0.00138 -0.00273
Tl3 0.00035 -0.00034 -0.00009
Tl4 0.00216 -0.00258 0.00057
Tl5 -0.00011 -0.00012 -0.00018
Tl6 0.00063 -0.00231 0.00124
Tl7 0.00018 0.00072 0.00023
Tl8 0.00032 0.00023 -0.00235

I1 moved by -0.01500 0.00000 0.00002
Mg1 -0.01742 -0.02120 0.01135
Mg2 -0.00177 0.00042 -0.00260
Mg3 0.00210 0.00103 0.00115
Mg4 0.00129 0.00037 0.00307
Rb1 0.00000 0.00016 0.00010
Rb2 -0.00012 0.00099 -0.00005
I1 0.03328 0.02368 -0.01564
I2 -0.00187 0.00112 0.00085
I3 -0.00122 -0.00033 -0.00009
I4 0.00109 0.00073 -0.00029
I5 0.00089 0.00090 0.00016
I6 0.00166 0.00117 -0.00008
I7 -0.00126 0.00171 -0.00042
I8 -0.00679 -0.00025 -0.00160
I9 0.00044 -0.00093 -0.00067
I10 -0.00724 -0.00105 -0.00002
I11 -0.00054 -0.00085 0.00047
I12 0.00084 0.00063 -0.00005
I13 0.00144 0.00039 -0.00084
I14 -0.00025 -0.00108 -0.00004
I15 0.00068 -0.00021 -0.00110
I16 0.00089 -0.00084 0.00148
I17 -0.00187 0.00048 0.00054
I18 -0.00115 0.00065 0.00028
I19 -0.00427 0.00255 0.00300
I20 0.00095 -0.00168 0.00066
Hg1 -0.00098 0.00124 0.00158
Hg2 0.00113 0.00038 -0.00151
Tl1 0.00051 -0.00112 0.00045
Tl2 -0.00074 -0.00328 -0.00165
Tl3 -0.00014 -0.00117 -0.00063
Tl4 0.00077 -0.00228 0.00180
Tl5 -0.00112 -0.00086 0.00057
Tl6 0.00022 -0.00203 -0.00015
Tl7 0.00053 0.00036 -0.00010
Tl8 0.00003 0.00021 0.00001

I1 moved by 0.01500 0.00000 -0.00002
Mg1 0.01401 0.02241 -0.01262
Mg2 -0.00050 0.00045 -0.00286
Mg3 0.00117 0.00088 0.00050
Mg4 0.00098 0.00048 0.00240
Rb1 -0.00001 -0.00020 -0.00010
Rb2 0.00012 0.00090 0.00005
I1 -0.03180 -0.02177 0.01338
I2 -0.00081 -0.00060 0.00086
I3 -0.00086 -0.00039 0.00066
I4 0.00109 0.00054 -0.00031
I5 0.00044 -0.00019 -0.00032
I6 0.00035 0.00106 -0.00012
I7 -0.00006 -0.00104 0.00059
I8 0.00495 0.00253 0.00186
I9 0.00051 -0.00043 -0.00063
I10 0.00437 0.00273 -0.00105
I11 -0.00042 -0.00052 0.00083
I12 0.00199 0.00107 0.00113
I13 0.00123 0.00011 -0.00086
I14 0.00022 -0.00160 -0.00090
I15 0.00148 -0.00043 0.00057
I16 0.00121 0.00013 -0.00207
I17 0.00053 0.00087 0.00124
I18 -0.00102 0.00061 0.00031
I19 0.00206 -0.00312 -0.00242
I20 -0.00094 -0.00092 0.00028
Hg1 -0.00316 0.00015 0.00109
Hg2 0.00303 0.00099 -0.00111
Tl1 -0.00030 -0.00088 0.00040
Tl2 -0.00212 -0.00072 -0.00164
Tl3 -0.00007 -0.00084 -0.00022
Tl4 0.00219 -0.00169 0.00149
Tl5 0.00094 0.00066 -0.00063
Tl6 -0.00023 -0.00258 0.00014
Tl7 -0.00054 0.00108 0.00009
Tl8 -0.00001 0.00025 -0.00001

I1 moved by 0.00358 0.00000 -0.01457
Mg1 0.01374 0.02475 -0.01611
Mg2 -0.00081 0.00041 -0.00329
Mg3 0.00189 0.00086 0.00125
Mg4 0.00117 0.00059 0.00297
Rb1 -0.00002 -0.00008 -0.00020
Rb2 0.00008 0.00080 0.00010
I1 -0.02093 -0.02248 0.03043
I2 -0.00155 0.00054 0.00080
I3 -0.00109 -0.00038 -0.00006
I4 0.00108 0.00051 -0.00030
I5 0.00015 -0.00130 -0.00085
I6 0.00301 0.00193 -0.00505
I7 -0.00049 -0.00003 0.00029
I8 -0.00208 0.00077 0.00016
I9 0.00058 -0.00063 -0.00057
I10 0.00081 0.00162 -0.00033
I11 -0.00044 -0.00105 0.00046
I12 0.00076 0.00066 -0.00011
I13 0.00120 0.00072 -0.00102
I14 0.00061 -0.00170 -0.00043
I15 0.00067 -0.00059 -0.00083
I16 0.00231 0.00108 -0.00476
I17 -0.00072 0.00062 0.00026
I18 -0.00107 0.00056 0.00018
I19 0.00191 -0.00311 -0.00206
I20 -0.00008 -0.00055 0.00141
Hg1 -0.00127 0.00078 -0.00045
Hg2 0.00022 0.00076 -0.00146
Tl1 -0.00011 -0.00061 0.00035
Tl2 -0.00169 -0.00161 -0.00234
Tl3 -0.00006 -0.00050 -0.00009
Tl4 0.00177 -0.00127 0.00113
Tl5 0.00093 -0.00048 -0.00019
Tl6 -0.00020 -0.00254 0.00035
Tl7 -0.00027 0.00075 0.00048
Tl8 0.00002 0.00022 -0.00013

I1 moved by -0.00358 0.00000 0.01457
Mg1 -0.01747 -0.02372 0.01462
Mg2 -0.00146 0.00047 -0.00217
Mg3 0.00139 0.00104 0.00039
Mg4 0.00109 0.00027 0.00249
Rb1 0.00002 0.00003 0.00020
Rb2 -0.00008 0.00110 -0.00009
I1 0.02270 0.02461 -0.03228
I2 -0.00112 -0.00003 0.00091
I3 -0.00098 -0.00034 0.00063
I4 0.00110 0.00075 -0.00030
I5 0.00117 0.00197 0.00068
I6 -0.00100 0.00034 0.00469
I7 -0.00084 0.00073 -0.00014
I8 0.00006 0.00146 0.00004
I9 0.00037 -0.00074 -0.00073
I10 -0.00362 0.00010 -0.00077
I11 -0.00052 -0.00031 0.00085
I12 0.00206 0.00105 0.00118
I13 0.00147 -0.00021 -0.00068
I14 -0.00061 -0.00097 -0.00050
I15 0.00150 -0.00005 0.00031
I16 -0.00025 -0.00182 0.00420
I17 -0.00061 0.00075 0.00154
I18 -0.00110 0.00071 0.00041
I19 -0.00415 0.00254 0.00261
I20 0.00009 -0.00206 -0.00048
Hg1 -0.00280 0.00063 0.00320
Hg2 0.00394 0.00063 -0.00114
Tl1 0.00032 -0.00140 0.00050
Tl2 -0.00127 -0.00236 -0.00096
Tl3 -0.00015 -0.00150 -0.00075
Tl4 0.00123 -0.00277 0.00205
Tl5 -0.00094 0.00024 0.00017
Tl6 0.00020 -0.00207 -0.00033
Tl7 0.00028 0.00069 -0.00047
Tl8 -0.00002 0.00024 0.00012

I1 moved by 0.00000 -0.01500 0.00000
Mg1 -0.02475 -0.03785 0.01977
Mg2 -0.00138 0.00242 -0.00245
Mg3 0.00188 0.00003 0.00067
Mg4 0.00107 0.00095 0.00265
Rb1 0.00036 0.00050 0.00027
Rb2 -0.00020 0.00143 -0.00040
I1 0.02399 0.05875 -0.02010
I2 -0.00085 -0.00046 0.00087
I3 -0.00101 0.00004 0.00039
I4 0.00099 -0.00009 -0.00023
I5 0.00026 -0.00108 -0.00048
I6 0.00113 0.00125 0.00113
I7 -0.00038 -0.00093 0.00047
I8 -0.00346 0.00112 -0.00068
I9 0.00028 -0.00158 -0.00076
I10 -0.00372 0.00079 -0.00016
I11 -0.00039 -0.00118 0.00033
I12 0.00102 0.00111 0.00021
I13 0.00158 -0.00133 -0.00036
I14 0.00042 -0.00146 -0.00069
I15 0.00076 -0.00074 -0.00019
I16 0.00028 -0.00033 0.00125
I17 -0.00048 0.00168 0.00102
I18 -0.00113 0.00016 0.00032
I19 0.00196 -0.00250 -0.00212
I20 0.00117 -0.01120 -0.00012
Hg1 -0.00040 0.00064 0.00246
Hg2 0.00161 0.00007 -0.00133
Tl1 -0.00006 0.00021 0.00038
Tl2 -0.00081 -0.00404 -0.00131
Tl3 0.00002 0.00013 -0.00038
Tl4 0.00172 -0.00473 0.00005
Tl5 -0.00135 -0.00064 -0.00079
Tl6 0.00028 -0.00212 -0.00013
Tl7 0.00014 -0.00055 0.00001
Tl8 -0.00056 0.00155 0.00043

I1 moved by 0.00000 0.01500 0.00000
Mg1 0.02019 0.03827 -0.02028
Mg2 -0.00087 -0.00158 -0.00303
Mg3 0.00139 0.00188 0.00098
Mg4 0.00120 -0.00009 0.00282
Rb1 -0.00035 -0.00055 -0.00027
Rb2 0.00020 0.00046 0.00040
I1 -0.02142 -0.05564 0.01725
I2 -0.00182 0.00096 0.00083
I3 -0.00107 -0.00076 0.00019
I4 0.00118 0.00135 -0.00036
I5 0.00107 0.00179 0.00032
I6 0.00087 0.00098 -0.00134
I7 -0.00094 0.00164 -0.00031
I8 0.00144 0.00109 0.00089
I9 0.00069 0.00025 -0.00053
I10 0.00091 0.00093 -0.00092
I11 -0.00057 -0.00018 0.00098
I12 0.00181 0.00061 0.00087
I13 0.00107 0.00189 -0.00137
I14 -0.00044 -0.00121 -0.00024
I15 0.00140 0.00010 -0.00033
I16 0.00180 -0.00038 -0.00184
I17 -0.00087 -0.00032 0.00079
I18 -0.00105 0.00110 0.00027
I19 -0.00419 0.00188 0.00270
I20 -0.00115 0.00831 0.00106
Hg1 -0.00376 0.00075 0.00016
Hg2 0.00255 0.00131 -0.00130
Tl1 0.00028 -0.00221 0.00047
Tl2 -0.00208 0.00001 -0.00198
Tl3 -0.00024 -0.00214 -0.00047
Tl4 0.00128 0.00068 0.00313
Tl5 0.00136 0.00042 0.00079
Tl6 -0.00028 -0.00250 0.00013
Tl7 -0.00014 0.00201 -0.00001
Tl8 0.00055 -0.00108 -0.00043

I2 moved by -0.01500 0.00000 0.00002
Mg1 -0.00133 0.00039 -0.00078
Mg2 -0.00059 0.00062 -0.00180
Mg3 0.00113 0.00078 0.00085
Mg4 -0.00003 0.00065 0.00282
Rb1 -0.00110 -0.00121 0.00024
Rb2 -0.00011 0.00075 0.00006
I1 0.00015 0.00117 -0.00125
I2 0.01691 -0.00186 -0.00114
I3 -0.00098 -0.00031 0.00038
I4 0.00087 0.00048 -0.00065
I5 -0.00030 0.00090 -0.00111
I6 0.00082 0.00110 -0.00003
I7 -0.00075 0.00140 0.00102
I8 -0.00126 0.00025 0.00108
I9 0.00014 -0.00088 -0.00075
I10 -0.00141 0.00126 -0.00082
I11 -0.00370 -0.00048 -0.00338
I12 0.00141 0.00143 0.00100
I13 -0.00742 -0.00045 -0.00029
I14 0.00011 -0.00115 -0.00050
I15 0.00069 0.00052 0.00132
I16 0.00091 -0.00028 -0.00029
I17 -0.00057 0.00043 0.00079
I18 -0.00141 -0.00007 0.00175
I19 -0.00147 -0.00017 -0.00027
I20 -0.00056 -0.00042 0.00080
Hg1 -0.00218 0.00070 0.00130
Hg2 0.00235 0.00112 -0.00115
Tl1 0.00043 -0.00077 0.00122
Tl2 -0.00155 -0.00228 -0.00166
Tl3 0.00075 -0.00070 -0.00085
Tl4 0.00164 -0.00234 0.00164
Tl5 -0.00088 -0.00005 0.00045
Tl6 0.00019 -0.00235 0.00004
Tl7 0.00006 0.00051 -0.00015
Tl8 -0.00099 0.00133 0.00013

I2 moved by 0.01500 0.00000 -0.00002
Mg1 -0.00195 0.00151 -0.00087
Mg2 -0.00166 0.00024 -0.00366
Mg3 0.00215 0.00112 0.00080
Mg4 0.00228 0.00021 0.00291
Rb1 0.00113 0.00124 -0.00024
Rb2 0.00011 0.00115 -0.00006
I1 0.00121 0.00020 -0.00055
I2 -0.01973 0.00226 0.00269
I3 -0.00110 -0.00041 0.00019
I4 0.00131 0.00078 0.00005
I5 0.00161 -0.00019 0.00093
I6 0.00119 0.00114 -0.00017
I7 -0.00057 -0.00070 -0.00086
I8 -0.00074 0.00197 -0.00087
I9 0.00081 -0.00048 -0.00054
I10 -0.00142 0.00045 -0.00026
I11 0.00273 -0.00088 0.00464
I12 0.00141 0.00028 0.00008
I13 0.01037 0.00096 -0.00145
I14 -0.00012 -0.00152 -0.00043
I15 0.00146 -0.00114 -0.00182
I16 0.00117 -0.00044 -0.00028
I17 -0.00078 0.00094 0.00102
I18 -0.00078 0.00132 -0.00114
I19 -0.00069 -0.00047 0.00080
I20 0.00056 -0.00223 0.00014
Hg1 -0.00198 0.00068 0.00133
Hg2 0.00180 0.00025 -0.00148
Tl1 -0.00020 -0.00124 -0.00043
Tl2 -0.00142 -0.00169 -0.00164
Tl3 -0.00096 -0.00130 0.00001
Tl4 0.00132 -0.00163 0.00166
Tl5 0.00092 -0.00027 -0.00045
Tl6 -0.00018 -0.00226 -0.00004
Tl7 -0.00006 0.00092 0.00014
Tl8 0.00080 -0.00076 -0.00013

I2 moved by 0.00358 0.00000 -0.01457
Mg1 -0.00173 0.00105 -0.00067
Mg2 -0.00057 0.00031 -0.00301
Mg3 0.00159 0.00108 0.00107
Mg4 0.00129 0.00013 -0.05023
Rb1 0.00046 0.00059 -0.00091
Rb2 0.00007 0.00065 0.00050
I1 0.00079 0.00059 -0.00088
I2 -0.00736 0.00192 0.08101
I3 -0.00101 -0.00032 -0.00013
I4 0.00058 0.00036 -0.00094
I5 0.00087 0.00034 0.00026
I6 0.00115 0.00099 -0.00042
I7 0.00034 -0.00273 -0.00205
I8 0.00050 0.00288 -0.00245
I9 0.00129 -0.00067 -0.00069
I10 -0.00143 0.00071 -0.00069
I11 -0.00620 -0.00043 -0.00405
I12 0.00142 0.00084 0.00049
I13 0.00402 0.00043 0.00007
I14 0.00001 -0.00133 -0.00043
I15 0.00384 -0.00338 -0.00553
I16 0.00119 -0.00043 -0.00040
I17 -0.00069 0.00026 0.00077
I18 0.00165 0.00273 -0.00593
I19 -0.00167 0.00030 -0.00057
I20 0.00015 -0.00159 0.00045
Hg1 -0.00254 0.00099 0.00204
Hg2 0.00218 0.00129 -0.00071
Tl1 -0.00027 -0.00072 -0.00371
Tl2 -0.00150 -0.00164 -0.00208
Tl3 0.00055 -0.00115 0.00030
Tl4 0.00152 -0.00192 0.00149
Tl5 0.00059 -0.00096 -0.00149
Tl6 -0.00020 -0.00250 0.00071
Tl7 -0.00033 0.00112 0.00078
Tl8 -0.00053 0.00021 -0.00195

I2 moved by -0.00358 0.00000 0.01457
Mg1 -0.00155 0.00085 -0.00097
Mg2 -0.00169 0.00056 -0.00243
Mg3 0.00169 0.00083 0.00057
Mg4 0.00087 0.00072 0.05202
Rb1 -0.00045 -0.00062 0.00092
Rb2 -0.00007 0.00124 -0.00051
I1 0.00055 0.00078 -0.00093
I2 0.00489 -0.00142 -0.07619
I3 -0.00106 -0.00041 0.00072
I4 0.00160 0.00091 0.00035
I5 0.00046 0.00036 -0.00040
I6 0.00086 0.00124 0.00022
I7 -0.00168 0.00349 0.00222
I8 -0.00254 -0.00071 0.00270
I9 -0.00035 -0.00069 -0.00061
I10 -0.00140 0.00101 -0.00040
I11 0.00520 -0.00094 0.00534
I12 0.00141 0.00089 0.00060
I13 -0.00136 0.00008 -0.00176
I14 -0.00003 -0.00134 -0.00050
I15 -0.00165 0.00269 0.00498
I16 0.00089 -0.00029 -0.00018
I17 -0.00066 0.00111 0.00104
I18 -0.00382 -0.00141 0.00653
I19 -0.00048 -0.00095 0.00111
I20 -0.00013 -0.00108 0.00048
Hg1 -0.00160 0.00038 0.00059
Hg2 0.00197 0.00008 -0.00192
Tl1 0.00047 -0.00127 0.00501
Tl2 -0.00146 -0.00233 -0.00121
Tl3 -0.00079 -0.00086 -0.00118
Tl4 0.00145 -0.00206 0.00181
Tl5 -0.00057 0.00067 0.00149
Tl6 0.00019 -0.00213 -0.00071
Tl7 0.00033 0.00034 -0.00078
Tl8 0.00051 0.00028 0.00196

I2 moved by 0.00000 -0.01500 0.00000
Mg1 -0.00182 0.00174 -0.00092
Mg2 -0.00132 -0.00019 -0.00264
Mg3 0.00185 0.00193 0.00099
Mg4 0.00134 -0.00127 0.00270
Rb1 -0.00104 -0.00198 0.00039
Rb2 -0.00018 0.00102 -0.00002
I1 0.00155 -0.00003 -0.00039
I2 -0.00346 0.01364 0.00189
I3 -0.00104 -0.00086 0.00018
I4 0.00095 0.00075 -0.00053
I5 0.00103 -0.00007 0.00052
I6 0.00100 0.00115 -0.00007
I7 0.00042 -0.00271 -0.00229
I8 -0.00234 -0.00059 0.00207
I9 0.00053 -0.00039 -0.00081
I10 -0.00148 0.00012 -0.00023
I11 -0.00023 0.00048 0.00086
I12 0.00145 -0.00031 -0.00004
I13 0.00202 0.00142 -0.00086
I14 -0.00002 -0.00232 -0.00025
I15 0.00205 -0.00084 -0.00215
I16 0.00105 -0.00065 -0.00028
I17 -0.00082 -0.00095 0.00038
I18 -0.00206 0.00014 0.00235
I19 -0.00077 -0.00018 0.00065
I20 0.00022 -0.00215 0.00023
Hg1 -0.00164 0.00029 0.00130
Hg2 0.00213 0.00056 -0.00128
Tl1 0.00031 -0.00149 -0.00039
Tl2 -0.00148 -0.00091 -0.00178
Tl3 -0.00009 -0.00173 -0.00046
Tl4 0.00137 -0.00121 0.00168
Tl5 0.00036 -0.00106 -0.00083
Tl6 0.00035 -0.00162 0.00009
Tl7 -0.00026 0.00116 0.00009
Tl8 0.00005 -0.00087 -0.00013

I2 moved by 0.00000 0.01500 0.00000
Mg1 -0.00146 0.00017 -0.00073
Mg2 -0.00095 0.00105 -0.00282
Mg3 0.00143 -0.00002 0.00066
Mg4 0.00094 0.00212 0.00305
Rb1 0.00116 0.00211 -0.00040
Rb2 0.00018 0.00088 0.00002
I1 -0.00018 0.00139 -0.00140
I2 0.00066 -0.01311 -0.00053
I3 -0.00104 0.00014 0.00040
I4 0.00122 0.00052 -0.00007
I5 0.00029 0.00076 -0.00067
I6 0.00102 0.00109 -0.00014
I7 -0.00178 0.00347 0.00250
I8 0.00030 0.00279 -0.00180
I9 0.00043 -0.00097 -0.00049
I10 -0.00135 0.00158 -0.00085
I11 -0.00069 -0.00184 0.00048
I12 0.00138 0.00200 0.00112
I13 0.00061 -0.00091 -0.00085
I14 0.00000 -0.00034 -0.00068
I15 0.00012 0.00021 0.00162
I16 0.00102 -0.00007 -0.00029
I17 -0.00054 0.00227 0.00141
I18 -0.00012 0.00111 -0.00175
I19 -0.00139 -0.00046 -0.00012
I20 -0.00021 -0.00052 0.00070
Hg1 -0.00252 0.00108 0.00133
Hg2 0.00203 0.00080 -0.00135
Tl1 -0.00009 -0.00053 0.00120
Tl2 -0.00149 -0.00305 -0.00151
Tl3 -0.00013 -0.00027 -0.00039
Tl4 0.00160 -0.00275 0.00162
Tl5 -0.00024 0.00067 0.00081
Tl6 -0.00035 -0.00299 -0.00009
Tl7 0.00026 0.00028 -0.00008
Tl8 -0.00012 0.00138 0.00013

I3 moved by -0.01500 0.00000 0.00002
Mg1 -0.00113 0.00087 -0.00023
Mg2 -0.00041 0.00037 -0.00288
Mg3 -0.00015 0.00087 0.00027
Mg4 0.00081 0.00044 0.00277
Rb1 -0.00020 -0.00011 0.00001
Rb2 -0.00134 -0.00096 0.00027
I1 0.00049 0.00071 -0.00100
I2 -0.00128 0.00025 0.00089
I3 0.02106 0.00116 -0.00067
I4 0.00042 0.00144 0.00017
I5 -0.00027 0.00077 -0.00120
I6 -0.00075 0.00059 -0.00040
I7 -0.00064 0.00100 0.00095
I8 -0.00102 0.00036 0.00074
I9 0.00019 -0.00021 -0.00098
I10 -0.00143 0.00088 -0.00081
I11 -0.00051 -0.00052 0.00085
I12 -0.00194 0.00049 -0.00357
I13 0.00121 0.00024 -0.00073
I14 -0.00053 -0.00243 0.00162
I15 0.00114 -0.00046 -0.00031
I16 -0.00675 -0.00006 -0.00011
I17 -0.00083 0.00144 0.00218
I18 -0.00094 0.00072 0.00024
I19 -0.00190 -0.00105 0.00066
I20 -0.00025 -0.00141 0.00017
Hg1 -0.00280 0.00050 0.00175
Hg2 0.00285 0.00125 -0.00190
Tl1 -0.00015 -0.00100 0.00038
Tl2 -0.00131 -0.00202 -0.00077
Tl3 -0.00006 -0.00114 -0.00035
Tl4 0.00244 -0.00196 0.00145
Tl5 -0.00022 0.00008 0.00000
Tl6 -0.00216 -0.00065 0.00034
Tl7 -0.00192 -0.00082 0.00010
Tl8 0.00030 0.00036 0.00011

I3 moved by 0.01500 0.00000 -0.00002
Mg1 -0.00216 0.00104 -0.00141
Mg2 -0.00187 0.00049 -0.00258
Mg3 0.00346 0.00102 0.00117
Mg4 0.00145 0.00042 0.00269
Rb1 0.00020 0.00006 -0.00001
Rb2 0.00129 0.00276 -0.00027
I1 0.00086 0.00065 -0.00080
I2 -0.00139 0.00026 0.00081
I3 -0.02333 -0.00182 0.00136
I4 0.00177 -0.00020 -0.00077
I5 0.00161 -0.00008 0.00107
I6 0.00278 0.00165 0.00021
I7 -0.00070 -0.00030 -0.00080
I8 -0.00100 0.00186 -0.00052
I9 0.00078 -0.00115 -0.00033
I10 -0.00139 0.00084 -0.00028
I11 -0.00045 -0.00084 0.00045
I12 0.00478 0.00123 0.00471
I13 0.00146 0.00027 -0.00098
I14 0.00054 -0.00023 -0.00258
I15 0.00102 -0.00018 -0.00022
I16 0.00860 -0.00066 -0.00045
I17 -0.00051 -0.00009 -0.00039
I18 -0.00123 0.00055 0.00036
I19 -0.00025 0.00043 -0.00014
I20 0.00026 -0.00125 0.00076
Hg1 -0.00135 0.00090 0.00086
Hg2 0.00128 0.00014 -0.00073
Tl1 0.00037 -0.00100 0.00048
Tl2 -0.00166 -0.00195 -0.00248
Tl3 -0.00015 -0.00086 -0.00050
Tl4 0.00052 -0.00201 0.00184
Tl5 0.00022 -0.00031 0.00001
Tl6 0.00236 -0.00409 -0.00035
Tl7 0.00213 0.00239 -0.00010
Tl8 -0.00031 0.00011 -0.00012

I3 moved by 0.00358 0.00000 -0.01457
Mg1 -0.00116 0.00088 -0.00079
Mg2 -0.00118 0.00045 -0.00252
Mg3 0.00329 -0.00222 -0.04353
Mg4 0.00107 0.00043 0.00292
Rb1 0.00014 -0.00039 0.00049
Rb2 0.00051 0.00164 -0.00071
I1 0.00035 0.00077 -0.00131
I2 -0.00126 0.00015 0.00044
I3 -0.00728 0.00149 0.07052
I4 0.00126 0.00047 -0.00035
I5 0.00097 0.00039 0.00040
I6 0.00119 0.00127 0.00046
I7 0.00055 -0.00269 -0.00245
I8 0.00046 0.00481 -0.00209
I9 0.00046 -0.00052 -0.00085
I10 -0.00082 0.00092 -0.00053
I11 -0.00048 -0.00066 0.00067
I12 -0.00499 0.00034 -0.00445
I13 0.00136 0.00025 -0.00099
I14 0.00293 0.00126 -0.00695
I15 0.00110 -0.00044 -0.00021
I16 0.00304 -0.00047 0.00042
I17 0.00108 -0.00098 -0.00346
I18 -0.00114 0.00082 0.00037
I19 -0.00088 -0.00017 0.00007
I20 -0.00041 -0.00147 -0.00003
Hg1 -0.00182 -0.00028 0.00103
Hg2 0.00200 0.00094 -0.00190
Tl1 0.00004 -0.00101 0.00003
Tl2 -0.00196 -0.00175 -0.00430
Tl3 -0.00006 -0.00103 -0.00057
Tl4 0.00206 -0.00202 0.00225
Tl5 0.00024 0.00052 0.00072
Tl6 -0.00020 -0.00255 -0.00161
Tl7 -0.00024 0.00098 -0.00177
Tl8 -0.00022 -0.00014 0.00062

I3 moved by -0.00358 0.00000 0.01457
Mg1 -0.00212 0.00103 -0.00087
Mg2 -0.00108 0.00041 -0.00295
Mg3 -0.00003 0.00439 0.04855
Mg4 0.00119 0.00042 0.00256
Rb1 -0.00014 0.00035 -0.00049
Rb2 -0.00050 0.00026 0.00070
I1 0.00099 0.00060 -0.00049
I2 -0.00141 0.00036 0.00126
I3 0.00509 -0.00246 -0.07294
I4 0.00091 0.00080 -0.00024
I5 0.00035 0.00031 -0.00057
I6 0.00081 0.00097 -0.00069
I7 -0.00186 0.00331 0.00259
I8 -0.00245 -0.00250 0.00228
I9 0.00050 -0.00085 -0.00045
I10 -0.00199 0.00080 -0.00056
I11 -0.00048 -0.00070 0.00063
I12 0.00786 0.00138 0.00556
I13 0.00131 0.00026 -0.00071
I14 -0.00296 -0.00400 0.00605
I15 0.00107 -0.00020 -0.00031
I16 -0.00096 -0.00026 -0.00101
I17 -0.00243 0.00239 0.00527
I18 -0.00103 0.00045 0.00023
I19 -0.00129 -0.00048 0.00046
I20 0.00041 -0.00121 0.00096
Hg1 -0.00233 0.00166 0.00158
Hg2 0.00216 0.00043 -0.00072
Tl1 0.00018 -0.00100 0.00082
Tl2 -0.00100 -0.00222 0.00067
Tl3 -0.00016 -0.00097 -0.00027
Tl4 0.00093 -0.00195 0.00107
Tl5 -0.00025 -0.00077 -0.00072
Tl6 0.00022 -0.00207 0.00161
Tl7 0.00025 0.00047 0.00176
Tl8 0.00023 0.00062 -0.00062

I3 moved by 0.00000 -0.01500 0.00000
Mg1 -0.00154 0.00038 -0.00064
Mg2 -0.00134 0.00133 -0.00280
Mg3 0.00163 -0.00121 -0.00386
Mg4 0.00133 0.00140 0.00270
Rb1 -0.00019 -0.00001 -0.00004
Rb2 -0.00220 -0.00235 0.00041
I1 0.00070 0.00108 -0.00092
I2 -0.00128 -0.00024 0.00091
I3 0.00050 0.01984 0.00289
I4 0.00146 -0.00047 -0.00071
I5 0.00109 -0.00008 0.00065
I6 0.00157 0.00103 -0.00125
I7 0.00064 -0.00270 -0.00235
I8 -0.00308 -0.00288 0.00336
I9 0.00057 -0.00195 -0.00011
I10 -0.00139 0.00122 -0.00054
I11 -0.00052 -0.00144 0.00043
I12 0.00126 0.00215 0.00039
I13 0.00125 -0.00003 -0.00080
I14 -0.00109 -0.00182 0.00181
I15 0.00115 -0.00118 -0.00051
I16 0.00076 0.00077 -0.00025
I17 -0.00019 0.00070 -0.00047
I18 -0.00105 -0.00057 0.00063
I19 -0.00127 -0.00129 0.00075
I20 -0.00015 -0.00118 0.00024
Hg1 -0.00045 -0.00118 0.00045
Hg2 0.00194 -0.00074 -0.00051
Tl1 0.00017 0.00031 0.00048
Tl2 -0.00163 -0.00275 -0.00117
Tl3 -0.00023 -0.00009 -0.00045
Tl4 0.00169 -0.00290 0.00164
Tl5 0.00017 -0.00019 0.00003
Tl6 0.00005 -0.00315 -0.00037
Tl7 -0.00057 -0.00071 0.00008
Tl8 0.00024 0.00092 -0.00010

I3 moved by 0.00000 0.01500 0.00000
Mg1 -0.00174 0.00153 -0.00101
Mg2 -0.00092 -0.00047 -0.00266
Mg3 0.00164 0.00306 0.00528
Mg4 0.00093 -0.00054 0.00276
Rb1 0.00019 -0.00004 0.00004
Rb2 0.00204 0.00404 -0.00040
I1 0.00065 0.00028 -0.00089
I2 -0.00139 0.00075 0.00079
I3 -0.00249 -0.02061 -0.00190
I4 0.00071 0.00173 0.00011
I5 0.00024 0.00079 -0.00080
I6 0.00042 0.00120 0.00106
I7 -0.00193 0.00334 0.00245
I8 0.00113 0.00521 -0.00326
I9 0.00039 0.00060 -0.00120
I10 -0.00144 0.00050 -0.00055
I11 -0.00045 0.00008 0.00088
I12 0.00153 -0.00044 0.00065
I13 0.00142 0.00054 -0.00090
I14 0.00108 -0.00084 -0.00274
I15 0.00102 0.00055 -0.00001
I16 0.00136 -0.00150 -0.00032
I17 -0.00116 0.00065 0.00228
I18 -0.00112 0.00182 -0.00003
I19 -0.00090 0.00065 -0.00023
I20 0.00016 -0.00149 0.00069
Hg1 -0.00381 0.00276 0.00216
Hg2 0.00219 0.00216 -0.00213
Tl1 0.00004 -0.00232 0.00037
Tl2 -0.00134 -0.00122 -0.00209
Tl3 0.00002 -0.00192 -0.00040
Tl4 0.00128 -0.00107 0.00166
Tl5 -0.00017 -0.00004 -0.00003
Tl6 0.00001 -0.00149 0.00037
Tl7 0.00065 0.00219 -0.00008
Tl8 -0.00024 -0.00045 0.00010

I4 moved by -0.01500 0.00000 0.00002
Mg1 -0.00217 0.00116 -0.00064
Mg2 -0.01140 0.01491 0.00473
Mg3 0.00186 0.00097 0.00062
Mg4 0.00176 0.00053 0.00290
Rb1 -0.00061 0.00041 -0.00090
Rb2 -0.00265 0.00054 -0.00096
I1 0.00068 0.00059 -0.00091
I2 -0.00155 0.00012 0.00027
I3 -0.00172 0.00002 0.00030
I4 0.03378 -0.01692 -0.01222
I5 0.00109 0.00027 0.00020
I6 0.00114 0.00088 0.00002
I7 -0.00558 0.00198 -0.00121
I8 -0.00162 0.00035 -0.00012
I9 -0.00704 0.00173 -0.00068
I10 -0.00135 0.00109 -0.00059
I11 -0.00096 -0.00048 0.00030
I12 0.00137 0.00123 0.00097
I13 0.00101 0.00123 0.00190
I14 -0.00015 -0.00145 -0.00050
I15 0.00099 -0.00057 0.00010
I16 0.00118 -0.00040 -0.00031
I17 -0.00074 0.00072 0.00090
I18 -0.00118 0.00036 0.00042
I19 -0.00004 0.00091 0.00026
I20 -0.00283 -0.00439 0.00290
Hg1 -0.00163 0.00008 0.00143
Hg2 0.00211 0.00056 -0.00123
Tl1 -0.00167 -0.00191 0.00077
Tl2 -0.00106 -0.00215 -0.00135
Tl3 -0.00096 -0.00121 0.00028
Tl4 0.00147 -0.00180 0.00129
Tl5 -0.00031 -0.00043 -0.00026
Tl6 -0.00149 0.00020 0.00130
Tl7 -0.00035 0.00019 0.00017
Tl8 0.00063 0.00068 -0.00018

I4 moved by 0.01500 0.00000 -0.00002
Mg1 -0.00111 0.00075 -0.00102
Mg2 0.00928 -0.01464 -0.01047
Mg3 0.00142 0.00094 0.00102
Mg4 0.00051 0.00033 0.00256
Rb1 0.00061 -0.00045 0.00089
Rb2 0.00286 0.00143 0.00106
I1 0.00067 0.00078 -0.00089
I2 -0.00112 0.00039 0.00143
I3 -0.00037 -0.00073 0.00027
I4 -0.03165 0.01862 0.01184
I5 0.00024 0.00042 -0.00038
I6 0.00087 0.00136 -0.00023
I7 0.00411 -0.00123 0.00132
I8 -0.00040 0.00186 0.00033
I9 0.00806 -0.00314 -0.00064
I10 -0.00147 0.00062 -0.00049
I11 0.00000 -0.00089 0.00101
I12 0.00146 0.00049 0.00012
I13 0.00164 -0.00071 -0.00360
I14 0.00013 -0.00121 -0.00043
I15 0.00118 -0.00007 -0.00062
I16 0.00090 -0.00033 -0.00027
I17 -0.00061 0.00064 0.00090
I18 -0.00100 0.00090 0.00019
I19 -0.00212 -0.00147 0.00026
I20 0.00288 0.00178 -0.00202
Hg1 -0.00252 0.00130 0.00119
Hg2 0.00206 0.00081 -0.00140
Tl1 0.00166 -0.00023 0.00009
Tl2 -0.00191 -0.00182 -0.00195
Tl3 0.00076 -0.00079 -0.00113
Tl4 0.00150 -0.00217 0.00202
Tl5 0.00031 0.00018 0.00025
Tl6 0.00146 -0.00472 -0.00125
Tl7 0.00033 0.00124 -0.00017
Tl8 -0.00062 -0.00021 0.00019

I4 moved by 0.00358 0.00000 -0.01457
Mg1 -0.00135 0.00074 -0.00137
Mg2 0.00883 -0.01480 -0.01164
Mg3 0.00145 0.00092 0.00108
Mg4 0.00117 0.00032 0.00342
Rb1 -0.00037 0.00051 -0.00311
Rb2 -0.00066 0.00053 -0.00078
I1 0.00068 0.00077 -0.00090
I2 -0.00162 0.00006 0.00026
I3 -0.00043 -0.00084 0.00034
I4 -0.01848 0.01883 0.02802
I5 0.00070 -0.00094 -0.00422
I6 0.00074 0.00198 -0.00032
I7 -0.00060 0.00047 0.00062
I8 -0.00083 0.00127 0.00032
I9 0.00372 -0.00180 -0.00025
I10 -0.00143 0.00081 -0.00038
I11 -0.00100 -0.00055 0.00027
I12 0.00153 0.00054 0.00006
I13 0.00281 -0.00198 -0.00741
I14 -0.00002 -0.00122 -0.00062
I15 0.00154 0.00005 -0.00040
I16 0.00095 -0.00068 -0.00023
I17 -0.00067 0.00065 0.00078
I18 -0.00096 0.00089 0.00022
I19 -0.00146 -0.00189 0.00127
I20 0.00315 0.00182 -0.00175
Hg1 -0.00218 0.00113 0.00102
Hg2 0.00212 0.00062 -0.00157
Tl1 0.00099 -0.00082 -0.00040
Tl2 -0.00183 -0.00219 -0.00175
Tl3 0.00037 -0.00025 -0.00204
Tl4 0.00164 -0.00187 0.00220
Tl5 0.00024 0.00045 0.00029
Tl6 0.00133 -0.00464 -0.00131
Tl7 0.00023 0.00127 -0.00038
Tl8 -0.00029 -0.00016 0.00065

I4 moved by -0.00358 0.00000 0.01457
Mg1 -0.00192 0.00117 -0.00028
Mg2 -0.01079 0.01505 0.00607
Mg3 0.00184 0.00098 0.00057
Mg4 0.00110 0.00054 0.00205
Rb1 0.00032 -0.00048 0.00288
Rb2 0.00067 0.00137 0.00078
I1 0.00067 0.00060 -0.00090
I2 -0.00105 0.00044 0.00144
I3 -0.00166 0.00013 0.00023
I4 0.02042 -0.01711 -0.02861
I5 0.00063 0.00168 0.00419
I6 0.00128 0.00024 0.00011
I7 -0.00070 0.00022 -0.00046
I8 -0.00118 0.00097 -0.00012
I9 -0.00277 0.00045 -0.00104
I10 -0.00140 0.00090 -0.00070
I11 0.00005 -0.00081 0.00104
I12 0.00130 0.00119 0.00103
I13 -0.00013 0.00245 0.00567
I14 0.00000 -0.00145 -0.00031
I15 0.00061 -0.00069 -0.00013
I16 0.00113 -0.00005 -0.00035
I17 -0.00068 0.00071 0.00102
I18 -0.00122 0.00037 0.00038
I19 -0.00070 0.00131 -0.00074
I20 -0.00308 -0.00443 0.00266
Hg1 -0.00198 0.00023 0.00161
Hg2 0.00203 0.00075 -0.00105
Tl1 -0.00078 -0.00119 0.00124
Tl2 -0.00114 -0.00178 -0.00155
Tl3 -0.00064 -0.00188 0.00140
Tl4 0.00132 -0.00210 0.00110
Tl5 -0.00024 -0.00069 -0.00030
Tl6 -0.00139 0.00011 0.00133
Tl7 -0.00024 0.00017 0.00039
Tl8 0.00028 0.00063 -0.00066

I4 moved by 0.00000 -0.01500 0.00000
Mg1 -0.00156 0.00256 -0.00102
Mg2 0.01679 -0.02966 -0.01712
Mg3 0.00135 0.00132 0.00116
Mg4 0.00091 -0.00013 0.00298
Rb1 0.00014 -0.00094 0.00062
Rb2 -0.00053 0.00002 -0.00027
I1 0.00077 -0.00004 -0.00101
I2 -0.00149 0.00037 0.00053
I3 -0.00023 -0.00146 0.00032
I4 -0.01712 0.05511 0.01422
I5 0.00059 0.00051 -0.00226
I6 0.00117 0.00032 0.00000
I7 0.00184 0.00046 0.00079
I8 -0.00106 0.00020 0.00011
I9 0.00321 -0.00121 -0.00094
I10 -0.00139 -0.00009 -0.00053
I11 -0.00026 -0.00059 0.00082
I12 0.00155 -0.00010 0.00002
I13 0.00202 -0.00022 -0.00281
I14 0.00009 -0.00139 -0.00055
I15 0.00087 -0.00053 -0.00023
I16 0.00096 -0.00154 -0.00049
I17 -0.00070 0.00021 0.00098
I18 -0.00082 0.00159 0.00010
I19 -0.00289 -0.01121 0.00095
I20 -0.00295 -0.00384 0.00276
Hg1 -0.00205 0.00142 0.00114
Hg2 0.00164 0.00121 -0.00179
Tl1 -0.00240 -0.00442 0.00026
Tl2 -0.00120 -0.00100 -0.00179
Tl3 -0.00057 -0.00436 0.00231
Tl4 0.00163 -0.00104 0.00148
Tl5 0.00033 0.00092 0.00073
Tl6 0.00079 -0.00401 -0.00089
Tl7 0.00073 0.00264 -0.00075
Tl8 -0.00016 -0.00106 0.00015

I4 moved by 0.00000 0.01500 0.00000
Mg1 -0.00173 -0.00065 -0.00062
Mg2 -0.01793 0.02913 0.01075
Mg3 0.00193 0.00058 0.00048
Mg4 0.00136 0.00099 0.00248
Rb1 -0.00015 0.00091 -0.00064
Rb2 0.00055 0.00189 0.00028
I1 0.00058 0.00140 -0.00080
I2 -0.00118 0.00014 0.00118
I3 -0.00187 0.00075 0.00026
I4 0.01840 -0.05231 -0.01408
I5 0.00075 0.00016 0.00211
I6 0.00084 0.00193 -0.00020
I7 -0.00317 0.00022 -0.00064
I8 -0.00095 0.00205 0.00010
I9 -0.00227 -0.00014 -0.00036
I10 -0.00144 0.00182 -0.00056
I11 -0.00070 -0.00078 0.00048
I12 0.00128 0.00182 0.00108
I13 0.00064 0.00075 0.00112
I14 -0.00010 -0.00128 -0.00038
I15 0.00130 -0.00010 -0.00030
I16 0.00113 0.00085 -0.00007
I17 -0.00066 0.00116 0.00083
I18 -0.00136 -0.00034 0.00050
I19 0.00071 0.01033 -0.00043
I20 0.00302 0.00119 -0.00188
Hg1 -0.00211 -0.00006 0.00149
Hg2 0.00251 0.00016 -0.00084
Tl1 0.00249 0.00236 0.00058
Tl2 -0.00176 -0.00297 -0.00151
Tl3 0.00033 0.00231 -0.00304
Tl4 0.00133 -0.00293 0.00181
Tl5 -0.00033 -0.00118 -0.00072
Tl6 -0.00087 -0.00049 0.00096
Tl7 -0.00072 -0.00122 0.00074
Tl8 0.00016 0.00154 -0.00016

I5 moved by -0.01500 0.00000 0.00002
Mg1 -0.00223 0.00085 -0.00122
Mg2 -0.00165 0.00033 -0.00303
Mg3 0.00272 0.00187 0.00008
Mg4 0.00250 0.00152 0.00204
Rb1 -0.00003 -0.00009 -0.00020
Rb2 0.00069 0.00089 -0.00059
I1 0.00090 0.00028 -0.00137
I2 -0.00228 0.00062 0.00083
I3 -0.00198 0.00007 0.00037
I4 0.00151 0.00056 -0.00014
I5 0.01957 0.00276 0.00660
I6 0.00152 -0.00002 0.00033
I7 -0.00215 -0.00063 -0.00176
I8 -0.00127 0.00106 0.00007
I9 0.00077 -0.00018 -0.00149
I10 -0.00110 0.00139 -0.00116
I11 -0.00338 0.00212 0.00095
I12 -0.00068 0.00336 0.00085
I13 0.00125 -0.00084 0.00016
I14 -0.00403 -0.00333 -0.00140
I15 0.00054 -0.00051 -0.00018
I16 0.00107 -0.00165 0.00097
I17 -0.00128 0.00040 0.00093
I18 -0.00601 -0.00191 -0.00086
I19 -0.00091 -0.00051 -0.00003
I20 0.00047 -0.00151 0.00033
Hg1 -0.00172 0.00049 0.00145
Hg2 0.00177 0.00051 -0.00146
Tl1 0.00028 -0.00079 0.00106
Tl2 -0.00119 -0.00199 -0.00096
Tl3 -0.00167 -0.00255 -0.00162
Tl4 -0.00002 -0.00266 0.00099
Tl5 0.00016 -0.00046 -0.00008
Tl6 -0.00133 -0.00037 -0.00106
Tl7 -0.00026 0.00020 0.00003
Tl8 -0.00058 0.00073 0.00058

I5 moved by 0.01500 0.00000 -0.00002
Mg1 -0.00106 0.00106 -0.00044
Mg2 -0.00060 0.00053 -0.00243
Mg3 0.00056 0.00002 0.00158
Mg4 -0.00024 -0.00064 0.00342
Rb1 -0.00004 0.00005 0.00025
Rb2 -0.00064 0.00100 0.00057
I1 0.00045 0.00109 -0.00043
I2 -0.00038 -0.00012 0.00088
I3 -0.00011 -0.00079 0.00020
I4 0.00066 0.00071 -0.00043
I5 -0.01820 -0.00205 -0.00671
I6 0.00049 0.00226 -0.00054
I7 0.00082 0.00133 0.00192
I8 -0.00074 0.00117 0.00014
I9 0.00019 -0.00119 0.00019
I10 -0.00172 0.00033 0.00007
I11 0.00244 -0.00355 0.00035
I12 0.00350 -0.00160 0.00024
I13 0.00142 0.00136 -0.00188
I14 0.00415 0.00072 0.00051
I15 0.00164 -0.00013 -0.00034
I16 0.00101 0.00092 -0.00153
I17 -0.00008 0.00096 0.00087
I18 0.00368 0.00310 0.00141
I19 -0.00125 -0.00013 0.00056
I20 -0.00045 -0.00117 0.00058
Hg1 -0.00244 0.00089 0.00118
Hg2 0.00239 0.00087 -0.00117
Tl1 -0.00008 -0.00121 -0.00021
Tl2 -0.00176 -0.00198 -0.00234
Tl3 0.00147 0.00052 0.00077
Tl4 0.00298 -0.00129 0.00231
Tl5 -0.00016 0.00021 0.00008
Tl6 0.00125 -0.00417 0.00093
Tl7 0.00026 0.00124 -0.00003
Tl8 0.00064 -0.00030 -0.00050

I5 moved by 0.00358 0.00000 -0.01457
Mg1 -0.00265 0.00199 0.00022
Mg2 -0.00210 0.00141 -0.00171
Mg3 0.00141 0.00090 0.00014
Mg4 0.00096 0.00027 0.00215
Rb1 -0.00041 -0.00009 0.00020
Rb2 -0.00055 0.00091 0.00028
I1 0.00086 0.00039 -0.00150
I2 -0.00210 0.00074 0.00094
I3 -0.00192 0.00024 0.00048
I4 0.00126 -0.00150 -0.00454
I5 0.00267 0.00282 0.02004
I6 0.00133 -0.00002 0.00044
I7 -0.00210 -0.00064 -0.00181
I8 -0.00103 0.00106 -0.00009
I9 0.00072 -0.00032 -0.00160
I10 -0.00120 0.00126 -0.00137
I11 0.00073 -0.00192 0.00083
I12 0.00242 -0.00036 0.00081
I13 0.00226 0.00282 -0.00300
I14 -0.00010 -0.00148 -0.00009
I15 0.00059 -0.00062 -0.00010
I16 0.00189 0.00231 -0.00291
I17 -0.00103 0.00037 0.00099
I18 -0.00115 0.00054 0.00081
I19 -0.00090 -0.00046 -0.00026
I20 -0.00008 -0.00374 -0.00448
Hg1 -0.00197 0.00046 0.00165
Hg2 0.00201 0.00063 -0.00159
Tl1 0.00065 -0.00085 0.00076
Tl2 -0.00085 -0.00192 -0.00122
Tl3 -0.00069 -0.00286 -0.00255
Tl4 0.00104 -0.00241 0.00031
Tl5 -0.00016 -0.00049 0.00013
Tl6 -0.00032 -0.00025 -0.00193
Tl7 0.00009 0.00019 -0.00024
Tl8 0.00043 0.00066 -0.00019

I5 moved by -0.00358 0.00000 0.01457
Mg1 -0.00062 -0.00010 -0.00187
Mg2 -0.00017 -0.00054 -0.00376
Mg3 0.00187 0.00101 0.00150
Mg4 0.00131 0.00059 0.00333
Rb1 0.00035 0.00004 -0.00014
Rb2 0.00059 0.00099 -0.00032
I1 0.00050 0.00098 -0.00031
I2 -0.00056 -0.00024 0.00076
I3 -0.00016 -0.00096 0.00010
I4 0.00091 0.00271 0.00381
I5 -0.00128 -0.00216 -0.02017
I6 0.00068 0.00226 -0.00064
I7 0.00077 0.00133 0.00197
I8 -0.00098 0.00117 0.00030
I9 0.00024 -0.00105 0.00030
I10 -0.00163 0.00046 0.00028
I11 -0.00170 0.00057 0.00048
I12 0.00041 0.00207 0.00027
I13 0.00040 -0.00236 0.00130
I14 0.00007 -0.00120 -0.00085
I15 0.00157 -0.00001 -0.00042
I16 0.00021 -0.00297 0.00231
I17 -0.00033 0.00099 0.00082
I18 -0.00100 0.00074 -0.00021
I19 -0.00127 -0.00017 0.00079
I20 0.00010 0.00114 0.00558
Hg1 -0.00218 0.00092 0.00098
Hg2 0.00214 0.00074 -0.00105
Tl1 -0.00044 -0.00115 0.00008
Tl2 -0.00212 -0.00206 -0.00207
Tl3 0.00047 0.00082 0.00172
Tl4 0.00193 -0.00154 0.00298
Tl5 0.00016 0.00026 -0.00013
Tl6 0.00021 -0.00429 0.00181
Tl7 -0.00009 0.00125 0.00024
Tl8 -0.00037 -0.00023 0.00026

I5 moved by 0.00000 -0.01500 0.00000
Mg1 -0.00197 0.00067 -0.00151
Mg2 -0.00137 0.00032 -0.00358
Mg3 0.00104 0.00075 0.00039
Mg4 0.00042 0.00023 0.00222
Rb1 0.00007 -0.00118 0.00008
Rb2 0.00009 -0.00022 0.00011
I1 0.00121 -0.00075 -0.00244
I2 -0.00080 -0.00015 0.00097
I3 -0.00061 -0.00080 0.00043
I4 0.00101 0.00082 -0.00166
I5 0.00308 0.03578 0.00312
I6 0.00200 -0.00269 0.00107
I7 0.00032 0.00223 0.00134
I8 -0.00099 0.00061 0.00001
I9 0.00046 -0.00106 -0.00007
I10 -0.00133 0.00039 -0.00016
I11 0.00282 -0.00384 0.00049
I12 0.00419 -0.00224 0.00044
I13 0.00027 -0.00286 0.00213
I14 -0.00132 -0.00119 -0.00083
I15 -0.00021 -0.00207 -0.00021
I16 0.00041 -0.00335 0.00261
I17 -0.00204 -0.00060 0.00095
I18 -0.00269 0.00077 -0.00023
I19 -0.00103 -0.00177 -0.00072
I20 -0.00009 -0.00123 -0.00121
Hg1 -0.00179 0.00128 0.00181
Hg2 0.00196 0.00212 -0.00134
Tl1 0.00074 -0.00144 0.00123
Tl2 -0.00089 -0.00223 -0.00089
Tl3 -0.00236 -0.00734 -0.00441
Tl4 -0.00082 -0.00572 -0.00048
Tl5 0.00033 0.00177 0.00032
Tl6 0.00006 -0.00526 0.00048
Tl7 -0.00015 0.00218 -0.00013
Tl8 -0.00003 -0.00189 -0.00033

I5 moved by 0.00000 0.01500 0.00000
Mg1 -0.00131 0.00127 -0.00013
Mg2 -0.00089 0.00051 -0.00189
Mg3 0.00224 0.00119 0.00126
Mg4 0.00185 0.00060 0.00324
Rb1 -0.00009 0.00114 -0.00006
Rb2 -0.00007 0.00212 -0.00013
I1 0.00013 0.00212 0.00066
I2 -0.00188 0.00067 0.00073
I3 -0.00146 0.00007 0.00014
I4 0.00117 0.00047 0.00107
I5 -0.00174 -0.03495 -0.00320
I6 0.00001 0.00492 -0.00128
I7 -0.00164 -0.00153 -0.00118
I8 -0.00102 0.00163 0.00019
I9 0.00050 -0.00029 -0.00124
I10 -0.00149 0.00131 -0.00092
I11 -0.00370 0.00242 0.00080
I12 -0.00144 0.00402 0.00066
I13 0.00237 0.00331 -0.00376
I14 0.00130 -0.00151 -0.00010
I15 0.00235 0.00142 -0.00031
I16 0.00170 0.00269 -0.00326
I17 0.00071 0.00197 0.00085
I18 0.00052 0.00053 0.00082
I19 -0.00114 0.00113 0.00122
I20 0.00010 -0.00147 0.00214
Hg1 -0.00237 0.00009 0.00082
Hg2 0.00219 -0.00074 -0.00128
Tl1 -0.00052 -0.00059 -0.00037
Tl2 -0.00209 -0.00171 -0.00242
Tl3 0.00196 0.00469 0.00329
Tl4 0.00397 0.00227 0.00399
Tl5 -0.00033 -0.00202 -0.00032
Tl6 -0.00014 0.00067 -0.00057
Tl7 0.00015 -0.00072 0.00013
Tl8 0.00009 0.00232 0.00041

I6 moved by -0.01500 0.00000 0.00002
Mg1 -0.00187 0.00117 -0.00107
Mg2 -0.00200 0.00059 -0.00351
Mg3 0.00280 0.00001 0.00064
Mg4 0.00191 -0.00009 0.00242
Rb1 0.00012 0.00007 -0.00007
Rb2 -0.00003 0.00111 0.00001
I1 0.00134 0.00082 0.00132
I2 -0.00152 0.00025 0.00096
I3 -0.00281 0.00022 0.00005
I4 0.00122 0.00080 -0.00054
I5 0.00118 0.00135 0.00038
I6 0.06768 0.00010 -0.03436
I7 -0.00093 0.00033 -0.00001
I8 -0.00410 0.00188 0.00066
I9 0.00070 -0.00197 0.00029
I10 -0.00129 0.00047 -0.00148
I11 -0.00331 -0.00479 0.00072
I12 -0.00161 -0.00151 0.00076
I13 0.00108 0.00158 0.00065
I14 -0.00032 -0.00123 -0.00041
I15 -0.00506 0.00147 -0.00161
I16 0.00103 0.00175 0.00121
I17 -0.00646 0.00310 -0.00160
I18 -0.00170 0.00069 0.00033
I19 -0.00071 -0.00032 0.00035
I20 0.00017 -0.00123 0.00037
Hg1 0.00283 0.00055 -0.00215
Hg2 -0.04834 0.00068 0.03670
Tl1 0.00053 -0.00066 0.00079
Tl2 -0.00150 -0.00254 -0.00148
Tl3 -0.00064 -0.00193 -0.00061
Tl4 0.00028 -0.00016 0.00074
Tl5 0.00168 -0.00002 -0.00065
Tl6 0.00006 -0.00188 0.00018
Tl7 -0.00014 -0.00100 0.00019
Tl8 -0.00026 0.00035 -0.00015

I6 moved by 0.01500 0.00000 -0.00002
Mg1 -0.00143 0.00074 -0.00059
Mg2 -0.00026 0.00028 -0.00196
Mg3 0.00049 0.00190 0.00102
Mg4 0.00037 0.00094 0.00304
Rb1 -0.00012 -0.00011 0.00006
Rb2 0.00003 0.00078 -0.00001
I1 0.00002 0.00056 -0.00314
I2 -0.00115 0.00027 0.00075
I3 0.00072 -0.00094 0.00053
I4 0.00096 0.00046 -0.00005
I5 0.00015 -0.00064 -0.00053
I6 -0.06808 0.00217 0.03657
I7 -0.00040 0.00036 0.00017
I8 0.00213 0.00036 -0.00048
I9 0.00026 0.00061 -0.00159
I10 -0.00153 0.00123 0.00039
I11 0.00237 0.00351 0.00058
I12 0.00439 0.00315 0.00033
I13 0.00160 -0.00106 -0.00235
I14 0.00029 -0.00144 -0.00052
I15 0.00702 -0.00204 0.00104
I16 0.00104 -0.00247 -0.00178
I17 0.00527 -0.00180 0.00349
I18 -0.00048 0.00057 0.00027
I19 -0.00145 -0.00033 0.00021
I20 -0.00015 -0.00144 0.00056
Hg1 -0.00695 0.00083 0.00470
Hg2 0.05496 0.00071 -0.04158
Tl1 -0.00032 -0.00135 0.00006
Tl2 -0.00146 -0.00142 -0.00181
Tl3 0.00043 -0.00008 -0.00024
Tl4 0.00267 -0.00384 0.00256
Tl5 -0.00167 -0.00024 0.00063
Tl6 -0.00007 -0.00273 -0.00018
Tl7 0.00008 0.00238 -0.00027
Tl8 0.00026 0.00012 0.00015

I6 moved by 0.00358 0.00000 -0.01457
Mg1 -0.00214 0.00071 -0.00049
Mg2 -0.00112 -0.00040 -0.00173
Mg3 0.00094 0.00108 -0.00042
Mg4 0.00106 0.00088 0.00311
Rb1 -0.00012 -0.00006 0.00019
Rb2 0.00006 0.00105 -0.00014
I1 0.00053 0.00182 -0.00620
I2 -0.00123 0.00029 0.00052
I3 -0.00092 -0.00162 0.00085
I4 0.00117 0.00069 -0.00042
I5 0.00097 0.00125 0.00045
I6 -0.05084 0.00091 0.05892
I7 -0.00063 0.00044 -0.00010
I8 0.00031 0.00117 -0.00123
I9 0.00029 0.00047 -0.00143
I10 -0.00113 0.00060 -0.00109
I11 0.00054 0.00085 0.00102
I12 0.00355 0.00264 0.00057
I13 0.00233 -0.00190 -0.00353
I14 -0.00035 -0.00098 -0.00046
I15 0.00356 -0.00082 0.00070
I16 0.00166 -0.00411 -0.00269
I17 -0.00097 0.00087 0.00115
I18 -0.00116 0.00061 0.00046
I19 -0.00187 0.00169 -0.00545
I20 0.00017 -0.00115 -0.00024
Hg1 -0.00421 0.00067 0.00558
Hg2 0.05405 0.00108 -0.04336
Tl1 0.00002 -0.00156 0.00015
Tl2 -0.00109 -0.00157 -0.00092
Tl3 -0.00081 0.00162 -0.00170
Tl4 0.00160 -0.00362 0.00155
Tl5 -0.00098 0.00017 0.00176
Tl6 -0.00018 -0.00198 -0.00048
Tl7 -0.00331 -0.00196 -0.00534
Tl8 0.00025 0.00021 0.00045

I6 moved by -0.00358 0.00000 0.01457
Mg1 -0.00113 0.00121 -0.00117
Mg2 -0.00115 0.00127 -0.00375
Mg3 0.00236 0.00082 0.00207
Mg4 0.00122 -0.00001 0.00236
Rb1 0.00012 0.00001 -0.00019
Rb2 -0.00006 0.00085 0.00014
I1 0.00082 -0.00051 0.00459
I2 -0.00145 0.00022 0.00118
I3 -0.00116 0.00089 -0.00027
I4 0.00100 0.00058 -0.00017
I5 0.00036 -0.00056 -0.00062
I6 0.05028 0.00138 -0.05746
I7 -0.00070 0.00026 0.00026
I8 -0.00228 0.00106 0.00141
I9 0.00068 -0.00183 0.00013
I10 -0.00170 0.00111 0.00002
I11 -0.00152 -0.00223 0.00028
I12 -0.00074 -0.00095 0.00050
I13 0.00032 0.00248 0.00187
I14 0.00034 -0.00169 -0.00047
I15 -0.00137 0.00017 -0.00123
I16 0.00043 0.00332 0.00210
I17 -0.00041 0.00051 0.00063
I18 -0.00101 0.00065 0.00014
I19 -0.00033 -0.00227 0.00581
I20 -0.00015 -0.00152 0.00117
Hg1 0.00014 0.00070 -0.00297
Hg2 -0.04726 0.00033 0.03920
Tl1 0.00020 -0.00044 0.00069
Tl2 -0.00187 -0.00240 -0.00238
Tl3 0.00059 -0.00360 0.00088
Tl4 0.00136 -0.00033 0.00175
Tl5 0.00101 -0.00041 -0.00178
Tl6 0.00018 -0.00263 0.00048
Tl7 0.00317 0.00331 0.00523
Tl8 -0.00026 0.00026 -0.00044

I6 moved by 0.00000 -0.01500 0.00000
Mg1 -0.00166 0.00016 0.00005
Mg2 -0.00076 0.00045 -0.00271
Mg3 0.00159 0.00070 0.00093
Mg4 0.00206 -0.00011 0.00318
Rb1 -0.00003 0.00036 0.00003
Rb2 -0.00017 0.00165 -0.00029
I1 0.00074 0.00082 -0.00006
I2 -0.00136 0.00029 0.00072
I3 -0.00157 -0.00044 0.00031
I4 0.00086 -0.00017 0.00053
I5 -0.00047 -0.00345 -0.00153
I6 0.00010 0.02696 -0.00066
I7 -0.00061 -0.00016 0.00015
I8 -0.00178 0.00153 -0.00013
I9 0.00042 -0.00056 -0.00062
I10 -0.00138 0.00071 -0.00108
I11 -0.00404 -0.00503 0.00058
I12 -0.00044 -0.00073 0.00087
I13 0.00218 -0.00142 -0.00247
I14 0.00099 -0.00212 -0.00054
I15 0.00212 -0.00049 -0.00006
I16 0.00180 -0.00444 -0.00392
I17 0.00070 0.00071 0.00159
I18 -0.00035 -0.00029 0.00033
I19 -0.00076 -0.00060 0.00225
I20 -0.00022 -0.00220 0.00127
Hg1 -0.00165 0.00225 0.00082
Hg2 0.00244 -0.00194 -0.00118
Tl1 -0.00028 -0.00097 -0.00002
Tl2 -0.00175 -0.00203 -0.00201
Tl3 0.00104 -0.00217 0.00172
Tl4 0.00338 -0.00453 0.00349
Tl5 -0.00019 -0.00048 -0.00020
Tl6 0.00026 -0.00142 -0.00013
Tl7 -0.00112 -0.00175 -0.00166
Tl8 -0.00006 0.00091 0.00046

I6 moved by 0.00000 0.01500 0.00000
Mg1 -0.00161 0.00173 -0.00169
Mg2 -0.00151 0.00043 -0.00275
Mg3 0.00168 0.00118 0.00072
Mg4 0.00021 0.00099 0.00228
Rb1 0.00003 -0.00041 -0.00003
Rb2 0.00017 0.00024 0.00029
I1 0.00062 0.00056 -0.00173
I2 -0.00131 0.00022 0.00099
I3 -0.00051 -0.00027 0.00026
I4 0.00132 0.00144 -0.00115
I5 0.00180 0.00416 0.00138
I6 0.00218 -0.02469 0.00034
I7 -0.00072 0.00086 0.00001
I8 -0.00025 0.00070 0.00035
I9 0.00054 -0.00082 -0.00068
I10 -0.00145 0.00101 0.00000
I11 0.00317 0.00374 0.00071
I12 0.00322 0.00242 0.00023
I13 0.00046 0.00196 0.00081
I14 -0.00098 -0.00055 -0.00040
I15 0.00004 -0.00016 -0.00048
I16 0.00032 0.00365 0.00325
I17 -0.00208 0.00068 0.00020
I18 -0.00185 0.00156 0.00027
I19 -0.00140 -0.00006 -0.00171
I20 0.00023 -0.00047 -0.00031
Hg1 -0.00246 -0.00088 0.00177
Hg2 0.00142 0.00332 -0.00121
Tl1 0.00051 -0.00102 0.00088
Tl2 -0.00123 -0.00196 -0.00130
Tl3 -0.00134 0.00043 -0.00269
Tl4 -0.00031 0.00025 -0.00006
Tl5 0.00020 0.00024 0.00019
Tl6 -0.00025 -0.00321 0.00013
Tl7 0.00106 0.00317 0.00159
Tl8 0.00006 -0.00043 -0.00047

I9 moved by -0.01500 0.00000 0.00002
Mg1 -0.00140 0.00097 -0.00089
Mg2 -0.05308 -0.00299 -0.01585
Mg3 0.00183 0.00107 0.00086
Mg4 0.00091 0.00026 0.00319
Rb1 0.00048 -0.00036 0.00025
Rb2 -0.00093 0.00185 0.00042
I1 0.00064 0.00048 -0.00080
I2 -0.00166 0.00031 0.00160
I3 -0.00134 -0.00026 0.00019
I4 -0.00647 0.00341 0.00119
I5 0.00096 0.00033 0.00025
I6 0.00123 0.00105 -0.00025
I7 -0.00355 -0.00287 0.00061
I8 -0.00383 0.00469 0.00046
I9 0.07906 0.00232 0.01312
I10 -0.00184 0.00075 -0.00056
I11 -0.00014 -0.00055 0.00304
I12 0.00129 0.00081 0.00059
I13 -0.00188 0.00003 -0.00753
I14 -0.00007 -0.00155 -0.00032
I15 0.00076 -0.00014 -0.00061
I16 0.00101 -0.00033 -0.00029
I17 -0.00074 0.00059 0.00092
I18 -0.00157 0.00041 -0.00035
I19 -0.00577 -0.00239 0.00116
I20 0.00005 -0.00115 0.00047
Hg1 -0.00237 -0.00072 0.00140
Hg2 0.00151 0.00095 -0.00131
Tl1 -0.00333 -0.00069 -0.00099
Tl2 -0.00189 -0.00191 -0.00184
Tl3 0.00034 -0.00110 0.00040
Tl4 0.00131 -0.00194 0.00168
Tl5 0.00067 0.00046 0.00037
Tl6 0.00086 -0.00269 -0.00011
Tl7 0.00068 0.00101 0.00003
Tl8 -0.00173 -0.00009 -0.00051

I9 moved by 0.01500 0.00000 -0.00002
Mg1 -0.00189 0.00094 -0.00076
Mg2 0.04731 0.00359 0.00937
Mg3 0.00145 0.00084 0.00079
Mg4 0.00138 0.00060 0.00229
Rb1 -0.00048 0.00031 -0.00025
Rb2 0.00094 0.00005 -0.00042
I1 0.00071 0.00089 -0.00100
I2 -0.00100 0.00020 0.00008
I3 -0.00075 -0.00045 0.00038
I4 0.00862 -0.00208 -0.00178
I5 0.00038 0.00037 -0.00040
I6 0.00080 0.00118 0.00004
I7 0.00226 0.00365 -0.00047
I8 0.00185 -0.00252 -0.00026
I9 -0.07508 -0.00346 -0.01341
I10 -0.00099 0.00096 -0.00053
I11 -0.00081 -0.00081 -0.00174
I12 0.00154 0.00090 0.00050
I13 0.00455 0.00048 0.00578
I14 0.00005 -0.00113 -0.00061
I15 0.00141 -0.00050 0.00009
I16 0.00107 -0.00039 -0.00028
I17 -0.00062 0.00077 0.00088
I18 -0.00060 0.00086 0.00096
I19 0.00360 0.00171 -0.00063
I20 -0.00003 -0.00152 0.00046
Hg1 -0.00176 0.00207 0.00124
Hg2 0.00262 0.00043 -0.00132
Tl1 0.00395 -0.00131 0.00193
Tl2 -0.00107 -0.00206 -0.00145
Tl3 -0.00057 -0.00091 -0.00128
Tl4 0.00165 -0.00203 0.00162
Tl5 -0.00067 -0.00070 -0.00036
Tl6 -0.00086 -0.00194 0.00009
Tl7 -0.00068 0.00044 -0.00004
Tl8 0.00174 0.00057 0.00049

I9 moved by 0.00358 0.00000 -0.01457
Mg1 -0.00151 0.00080 -0.00117
Mg2 -0.00169 0.00055 -0.00403
Mg3 0.00148 0.00046 0.00122
Mg4 0.00169 0.00052 0.00336
Rb1 0.00007 -0.00019 -0.00013
Rb2 0.00070 -0.00145 -0.00164
I1 0.00066 0.00062 -0.00085
I2 -0.00135 0.00008 0.00061
I3 -0.00129 0.00015 0.00003
I4 0.00288 -0.00031 -0.00027
I5 -0.00023 0.00093 -0.00132
I6 0.00186 0.00116 -0.00062
I7 0.00032 0.00128 0.00020
I8 -0.00027 0.00033 0.00041
I9 -0.00509 -0.00249 0.01835
I10 -0.00140 0.00094 -0.00048
I11 0.00171 -0.00138 -0.00707
I12 0.00147 0.00096 0.00043
I13 -0.00182 0.00012 -0.00493
I14 0.00055 -0.00031 -0.00097
I15 0.00106 -0.00042 -0.00043
I16 0.00124 -0.00015 -0.00022
I17 -0.00084 0.00102 0.00066
I18 -0.00132 0.00052 -0.00001
I19 -0.00006 0.00025 0.00042
I20 -0.00008 -0.00109 0.00054
Hg1 -0.00159 0.00093 0.00050
Hg2 0.00151 0.00143 -0.00115
Tl1 0.00093 -0.00085 0.00094
Tl2 -0.00149 -0.00225 -0.00180
Tl3 -0.00061 -0.00076 0.00037
Tl4 0.00151 -0.00242 0.00176
Tl5 0.00016 0.00027 -0.00009
Tl6 0.00007 -0.00228 0.00031
Tl7 -0.00013 0.00054 -0.00001
Tl8 0.00086 0.00248 -0.00291

I9 moved by -0.00358 0.00000 0.01457
Mg1 -0.00177 0.00110 -0.00047
Mg2 -0.00031 0.00033 -0.00137
Mg3 0.00180 0.00143 0.00044
Mg4 0.00057 0.00034 0.00212
Rb1 -0.00008 0.00014 0.00013
Rb2 -0.00072 0.00344 0.00168
I1 0.00069 0.00075 -0.00095
I2 -0.00131 0.00042 0.00110
I3 -0.00079 -0.00086 0.00054
I4 -0.00068 0.00156 -0.00034
I5 0.00154 -0.00022 0.00114
I6 0.00014 0.00108 0.00042
I7 -0.00165 -0.00058 -0.00004
I8 -0.00176 0.00192 -0.00019
I9 0.00588 0.00085 -0.01970
I10 -0.00142 0.00078 -0.00060
I11 -0.00275 0.00001 0.00862
I12 0.00136 0.00076 0.00065
I13 0.00444 0.00038 0.00319
I14 -0.00056 -0.00234 0.00003
I15 0.00111 -0.00022 -0.00010
I16 0.00084 -0.00057 -0.00036
I17 -0.00052 0.00035 0.00115
I18 -0.00085 0.00074 0.00061
I19 -0.00209 -0.00088 0.00010
I20 0.00009 -0.00157 0.00039
Hg1 -0.00254 0.00040 0.00213
Hg2 0.00263 -0.00007 -0.00146
Tl1 -0.00078 -0.00115 -0.00009
Tl2 -0.00147 -0.00173 -0.00151
Tl3 0.00039 -0.00124 -0.00121
Tl4 0.00145 -0.00156 0.00154
Tl5 -0.00017 -0.00052 0.00009
Tl6 -0.00007 -0.00233 -0.00030
Tl7 0.00013 0.00089 0.00001
Tl8 -0.00080 -0.00185 0.00264

I9 moved by 0.00000 -0.01500 0.00000
Mg1 -0.00174 0.00188 -0.00063
Mg2 -0.00509 -0.00121 -0.00355
Mg3 0.00173 0.00163 0.00047
Mg4 0.00146 -0.00012 0.00271
Rb1 0.00002 0.00003 -0.00019
Rb2 0.00106 -0.00266 -0.00220
I1 0.00042 -0.00024 -0.00091
I2 -0.00153 0.00054 0.00081
I3 -0.00056 -0.00164 0.00057
I4 0.00352 0.00009 -0.00086
I5 0.00117 -0.00004 0.00042
I6 -0.00030 0.00125 0.00077
I7 -0.00346 -0.00275 0.00066
I8 0.00321 -0.00332 -0.00048
I9 0.00318 0.01911 -0.00181
I10 -0.00132 0.00034 -0.00055
I11 -0.00061 0.00042 0.00132
I12 0.00139 0.00056 0.00062
I13 0.00115 0.00142 -0.00114
I14 -0.00033 -0.00221 -0.00032
I15 0.00097 0.00007 -0.00019
I16 0.00087 -0.00113 -0.00035
I17 -0.00051 0.00018 0.00133
I18 -0.00129 0.00073 0.00011
I19 -0.00250 -0.00056 0.00047
I20 0.00028 -0.00252 0.00060
Hg1 -0.00375 -0.00135 0.00290
Hg2 0.00318 -0.00133 -0.00154
Tl1 0.00019 -0.00155 0.00041
Tl2 -0.00143 -0.00071 -0.00152
Tl3 -0.00025 -0.00181 -0.00027
Tl4 0.00146 -0.00112 0.00154
Tl5 0.00005 -0.00030 0.00020
Tl6 -0.00015 -0.00158 0.00030
Tl7 -0.00013 0.00119 -0.00044
Tl8 -0.00036 -0.00126 0.00072

I9 moved by 0.00000 0.01500 0.00000
Mg1 -0.00154 0.00003 -0.00102
Mg2 0.00307 0.00213 -0.00184
Mg3 0.00154 0.00028 0.00118
Mg4 0.00081 0.00098 0.00276
Rb1 -0.00002 -0.00007 0.00019
Rb2 -0.00112 0.00478 0.00237
I1 0.00093 0.00159 -0.00090
I2 -0.00113 -0.00003 0.00090
I3 -0.00150 0.00090 0.00001
I4 -0.00135 0.00116 0.00026
I5 0.00016 0.00073 -0.00058
I6 0.00228 0.00099 -0.00096
I7 0.00221 0.00351 -0.00052
I8 -0.00509 0.00545 0.00066
I9 -0.00259 -0.02040 0.00021
I10 -0.00151 0.00138 -0.00053
I11 -0.00035 -0.00178 -0.00005
I12 0.00144 0.00115 0.00047
I13 0.00155 -0.00090 -0.00052
I14 0.00031 -0.00046 -0.00061
I15 0.00119 -0.00071 -0.00033
I16 0.00120 0.00040 -0.00023
I17 -0.00084 0.00118 0.00048
I18 -0.00088 0.00054 0.00048
I19 0.00034 -0.00006 0.00005
I20 -0.00027 -0.00013 0.00033
Hg1 -0.00042 0.00248 -0.00014
Hg2 0.00099 0.00264 -0.00107
Tl1 -0.00002 -0.00046 0.00043
Tl2 -0.00153 -0.00326 -0.00178
Tl3 0.00004 -0.00020 -0.00059
Tl4 0.00150 -0.00284 0.00176
Tl5 -0.00006 0.00005 -0.00020
Tl6 0.00015 -0.00303 -0.00030
Tl7 0.00013 0.00025 0.00043
Tl8 0.00038 0.00176 -0.00079

I10 moved by -0.01500 0.00000 0.00002
Mg1 -0.04432 0.00029 -0.00955
Mg2 -0.00091 0.00052 -0.00269
Mg3 0.00137 0.00094 0.00134
Mg4 0.00130 0.00040 0.00267
Rb1 -0.00083 0.00037 0.00012
Rb2 0.00045 0.00059 0.00019
I1 -0.00512 -0.00161 -0.00005
I2 -0.00133 0.00019 0.00084
I3 -0.00106 -0.00034 0.00090
I4 0.00115 0.00066 -0.00030
I5 0.00097 0.00043 0.00021
I6 0.00112 0.00116 0.00022
I7 -0.00276 -0.00250 0.00061
I8 -0.00402 0.00298 0.00159
I9 0.00005 -0.00059 -0.00075
I10 0.06929 0.00186 0.00979
I11 -0.00060 -0.00065 0.00068
I12 0.00147 0.00073 0.00339
I13 0.00133 0.00021 -0.00085
I14 -0.00044 -0.00155 -0.00101
I15 0.00092 -0.00014 0.00000
I16 -0.00232 -0.00022 -0.00770
I17 -0.00125 0.00108 0.00008
I18 -0.00113 0.00050 0.00041
I19 -0.00116 -0.00066 0.00018
I20 -0.00624 0.00061 0.00147
Hg1 -0.00107 0.00121 0.00122
Hg2 0.00252 0.00122 -0.00101
Tl1 -0.00029 -0.00078 0.00033
Tl2 -0.00501 -0.00177 -0.00270
Tl3 -0.00025 -0.00105 -0.00044
Tl4 0.00204 -0.00204 0.00237
Tl5 -0.00134 -0.00062 0.00005
Tl6 -0.00151 -0.00232 -0.00086
Tl7 -0.00156 0.00092 -0.00070
Tl8 0.00055 0.00000 -0.00002

I10 moved by 0.01500 0.00000 -0.00002
Mg1 0.04430 0.00164 0.00867
Mg2 -0.00135 0.00034 -0.00277
Mg3 0.00189 0.00097 0.00030
Mg4 0.00096 0.00046 0.00280
Rb1 0.00083 -0.00042 -0.00012
Rb2 -0.00044 0.00131 -0.00019
I1 0.00649 0.00302 -0.00176
I2 -0.00134 0.00031 0.00087
I3 -0.00103 -0.00038 -0.00030
I4 0.00102 0.00061 -0.00030
I5 0.00034 0.00027 -0.00038
I6 0.00088 0.00108 -0.00043
I7 0.00142 0.00313 -0.00044
I8 0.00197 -0.00068 -0.00136
I9 0.00090 -0.00078 -0.00056
I10 -0.07493 -0.00017 -0.01164
I11 -0.00036 -0.00071 0.00062
I12 0.00134 0.00098 -0.00231
I13 0.00133 0.00029 -0.00086
I14 0.00043 -0.00112 0.00007
I15 0.00126 -0.00051 -0.00052
I16 0.00441 -0.00050 0.00717
I17 -0.00010 0.00029 0.00171
I18 -0.00104 0.00077 0.00019
I19 -0.00102 0.00002 0.00035
I20 0.00626 -0.00333 -0.00055
Hg1 -0.00309 0.00017 0.00140
Hg2 0.00164 0.00016 -0.00162
Tl1 0.00050 -0.00122 0.00052
Tl2 0.00166 -0.00221 -0.00067
Tl3 0.00004 -0.00095 -0.00041
Tl4 0.00094 -0.00193 0.00096
Tl5 0.00134 0.00041 -0.00006
Tl6 0.00150 -0.00231 0.00088
Tl7 0.00156 0.00053 0.00072
Tl8 -0.00055 0.00048 0.00003

I10 moved by 0.00358 0.00000 -0.01457
Mg1 -0.00153 0.00092 -0.00255
Mg2 -0.00100 0.00043 -0.00316
Mg3 0.00218 0.00094 0.00156
Mg4 0.00087 0.00041 0.00323
Rb1 0.00034 -0.00064 -0.00052
Rb2 0.00008 0.00082 -0.00014
I1 0.00255 0.00160 -0.00076
I2 -0.00161 0.00057 0.00065
I3 -0.00130 -0.00036 0.00010
I4 0.00102 0.00064 -0.00015
I5 0.00000 0.00070 -0.00111
I6 0.00008 0.00059 -0.00096
I7 0.00013 0.00113 0.00030
I8 -0.00008 0.00037 -0.00017
I9 0.00057 -0.00071 -0.00057
I10 -0.00814 0.00233 0.02078
I11 -0.00041 -0.00076 0.00054
I12 0.00420 0.00133 -0.00868
I13 0.00178 0.00083 -0.00080
I14 -0.00030 -0.00146 -0.00081
I15 0.00169 -0.00107 -0.00146
I16 -0.00216 -0.00027 -0.00450
I17 -0.00111 0.00091 0.00031
I18 -0.00067 0.00117 -0.00010
I19 -0.00124 -0.00068 0.00033
I20 0.00180 -0.00218 0.00044
Hg1 -0.00222 0.00054 0.00097
Hg2 0.00243 0.00099 -0.00124
Tl1 0.00012 -0.00102 0.00026
Tl2 -0.00051 -0.00195 -0.00122
Tl3 -0.00009 -0.00101 -0.00031
Tl4 0.00101 -0.00192 0.00246
Tl5 0.00054 -0.00068 -0.00025
Tl6 0.00036 -0.00178 -0.00042
Tl7 0.00067 -0.00103 -0.00227
Tl8 -0.00005 0.00030 0.00023

I10 moved by -0.00358 0.00000 0.01457
Mg1 -0.00194 0.00099 0.00089
Mg2 -0.00126 0.00043 -0.00231
Mg3 0.00110 0.00097 0.00008
Mg4 0.00140 0.00045 0.00223
Rb1 -0.00034 0.00054 0.00049
Rb2 -0.00007 0.00107 0.00015
I1 -0.00122 -0.00025 -0.00104
I2 -0.00107 -0.00006 0.00106
I3 -0.00079 -0.00036 0.00048
I4 0.00115 0.00062 -0.00045
I5 0.00134 0.00000 0.00097
I6 0.00196 0.00165 0.00076
I7 -0.00146 -0.00042 -0.00015
I8 -0.00193 0.00187 0.00037
I9 0.00039 -0.00065 -0.00073
I10 0.00542 -0.00071 -0.02193
I11 -0.00055 -0.00060 0.00076
I12 -0.00128 0.00039 0.00949
I13 0.00089 -0.00032 -0.00090
I14 0.00028 -0.00121 -0.00012
I15 0.00046 0.00045 0.00095
I16 0.00429 -0.00046 0.00394
I17 -0.00024 0.00046 0.00149
I18 -0.00151 0.00008 0.00071
I19 -0.00093 0.00004 0.00019
I20 -0.00181 -0.00048 0.00050
Hg1 -0.00193 0.00083 0.00167
Hg2 0.00172 0.00039 -0.00138
Tl1 0.00010 -0.00099 0.00059
Tl2 -0.00240 -0.00201 -0.00208
Tl3 -0.00012 -0.00100 -0.00054
Tl4 0.00195 -0.00206 0.00083
Tl5 -0.00053 0.00050 0.00021
Tl6 -0.00039 -0.00291 0.00054
Tl7 -0.00073 0.00261 0.00252
Tl8 0.00005 0.00016 -0.00024

I10 moved by 0.00000 -0.01500 0.00000
Mg1 -0.00295 -0.00113 -0.00121
Mg2 -0.00097 0.00144 -0.00254
Mg3 0.00163 0.00031 0.00088
Mg4 0.00097 0.00137 0.00266
Rb1 0.00049 -0.00146 -0.00061
Rb2 0.00001 0.00101 -0.00019
I1 -0.00121 0.00061 -0.00058
I2 -0.00093 -0.00047 0.00080
I3 -0.00102 0.00000 0.00036
I4 0.00132 -0.00033 -0.00028
I5 0.00119 -0.00011 0.00046
I6 0.00062 0.00096 -0.00046
I7 -0.00318 -0.00281 0.00073
I8 0.00129 -0.00044 -0.00116
I9 0.00038 -0.00120 -0.00060
I10 -0.00024 0.01463 0.00133
I11 -0.00044 -0.00098 0.00056
I12 0.00153 0.00205 0.00011
I13 0.00077 -0.00089 -0.00097
I14 -0.00021 -0.00121 -0.00070
I15 0.00168 -0.00142 0.00025
I16 0.00139 0.00093 0.00031
I17 -0.00046 0.00093 0.00115
I18 -0.00146 -0.00033 0.00054
I19 -0.00160 -0.00196 0.00000
I20 0.00229 -0.00183 0.00004
Hg1 -0.00236 0.00035 0.00166
Hg2 0.00218 0.00060 -0.00127
Tl1 -0.00004 0.00012 0.00037
Tl2 -0.00170 -0.00257 -0.00168
Tl3 -0.00003 -0.00017 -0.00054
Tl4 0.00152 -0.00281 0.00170
Tl5 -0.00072 -0.00076 0.00016
Tl6 -0.00012 -0.00262 -0.00083
Tl7 0.00033 -0.00074 -0.00072
Tl8 0.00003 0.00093 0.00028

I10 moved by 0.00000 0.01500 0.00000
Mg1 -0.00057 0.00303 -0.00049
Mg2 -0.00130 -0.00058 -0.00293
Mg3 0.00165 0.00160 0.00077
Mg4 0.00130 -0.00051 0.00280
Rb1 -0.00046 0.00127 0.00052
Rb2 -0.00001 0.00088 0.00019
I1 0.00256 0.00075 -0.00122
I2 -0.00174 0.00099 0.00091
I3 -0.00106 -0.00072 0.00022
I4 0.00085 0.00158 -0.00031
I5 0.00014 0.00081 -0.00062
I6 0.00138 0.00127 0.00025
I7 0.00178 0.00345 -0.00055
I8 -0.00336 0.00271 0.00139
I9 0.00059 -0.00016 -0.00071
I10 -0.00228 -0.01296 -0.00231
I11 -0.00053 -0.00038 0.00075
I12 0.00128 -0.00034 0.00102
I13 0.00191 0.00142 -0.00074
I14 0.00019 -0.00146 -0.00024
I15 0.00049 0.00078 -0.00080
I16 0.00065 -0.00165 -0.00093
I17 -0.00090 0.00043 0.00065
I18 -0.00071 0.00159 0.00005
I19 -0.00055 0.00137 0.00054
I20 -0.00228 -0.00083 0.00089
Hg1 -0.00179 0.00103 0.00097
Hg2 0.00197 0.00078 -0.00136
Tl1 0.00026 -0.00213 0.00048
Tl2 -0.00122 -0.00139 -0.00162
Tl3 -0.00019 -0.00183 -0.00031
Tl4 0.00145 -0.00116 0.00160
Tl5 0.00075 0.00064 -0.00025
Tl6 0.00011 -0.00202 0.00087
Tl7 -0.00035 0.00221 0.00078
Tl8 -0.00003 -0.00047 -0.00028

I14 moved by -0.01500 0.00000 0.00002
Mg1 -0.00102 0.00085 -0.00066
Mg2 -0.00086 0.00042 -0.00287
Mg3 -0.00952 -0.01492 0.00803
Mg4 0.00056 0.00026 0.00285
Rb1 -0.00253 0.00039 -0.00088
Rb2 -0.00056 0.00065 -0.00062
I1 0.00044 0.00111 -0.00033
I2 -0.00122 0.00025 0.00090
I3 -0.00159 -0.00146 0.00320
I4 0.00094 0.00073 -0.00034
I5 -0.00349 -0.00098 -0.00119
I6 0.00070 0.00211 -0.00054
I7 -0.00020 0.00045 0.00009
I8 -0.00084 0.00134 0.00031
I9 0.00042 -0.00101 -0.00009
I10 -0.00185 0.00066 -0.00095
I11 -0.00044 -0.00096 0.00057
I12 -0.00482 -0.00141 0.00085
I13 0.00077 0.00004 -0.00085
I14 0.03098 0.01604 -0.01187
I15 0.00107 -0.00025 -0.00026
I16 0.00078 -0.00021 -0.00077
I17 0.00027 -0.00050 0.00104
I18 -0.00392 0.00359 0.00278
I19 -0.00125 -0.00042 0.00027
I20 -0.00019 -0.00115 0.00063
Hg1 -0.00234 0.00102 0.00114
Hg2 0.00180 0.00065 -0.00136
Tl1 0.00009 -0.00120 0.00009
Tl2 -0.00249 -0.00185 -0.00102
Tl3 0.00036 -0.00088 -0.00016
Tl4 -0.00054 -0.00122 0.00152
Tl5 0.00022 0.00036 0.00025
Tl6 0.00069 -0.00255 0.00000
Tl7 0.00040 0.00103 -0.00021
Tl8 -0.00084 -0.00096 0.00042

I14 moved by 0.01500 0.00000 -0.00002
Mg1 -0.00225 0.00106 -0.00099
Mg2 -0.00140 0.00044 -0.00260
Mg3 0.01293 0.01742 -0.00664
Mg4 0.00171 0.00059 0.00261
Rb1 0.00273 -0.00051 0.00097
Rb2 0.00056 0.00124 0.00062
I1 0.00091 0.00026 -0.00147
I2 -0.00145 0.00027 0.00081
I3 -0.00052 0.00072 -0.00262
I4 0.00123 0.00054 -0.00025
I5 0.00469 0.00164 0.00099
I6 0.00131 0.00014 0.00032
I7 -0.00112 0.00026 0.00004
I8 -0.00117 0.00089 -0.00011
I9 0.00054 -0.00036 -0.00121
I10 -0.00098 0.00106 -0.00013
I11 -0.00052 -0.00041 0.00073
I12 0.00768 0.00316 0.00022
I13 0.00189 0.00047 -0.00086
I14 -0.03102 -0.01920 0.01117
I15 0.00110 -0.00039 -0.00027
I16 0.00129 -0.00052 0.00019
I17 -0.00163 0.00181 0.00075
I18 0.00178 -0.00238 -0.00223
I19 -0.00092 -0.00022 0.00025
I20 0.00020 -0.00152 0.00032
Hg1 -0.00182 0.00036 0.00149
Hg2 0.00234 0.00072 -0.00127
Tl1 0.00013 -0.00080 0.00076
Tl2 -0.00047 -0.00212 -0.00227
Tl3 -0.00057 -0.00112 -0.00069
Tl4 0.00329 -0.00262 0.00177
Tl5 -0.00021 -0.00061 -0.00025
Tl6 -0.00068 -0.00206 0.00001
Tl7 -0.00039 0.00041 0.00022
Tl8 0.00082 0.00138 -0.00040

I14 moved by 0.00358 0.00000 -0.01457
Mg1 -0.00163 0.00105 -0.00025
Mg2 -0.00134 0.00043 -0.00256
Mg3 0.01161 0.01726 -0.00778
Mg4 0.00141 0.00058 0.00226
Rb1 -0.00055 0.00030 -0.00070
Rb2 -0.00024 0.00060 -0.00263
I1 0.00115 0.00037 -0.00090
I2 -0.00140 0.00047 0.00087
I3 0.00113 0.00213 -0.00643
I4 0.00109 0.00052 -0.00045
I5 0.00072 0.00031 0.00033
I6 0.00113 0.00081 0.00002
I7 -0.00090 0.00193 -0.00491
I8 -0.00114 0.00031 -0.00067
I9 0.00063 -0.00046 -0.00125
I10 -0.00184 0.00068 -0.00092
I11 -0.00049 -0.00074 0.00075
I12 0.00388 0.00181 0.00068
I13 0.00179 0.00053 -0.00079
I14 -0.01868 -0.01927 0.02714
I15 0.00108 -0.00040 -0.00026
I16 0.00081 -0.00018 -0.00074
I17 -0.00072 0.00150 0.00186
I18 0.00201 -0.00236 -0.00193
I19 -0.00101 -0.00021 0.00016
I20 0.00020 -0.00153 0.00036
Hg1 -0.00210 0.00021 0.00176
Hg2 0.00213 0.00059 -0.00125
Tl1 0.00028 -0.00117 0.00086
Tl2 -0.00095 -0.00250 -0.00314
Tl3 -0.00044 -0.00083 -0.00054
Tl4 0.00234 -0.00217 0.00100
Tl5 -0.00018 -0.00037 -0.00031
Tl6 -0.00021 -0.00199 0.00059
Tl7 -0.00033 0.00039 0.00033
Tl8 0.00072 0.00144 -0.00056

I14 moved by -0.00358 0.00000 0.01457
Mg1 -0.00164 0.00086 -0.00140
Mg2 -0.00092 0.00043 -0.00290
Mg3 -0.00807 -0.01478 0.00938
Mg4 0.00086 0.00027 0.00321
Rb1 0.00056 -0.00035 0.00070
Rb2 0.00019 0.00123 0.00243
I1 0.00020 0.00100 -0.00091
I2 -0.00127 0.00004 0.00083
I3 -0.00318 -0.00281 0.00695
I4 0.00108 0.00074 -0.00015
I5 0.00062 0.00039 -0.00049
I6 0.00088 0.00142 -0.00022
I7 -0.00042 -0.00128 0.00523
I8 -0.00087 0.00195 0.00089
I9 0.00033 -0.00091 -0.00004
I10 -0.00099 0.00103 -0.00016
I11 -0.00047 -0.00061 0.00056
I12 -0.00106 -0.00010 0.00042
I13 0.00087 -0.00003 -0.00092
I14 0.01843 0.01615 -0.02811
I15 0.00108 -0.00023 -0.00027
I16 0.00126 -0.00054 0.00016
I17 -0.00063 -0.00020 -0.00005
I18 -0.00413 0.00357 0.00250
I19 -0.00116 -0.00043 0.00036
I20 -0.00020 -0.00114 0.00058
Hg1 -0.00204 0.00116 0.00086
Hg2 0.00202 0.00078 -0.00139
Tl1 -0.00007 -0.00083 -0.00001
Tl2 -0.00207 -0.00134 0.00005
Tl3 0.00022 -0.00117 -0.00031
Tl4 0.00063 -0.00181 0.00229
Tl5 0.00018 0.00013 0.00032
Tl6 0.00020 -0.00262 -0.00060
Tl7 0.00032 0.00106 -0.00034
Tl8 -0.00075 -0.00102 0.00057

I14 moved by 0.00000 -0.01500 0.00000
Mg1 -0.00145 0.00030 -0.00089
Mg2 -0.00068 0.00090 -0.00303
Mg3 -0.01608 -0.03167 0.01436
Mg4 0.00090 0.00233 0.00283
Rb1 0.00035 -0.00089 0.00013
Rb2 -0.00003 0.00010 -0.00024
I1 0.00094 0.00055 -0.00122
I2 -0.00114 -0.00074 0.00091
I3 -0.00214 -0.00086 0.00274
I4 0.00097 0.00058 -0.00021
I5 -0.00136 0.00052 -0.00073
I6 0.00111 0.00033 0.00029
I7 -0.00049 0.00048 0.00264
I8 -0.00111 0.00025 -0.00011
I9 0.00027 -0.00156 0.00035
I10 -0.00163 0.00098 -0.00072
I11 -0.00067 -0.00189 0.00035
I12 -0.00056 0.00035 0.00093
I13 0.00042 -0.00057 -0.00082
I14 0.01710 0.05433 -0.01400
I15 0.00107 -0.00115 -0.00028
I16 0.00112 -0.00021 -0.00013
I17 -0.00030 -0.00896 0.00022
I18 0.00203 -0.00190 -0.00219
I19 -0.00113 -0.00094 0.00036
I20 -0.00017 -0.00043 0.00062
Hg1 -0.00224 0.00141 0.00133
Hg2 0.00168 0.00139 -0.00205
Tl1 -0.00013 0.00001 0.00068
Tl2 -0.00114 -0.00548 -0.00402
Tl3 -0.00034 -0.00002 -0.00030
Tl4 0.00421 -0.00555 0.00193
Tl5 0.00062 0.00104 0.00045
Tl6 0.00000 -0.00357 0.00001
Tl7 0.00031 0.00103 -0.00024
Tl8 -0.00029 -0.00047 0.00004

I14 moved by 0.00000 0.01500 0.00000
Mg1 -0.00182 0.00160 -0.00076
Mg2 -0.00157 -0.00004 -0.00245
Mg3 0.02056 0.03516 -0.01364
Mg4 0.00135 -0.00146 0.00265
Rb1 -0.00033 0.00083 -0.00012
Rb2 0.00002 0.00178 0.00022
I1 0.00042 0.00081 -0.00059
I2 -0.00152 0.00124 0.00081
I3 0.00006 0.00012 -0.00214
I4 0.00121 0.00069 -0.00038
I5 0.00268 0.00020 0.00056
I6 0.00089 0.00190 -0.00050
I7 -0.00084 0.00024 -0.00248
I8 -0.00090 0.00198 0.00032
I9 0.00069 0.00018 -0.00163
I10 -0.00120 0.00073 -0.00036
I11 -0.00030 0.00050 0.00094
I12 0.00337 0.00135 0.00015
I13 0.00223 0.00107 -0.00089
I14 -0.01813 -0.05874 0.01384
I15 0.00110 0.00051 -0.00025
I16 0.00096 -0.00052 -0.00044
I17 -0.00105 0.01054 0.00159
I18 -0.00414 0.00314 0.00274
I19 -0.00104 0.00030 0.00017
I20 0.00019 -0.00224 0.00031
Hg1 -0.00192 -0.00003 0.00130
Hg2 0.00248 0.00000 -0.00058
Tl1 0.00034 -0.00201 0.00017
Tl2 -0.00186 0.00157 0.00084
Tl3 0.00012 -0.00198 -0.00055
Tl4 -0.00138 0.00163 0.00137
Tl5 -0.00063 -0.00127 -0.00045
Tl6 0.00000 -0.00106 -0.00001
Tl7 -0.00031 0.00042 0.00024
Tl8 0.00025 0.00087 0.00000

I15 moved by -0.01500 0.00000 0.00002
Mg1 -0.00117 0.00108 -0.00099
Mg2 -0.00067 0.00048 -0.00252
Mg3 0.00096 0.00100 0.00103
Mg4 -0.01481 0.02164 0.01304
Rb1 -0.00022 -0.00028 -0.00014
Rb2 0.00016 0.00062 0.00014
I1 0.00027 0.00036 -0.00143
I2 -0.00171 0.00122 0.00359
I3 -0.00098 -0.00029 0.00032
I4 0.00099 0.00041 0.00015
I5 0.00011 -0.00092 -0.00071
I6 -0.00494 0.00213 0.00096
I7 -0.00049 0.00029 0.00031
I8 -0.00063 0.00080 -0.00058
I9 0.00016 -0.00079 -0.00076
I10 -0.00159 0.00145 0.00005
I11 -0.00518 0.00075 0.00055
I12 0.00134 0.00138 0.00036
I13 0.00095 -0.00005 -0.00156
I14 -0.00002 -0.00135 -0.00047
I15 0.03646 -0.02521 -0.01475
I16 0.00022 -0.00018 -0.00028
I17 -0.00386 -0.00243 0.00328
I18 -0.00004 0.00240 0.00017
I19 -0.00151 -0.00066 0.00004
I20 -0.00016 -0.00129 0.00050
Hg1 -0.00363 0.00075 0.00150
Hg2 0.00258 0.00111 -0.00306
Tl1 -0.00049 -0.00079 0.00031
Tl2 -0.00159 -0.00170 -0.00195
Tl3 -0.00099 -0.00055 -0.00006
Tl4 0.00187 -0.00164 0.00192
Tl5 -0.00052 0.00022 0.00006
Tl6 -0.00042 -0.00291 0.00012
Tl7 -0.00090 0.00310 0.00105
Tl8 0.00048 -0.00013 -0.00020

I15 moved by 0.01500 0.00000 -0.00002
Mg1 -0.00211 0.00083 -0.00065
Mg2 -0.00160 0.00038 -0.00295
Mg3 0.00231 0.00089 0.00062
Mg4 0.01677 -0.01993 -0.00718
Rb1 0.00023 0.00024 0.00014
Rb2 -0.00017 0.00127 -0.00014
I1 0.00107 0.00100 -0.00038
I2 -0.00094 -0.00072 -0.00189
I3 -0.00110 -0.00042 0.00026
I4 0.00118 0.00085 -0.00076
I5 0.00122 0.00165 0.00057
I6 0.00713 0.00005 -0.00114
I7 -0.00083 0.00040 -0.00015
I8 -0.00137 0.00144 0.00081
I9 0.00081 -0.00057 -0.00055
I10 -0.00124 0.00026 -0.00115
I11 0.00419 -0.00209 0.00077
I12 0.00148 0.00034 0.00072
I13 0.00173 0.00057 -0.00014
I14 0.00001 -0.00132 -0.00046
I15 -0.03418 0.02391 0.01386
I16 0.00187 -0.00055 -0.00030
I17 0.00246 0.00373 -0.00141
I18 -0.00213 -0.00120 0.00044
I19 -0.00065 0.00002 0.00046
I20 0.00017 -0.00138 0.00043
Hg1 -0.00059 0.00060 0.00105
Hg2 0.00154 0.00025 0.00042
Tl1 0.00071 -0.00121 0.00053
Tl2 -0.00137 -0.00227 -0.00136
Tl3 0.00091 -0.00137 -0.00080
Tl4 0.00110 -0.00234 0.00138
Tl5 0.00054 -0.00047 -0.00004
Tl6 0.00044 -0.00169 -0.00012
Tl7 0.00092 -0.00173 -0.00109
Tl8 -0.00049 0.00060 0.00020

I15 moved by 0.00358 0.00000 -0.01457
Mg1 -0.00168 0.00089 -0.00041
Mg2 -0.00102 0.00045 -0.00213
Mg3 0.00202 0.00087 0.00020
Mg4 0.01435 -0.01748 -0.00714
Rb1 0.00012 0.00035 0.00009
Rb2 -0.00008 0.00117 -0.00016
I1 -0.00003 0.00083 -0.00154
I2 0.00026 -0.00178 -0.00466
I3 -0.00110 -0.00062 0.00032
I4 0.00146 0.00072 -0.00045
I5 0.00087 0.00070 0.00025
I6 0.00115 0.00108 0.00030
I7 -0.00099 0.00131 -0.00057
I8 -0.00104 -0.00076 -0.00543
I9 0.00022 -0.00059 -0.00088
I10 -0.00112 0.00122 -0.00183
I11 0.00152 -0.00123 0.00105
I12 0.00134 0.00100 0.00063
I13 0.00091 -0.00004 -0.00165
I14 0.00000 -0.00135 -0.00046
I15 -0.02101 0.02297 0.02840
I16 0.00163 -0.00088 -0.00039
I17 0.00267 0.00373 -0.00133
I18 -0.00134 -0.00051 0.00134
I19 -0.00118 -0.00039 -0.00118
I20 0.00006 -0.00144 0.00036
Hg1 -0.00224 0.00082 0.00167
Hg2 0.00188 0.00016 -0.00210
Tl1 0.00010 -0.00210 0.00106
Tl2 -0.00139 -0.00196 -0.00117
Tl3 0.00043 -0.00117 -0.00103
Tl4 0.00121 -0.00210 0.00146
Tl5 0.00074 -0.00064 -0.00160
Tl6 0.00021 -0.00173 -0.00014
Tl7 0.00138 -0.00217 -0.00108
Tl8 -0.00031 0.00069 0.00021

I15 moved by -0.00358 0.00000 0.01457
Mg1 -0.00161 0.00102 -0.00124
Mg2 -0.00125 0.00040 -0.00334
Mg3 0.00125 0.00102 0.00145
Mg4 -0.01246 0.01898 0.01267
Rb1 -0.00012 -0.00040 -0.00009
Rb2 0.00007 0.00073 0.00015
I1 0.00140 0.00054 -0.00026
I2 -0.00296 0.00233 0.00641
I3 -0.00098 -0.00010 0.00026
I4 0.00072 0.00054 -0.00014
I5 0.00045 -0.00001 -0.00041
I6 0.00084 0.00116 -0.00050
I7 -0.00034 -0.00059 0.00073
I8 -0.00099 0.00294 0.00546
I9 0.00074 -0.00078 -0.00043
I10 -0.00170 0.00048 0.00074
I11 -0.00246 -0.00014 0.00025
I12 0.00148 0.00073 0.00045
I13 0.00176 0.00056 -0.00005
I14 -0.00001 -0.00132 -0.00047
I15 0.02355 -0.02396 -0.02901
I16 0.00046 0.00016 -0.00018
I17 -0.00409 -0.00242 0.00316
I18 -0.00085 0.00169 -0.00073
I19 -0.00097 -0.00024 0.00171
I20 -0.00004 -0.00123 0.00057
Hg1 -0.00195 0.00054 0.00092
Hg2 0.00227 0.00121 -0.00053
Tl1 0.00014 0.00013 -0.00030
Tl2 -0.00157 -0.00200 -0.00212
Tl3 -0.00063 -0.00083 0.00018
Tl4 0.00176 -0.00186 0.00184
Tl5 -0.00071 0.00033 0.00184
Tl6 -0.00020 -0.00286 0.00013
Tl7 -0.00132 0.00350 0.00105
Tl8 0.00032 -0.00022 -0.00020

I15 moved by 0.00000 -0.01500 0.00000
Mg1 -0.00211 0.00144 -0.00063
Mg2 -0.00158 -0.00051 -0.00232
Mg3 0.00222 0.00257 0.00054
Mg4 0.02215 -0.02941 -0.01115
Rb1 0.00021 0.00076 0.00045
Rb2 -0.00039 0.00167 -0.00033
I1 0.00078 0.00027 -0.00115
I2 -0.00051 -0.00028 -0.00208
I3 -0.00118 -0.00124 0.00013
I4 0.00084 0.00041 0.00002
I5 0.00048 -0.00140 -0.00044
I6 0.00276 0.00096 -0.00019
I7 -0.00047 -0.00111 0.00027
I8 -0.00102 0.00086 -0.00194
I9 0.00066 -0.00029 -0.00071
I10 -0.00123 -0.00025 -0.00129
I11 0.00158 -0.00094 0.00058
I12 0.00176 -0.00084 0.00100
I13 0.00118 0.00040 -0.00153
I14 0.00006 -0.00216 -0.00053
I15 -0.02292 0.05332 0.01752
I16 0.00179 -0.00134 -0.00027
I17 -0.00353 -0.00151 0.00314
I18 -0.00228 -0.01002 0.00165
I19 -0.00074 0.00081 0.00042
I20 0.00011 -0.00196 0.00038
Hg1 -0.00192 0.00015 0.00201
Hg2 0.00173 -0.00037 -0.00151
Tl1 0.00032 -0.00228 0.00064
Tl2 -0.00135 -0.00081 -0.00172
Tl3 -0.00111 -0.00298 -0.00047
Tl4 0.00143 -0.00081 0.00164
Tl5 -0.00005 -0.00165 -0.00027
Tl6 0.00088 -0.00032 -0.00067
Tl7 0.00175 -0.00190 -0.00152
Tl8 -0.00031 0.00076 0.00032

I15 moved by 0.00000 0.01500 0.00000
Mg1 -0.00118 0.00047 -0.00101
Mg2 -0.00069 0.00138 -0.00314
Mg3 0.00108 -0.00066 0.00109
Mg4 -0.02118 0.03158 0.01747
Rb1 -0.00020 -0.00080 -0.00045
Rb2 0.00039 0.00023 0.00033
I1 0.00057 0.00110 -0.00065
I2 -0.00216 0.00077 0.00377
I3 -0.00090 0.00049 0.00044
I4 0.00134 0.00084 -0.00062
I5 0.00086 0.00209 0.00028
I6 -0.00075 0.00129 -0.00002
I7 -0.00085 0.00180 -0.00012
I8 -0.00100 0.00140 0.00215
I9 0.00030 -0.00107 -0.00060
I10 -0.00159 0.00195 0.00018
I11 -0.00252 -0.00043 0.00073
I12 0.00108 0.00250 0.00010
I13 0.00149 0.00011 -0.00018
I14 -0.00008 -0.00051 -0.00040
I15 0.02616 -0.05540 -0.01877
I16 0.00032 0.00061 -0.00031
I17 0.00213 0.00287 -0.00129
I18 0.00010 0.01152 -0.00106
I19 -0.00142 -0.00144 0.00010
I20 -0.00009 -0.00072 0.00055
Hg1 -0.00224 0.00121 0.00061
Hg2 0.00242 0.00174 -0.00111
Tl1 -0.00010 0.00032 0.00015
Tl2 -0.00161 -0.00316 -0.00158
Tl3 0.00100 0.00105 -0.00038
Tl4 0.00153 -0.00316 0.00166
Tl5 0.00006 0.00138 0.00029
Tl6 -0.00089 -0.00427 0.00068
Tl7 -0.00165 0.00321 0.00143
Tl8 0.00031 -0.00028 -0.00032

Hg1 moved by -0.01500 0.00000 0.00002
Mg1 -0.00350 -0.00102 -0.00081
Mg2 -0.00214 0.00129 -0.00303
Mg3 0.00177 0.00081 -0.00027
Mg4 0.00328 -0.00061 0.00305
Rb1 -0.00022 -0.00006 0.00001
Rb2 0.00029 0.00128 0.00006
I1 0.00178 0.00238 0.00018
I2 -0.00143 0.00070 0.00034
I3 -0.00177 0.00131 0.00037
I4 0.00153 0.00066 -0.00029
I5 0.00102 0.00064 0.00011
I6 0.00583 0.00152 -0.00109
I7 -0.00097 0.00046 -0.00006
I8 -0.05139 0.00059 0.03845
I9 0.00018 -0.00237 -0.00023
I10 -0.00040 0.00057 -0.00044
I11 -0.00104 -0.00177 -0.00006
I12 0.00185 0.00075 0.00102
I13 0.00161 0.00021 -0.00068
I14 -0.00027 -0.00150 -0.00056
I15 -0.00042 -0.00016 -0.00076
I16 0.00182 -0.00024 -0.00018
I17 -0.00163 0.00115 -0.00124
I18 -0.00106 0.00107 0.00035
I19 -0.00056 0.00003 0.00019
I20 -0.00026 -0.00093 0.00045
Hg1 0.13733 0.00012 -0.10085
Hg2 -0.08490 0.00058 0.06816
Tl1 -0.00034 -0.00376 0.00032
Tl2 -0.00051 0.00003 -0.00051
Tl3 -0.00114 -0.00085 -0.00067
Tl4 0.00182 -0.00322 0.00146
Tl5 -0.00205 0.00044 -0.00012
Tl6 -0.00067 -0.00220 -0.00026
Tl7 -0.00389 0.00175 -0.00251
Tl8 0.00042 0.00038 0.00009

Hg1 moved by 0.01500 0.00000 -0.00002
Mg1 0.00020 0.00290 -0.00083
Mg2 -0.00013 -0.00042 -0.00243
Mg3 0.00151 0.00110 0.00192
Mg4 -0.00104 0.00148 0.00243
Rb1 0.00022 0.00002 -0.00001
Rb2 -0.00029 0.00061 -0.00006
I1 -0.00040 -0.00098 -0.00194
I2 -0.00124 -0.00018 0.00136
I3 -0.00032 -0.00204 0.00021
I4 0.00064 0.00060 -0.00030
I5 0.00030 0.00006 -0.00027
I6 -0.00396 0.00071 0.00099
I7 -0.00036 0.00023 0.00022
I8 0.05191 0.00160 -0.04061
I9 0.00078 0.00096 -0.00107
I10 -0.00242 0.00114 -0.00064
I11 0.00008 0.00042 0.00137
I12 0.00098 0.00096 0.00007
I13 0.00106 0.00031 -0.00103
I14 0.00025 -0.00117 -0.00037
I15 0.00263 -0.00047 0.00029
I16 0.00025 -0.00049 -0.00040
I17 0.00027 0.00021 0.00306
I18 -0.00111 0.00019 0.00024
I19 -0.00161 -0.00065 0.00032
I20 0.00027 -0.00173 0.00048
Hg1 -0.14069 0.00131 0.10193
Hg2 0.08586 0.00080 -0.06711
Tl1 0.00056 0.00176 0.00052
Tl2 -0.00245 -0.00399 -0.00279
Tl3 0.00093 -0.00116 -0.00017
Tl4 0.00115 -0.00075 0.00183
Tl5 0.00203 -0.00068 0.00013
Tl6 0.00067 -0.00241 0.00026
Tl7 0.00391 -0.00031 0.00250
Tl8 -0.00042 0.00009 -0.00009

Hg1 moved by 0.00358 0.00000 -0.01457
Mg1 -0.00217 -0.00048 0.00148
Mg2 -0.00229 0.00050 -0.00298
Mg3 0.00142 0.00182 -0.00005
Mg4 0.00107 -0.00116 0.00113
Rb1 0.00004 -0.00012 -0.00020
Rb2 -0.00002 0.00119 0.00037
I1 0.00063 0.00140 -0.00296
I2 -0.00132 0.00013 0.00170
I3 -0.00044 -0.00157 0.00010
I4 0.00110 0.00046 -0.00057
I5 0.00071 0.00076 0.00024
I6 -0.00357 0.00056 0.00365
I7 -0.00073 0.00035 -0.00019
I8 0.05067 0.00121 -0.04202
I9 0.00062 0.00119 -0.00154
I10 -0.00174 0.00126 -0.00094
I11 -0.00034 -0.00018 0.00098
I12 0.00161 0.00084 0.00057
I13 0.00143 0.00023 -0.00025
I14 -0.00011 -0.00128 -0.00004
I15 0.00165 0.00032 0.00028
I16 0.00028 -0.00118 -0.00105
I17 -0.00064 0.00058 0.00122
I18 -0.00101 0.00098 0.00004
I19 -0.00290 -0.00021 -0.00092
I20 0.00002 -0.00071 0.00053
Hg1 -0.13254 0.00111 0.11553
Hg2 0.08575 0.00077 -0.07433
Tl1 0.00089 0.00084 0.00128
Tl2 -0.00130 -0.00461 -0.00231
Tl3 -0.00010 -0.00216 -0.00016
Tl4 0.00158 -0.00185 0.00040
Tl5 0.00009 0.00055 -0.00193
Tl6 -0.00003 -0.00218 0.00041
Tl7 0.00175 0.00044 0.00346
Tl8 -0.00004 0.00023 -0.00091

Hg1 moved by -0.00358 0.00000 0.01457
Mg1 -0.00113 0.00237 -0.00310
Mg2 0.00002 0.00036 -0.00248
Mg3 0.00186 0.00008 0.00171
Mg4 0.00118 0.00205 0.00435
Rb1 -0.00004 0.00008 0.00020
Rb2 0.00002 0.00070 -0.00037
I1 0.00067 -0.00004 0.00108
I2 -0.00135 0.00038 0.00000
I3 -0.00165 0.00089 0.00048
I4 0.00108 0.00081 -0.00003
I5 0.00062 -0.00006 -0.00040
I6 0.00541 0.00167 -0.00376
I7 -0.00060 0.00035 0.00035
I8 -0.04988 0.00099 0.04072
I9 0.00033 -0.00255 0.00025
I10 -0.00108 0.00045 -0.00015
I11 -0.00062 -0.00116 0.00033
I12 0.00122 0.00088 0.00051
I13 0.00124 0.00028 -0.00145
I14 0.00010 -0.00138 -0.00090
I15 0.00049 -0.00097 -0.00083
I16 0.00179 0.00045 0.00047
I17 -0.00070 0.00077 0.00061
I18 -0.00117 0.00027 0.00055
I19 0.00073 -0.00043 0.00145
I20 -0.00001 -0.00195 0.00040
Hg1 0.13043 0.00030 -0.11431
Hg2 -0.08617 0.00060 0.07458
Tl1 -0.00067 -0.00285 -0.00044
Tl2 -0.00165 0.00063 -0.00100
Tl3 -0.00011 0.00016 -0.00069
Tl4 0.00138 -0.00211 0.00289
Tl5 -0.00011 -0.00079 0.00194
Tl6 0.00004 -0.00243 -0.00041
Tl7 -0.00174 0.00100 -0.00347
Tl8 0.00004 0.00024 0.00091

Hg1 moved by 0.00000 -0.01500 0.00000
Mg1 -0.00272 -0.00031 -0.00087
Mg2 0.00294 0.00092 -0.00195
Mg3 0.00141 0.00124 0.00415
Mg4 0.00129 -0.00040 0.00188
Rb1 0.00011 -0.00028 0.00016
Rb2 -0.00037 -0.00049 -0.00066
I1 0.00123 0.00062 -0.00068
I2 -0.00133 -0.00013 0.00117
I3 -0.00123 -0.00240 -0.00077
I4 0.00048 0.00137 0.00001
I5 0.00046 0.00095 -0.00037
I6 0.00080 0.00268 -0.00011
I7 -0.00049 0.00178 0.00018
I8 -0.00103 -0.00152 -0.00023
I9 -0.00090 -0.00251 -0.00074
I10 -0.00089 0.00051 -0.00056
I11 -0.00074 -0.00265 -0.00018
I12 0.00088 0.00076 0.00010
I13 0.00090 0.00014 -0.00158
I14 0.00032 -0.00062 -0.00088
I15 0.00115 -0.00084 -0.00010
I16 0.00048 -0.00183 -0.00069
I17 -0.00037 0.00005 0.00091
I18 -0.00096 0.00116 0.00040
I19 -0.00150 -0.00136 0.00070
I20 0.00005 -0.00065 0.00057
Hg1 -0.00286 0.01594 0.00174
Hg2 0.00247 -0.00268 -0.00160
Tl1 -0.00171 -0.00136 0.00083
Tl2 -0.00061 -0.00265 -0.00298
Tl3 -0.00031 -0.00119 -0.00036
Tl4 0.00160 -0.00240 0.00141
Tl5 -0.00037 0.00054 -0.00048
Tl6 0.00124 -0.00328 -0.00012
Tl7 0.00106 0.00172 -0.00004
Tl8 -0.00048 -0.00082 0.00174

Hg1 moved by 0.00000 0.01500 0.00000
Mg1 -0.00058 0.00223 -0.00079
Mg2 -0.00529 -0.00009 -0.00353
Mg3 0.00186 0.00069 -0.00243
Mg4 0.00099 0.00125 0.00360
Rb1 -0.00011 0.00023 -0.00016
Rb2 0.00036 0.00239 0.00068
I1 0.00013 0.00073 -0.00111
I2 -0.00134 0.00066 0.00054
I3 -0.00082 0.00154 0.00133
I4 0.00170 -0.00011 -0.00061
I5 0.00086 -0.00025 0.00021
I6 0.00108 -0.00045 -0.00002
I7 -0.00085 -0.00108 -0.00002
I8 -0.00106 0.00374 0.00054
I9 0.00189 0.00131 -0.00061
I10 -0.00193 0.00119 -0.00052
I11 -0.00022 0.00132 0.00149
I12 0.00194 0.00094 0.00097
I13 0.00178 0.00038 -0.00011
I14 -0.00034 -0.00206 -0.00006
I15 0.00100 0.00022 -0.00043
I16 0.00159 0.00107 0.00011
I17 -0.00098 0.00129 0.00089
I18 -0.00122 0.00011 0.00019
I19 -0.00064 0.00075 -0.00017
I20 -0.00003 -0.00204 0.00036
Hg1 -0.00167 -0.01459 0.00120
Hg2 0.00225 0.00404 -0.00148
Tl1 0.00196 -0.00068 0.00001
Tl2 -0.00234 -0.00128 -0.00034
Tl3 0.00010 -0.00083 -0.00049
Tl4 0.00136 -0.00155 0.00189
Tl5 0.00035 -0.00079 0.00049
Tl6 -0.00121 -0.00133 0.00013
Tl7 -0.00106 -0.00025 0.00002
Tl8 0.00048 0.00130 -0.00178

Tl1 moved by -0.01500 0.00000 0.00002
Mg1 -0.00169 0.00098 -0.00057
Mg2 -0.00912 0.00095 -0.00242
Mg3 0.00180 0.00112 0.00095
Mg4 0.00038 -0.00002 0.00474
Rb1 0.00027 -0.00038 0.00074
Rb2 -0.00122 0.00163 0.00018
I1 0.00108 0.00052 -0.00102
I2 -0.00103 0.00046 0.00057
I3 -0.00130 -0.00029 0.00015
I4 -0.00046 -0.00175 0.00019
I5 0.00085 0.00097 0.00052
I6 0.00143 0.00073 -0.00009
I7 -0.00223 0.00253 -0.00091
I8 -0.00155 -0.00008 -0.00075
I9 -0.00340 -0.00058 -0.00070
I10 -0.00180 0.00071 -0.00063
I11 -0.00003 -0.00054 0.00024
I12 0.00127 0.00078 0.00052
I13 0.00220 0.00024 0.00005
I14 -0.00003 -0.00157 -0.00029
I15 0.00048 -0.00011 -0.00043
I16 0.00109 -0.00024 -0.00022
I17 -0.00071 0.00055 0.00094
I18 -0.00195 0.00109 0.00061
I19 -0.00197 0.00070 0.00057
I20 0.00047 -0.00111 0.00024
Hg1 -0.00251 -0.00116 0.00201
Hg2 0.00104 0.00089 -0.00156
Tl1 0.01804 -0.00166 0.00230
Tl2 -0.00192 -0.00158 -0.00193
Tl3 -0.00099 -0.00113 -0.00429
Tl4 0.00132 -0.00205 0.00160
Tl5 0.00013 0.00025 0.00089
Tl6 0.00141 -0.00296 -0.00010
Tl7 0.00090 0.00125 -0.00018
Tl8 -0.00025 0.00090 -0.00193

Tl1 moved by 0.01500 0.00000 -0.00002
Mg1 -0.00160 0.00093 -0.00108
Mg2 0.00685 -0.00010 -0.00308
Mg3 0.00147 0.00079 0.00070
Mg4 0.00192 0.00089 0.00075
Rb1 -0.00028 0.00034 -0.00075
Rb2 0.00123 0.00029 -0.00017
I1 0.00027 0.00085 -0.00078
I2 -0.00165 0.00005 0.00117
I3 -0.00077 -0.00043 0.00043
I4 0.00287 0.00315 -0.00081
I5 0.00048 -0.00028 -0.00068
I6 0.00058 0.00151 -0.00012
I7 0.00091 -0.00178 0.00105
I8 -0.00047 0.00229 0.00095
I9 0.00388 -0.00079 -0.00067
I10 -0.00102 0.00101 -0.00046
I11 -0.00094 -0.00083 0.00105
I12 0.00156 0.00094 0.00056
I13 0.00048 0.00027 -0.00175
I14 0.00001 -0.00110 -0.00064
I15 0.00169 -0.00054 -0.00009
I16 0.00100 -0.00048 -0.00035
I17 -0.00064 0.00081 0.00086
I18 -0.00022 0.00018 0.00000
I19 -0.00007 -0.00141 -0.00006
I20 -0.00046 -0.00157 0.00069
Hg1 -0.00162 0.00250 0.00062
Hg2 0.00312 0.00048 -0.00106
Tl1 -0.01769 -0.00040 -0.00141
Tl2 -0.00104 -0.00240 -0.00137
Tl3 0.00076 -0.00087 0.00349
Tl4 0.00165 -0.00192 0.00170
Tl5 -0.00015 -0.00049 -0.00091
Tl6 -0.00144 -0.00165 0.00009
Tl7 -0.00092 0.00019 0.00018
Tl8 0.00027 -0.00042 0.00192

Tl1 moved by 0.00358 0.00000 -0.01457
Mg1 -0.00162 0.00101 -0.00069
Mg2 0.00105 0.00028 -0.00300
Mg3 0.00189 0.00083 0.00084
Mg4 0.00330 0.00164 -0.00498
Rb1 0.00046 0.00067 -0.00112
Rb2 0.00066 0.00060 0.00038
I1 0.00060 0.00068 -0.00094
I2 -0.00059 -0.00059 -0.00351
I3 -0.00103 -0.00032 -0.00008
I4 0.00182 0.00106 -0.00115
I5 0.00123 0.00097 0.00027
I6 0.00125 0.00078 -0.00029
I7 -0.00146 0.00360 -0.00210
I8 -0.00106 -0.00076 -0.00101
I9 -0.00005 -0.00072 -0.00048
I10 -0.00141 0.00084 -0.00071
I11 0.00024 -0.00087 0.00174
I12 0.00143 0.00099 0.00066
I13 0.00071 0.00029 -0.00044
I14 -0.00032 -0.00103 -0.00015
I15 0.00111 -0.00014 0.00046
I16 0.00110 -0.00036 -0.00043
I17 -0.00087 0.00067 0.00117
I18 -0.00023 -0.00200 -0.00122
I19 -0.00049 -0.00053 -0.00033
I20 0.00015 -0.00151 0.00047
Hg1 -0.00207 0.00152 0.00197
Hg2 0.00208 0.00058 -0.00106
Tl1 -0.00235 -0.00109 0.01850
Tl2 -0.00156 -0.00160 -0.00208
Tl3 -0.00365 -0.00108 -0.00239
Tl4 0.00147 -0.00214 0.00149
Tl5 0.00065 -0.00130 -0.00098
Tl6 -0.00046 -0.00304 0.00117
Tl7 -0.00032 0.00106 0.00068
Tl8 -0.00169 0.00101 -0.00065

Tl1 moved by -0.00358 0.00000 0.01457
Mg1 -0.00166 0.00090 -0.00096
Mg2 -0.00331 0.00058 -0.00243
Mg3 0.00139 0.00107 0.00081
Mg4 -0.00106 -0.00079 0.01043
Rb1 -0.00046 -0.00070 0.00113
Rb2 -0.00067 0.00130 -0.00039
I1 0.00074 0.00068 -0.00087
I2 -0.00203 0.00105 0.00468
I3 -0.00105 -0.00040 0.00067
I4 0.00037 0.00021 0.00056
I5 0.00009 -0.00028 -0.00043
I6 0.00075 0.00146 0.00008
I7 0.00011 -0.00284 0.00227
I8 -0.00096 0.00296 0.00124
I9 0.00104 -0.00065 -0.00083
I10 -0.00141 0.00088 -0.00037
I11 -0.00118 -0.00049 -0.00043
I12 0.00139 0.00072 0.00043
I13 0.00195 0.00022 -0.00128
I14 0.00031 -0.00164 -0.00078
I15 0.00103 -0.00052 -0.00092
I16 0.00097 -0.00036 -0.00014
I17 -0.00048 0.00070 0.00063
I18 -0.00201 0.00340 0.00204
I19 -0.00166 -0.00012 0.00086
I20 -0.00014 -0.00116 0.00046
Hg1 -0.00208 -0.00015 0.00064
Hg2 0.00207 0.00079 -0.00158
Tl1 0.00253 -0.00101 -0.01741
Tl2 -0.00140 -0.00238 -0.00120
Tl3 0.00349 -0.00092 0.00155
Tl4 0.00149 -0.00183 0.00181
Tl5 -0.00064 0.00104 0.00099
Tl6 0.00047 -0.00157 -0.00120
Tl7 0.00032 0.00038 -0.00070
Tl8 0.00168 -0.00052 0.00067

Tl1 moved by 0.00000 -0.01500 0.00000
Mg1 -0.00171 -0.00028 -0.00095
Mg2 -0.00091 0.00405 -0.00285
Mg3 0.00146 -0.00015 0.00076
Mg4 0.00110 0.00358 0.00226
Rb1 -0.00069 -0.00022 0.00056
Rb2 0.00066 0.00069 -0.00051
I1 0.00056 0.00189 -0.00053
I2 -0.00110 -0.00022 0.00119
I3 -0.00104 0.00096 0.00028
I4 0.00030 -0.00272 -0.00031
I5 0.00088 -0.00007 0.00013
I6 0.00135 0.00114 -0.00060
I7 0.00078 -0.00534 0.00223
I8 -0.00010 -0.00029 -0.00241
I9 0.00078 -0.00123 -0.00042
I10 -0.00120 0.00198 -0.00050
I11 -0.00039 -0.00149 0.00043
I12 0.00146 0.00169 0.00056
I13 0.00103 -0.00048 -0.00078
I14 -0.00021 -0.00032 -0.00069
I15 0.00129 -0.00164 -0.00136
I16 0.00118 0.00056 -0.00022
I17 -0.00051 0.00182 0.00043
I18 -0.00089 -0.00267 -0.00044
I19 -0.00147 -0.00237 0.00034
I20 -0.00011 -0.00035 0.00026
Hg1 -0.00486 0.00035 0.00255
Hg2 0.00192 0.00051 -0.00015
Tl1 -0.00046 0.01458 0.00033
Tl2 -0.00107 -0.00758 -0.00116
Tl3 0.00000 0.00201 -0.00034
Tl4 0.00166 -0.00302 0.00178
Tl5 0.00025 -0.00069 -0.00018
Tl6 -0.00167 -0.00473 -0.00209
Tl7 0.00069 -0.00154 0.00102
Tl8 0.00102 0.00160 0.00139

Tl1 moved by 0.00000 0.01500 0.00000
Mg1 -0.00156 0.00219 -0.00070
Mg2 -0.00133 -0.00317 -0.00261
Mg3 0.00182 0.00206 0.00089
Mg4 0.00117 -0.00271 0.00322
Rb1 0.00069 0.00017 -0.00057
Rb2 -0.00067 0.00119 0.00052
I1 0.00080 -0.00053 -0.00128
I2 -0.00157 0.00074 0.00051
I3 -0.00104 -0.00168 0.00029
I4 0.00197 0.00406 -0.00028
I5 0.00045 0.00079 -0.00028
I6 0.00067 0.00109 0.00039
I7 -0.00229 0.00669 -0.00232
I8 -0.00195 0.00230 0.00251
I9 0.00017 -0.00014 -0.00088
I10 -0.00164 -0.00027 -0.00058
I11 -0.00058 0.00012 0.00088
I12 0.00136 0.00003 0.00052
I13 0.00164 0.00098 -0.00093
I14 0.00019 -0.00234 -0.00024
I15 0.00088 0.00095 0.00085
I16 0.00090 -0.00128 -0.00035
I17 -0.00084 -0.00045 0.00137
I18 -0.00131 0.00400 0.00113
I19 -0.00065 0.00166 0.00019
I20 0.00013 -0.00231 0.00067
Hg1 0.00066 0.00104 0.00011
Hg2 0.00222 0.00087 -0.00247
Tl1 0.00081 -0.01704 0.00073
Tl2 -0.00189 0.00360 -0.00215
Tl3 -0.00025 -0.00402 -0.00056
Tl4 0.00130 -0.00096 0.00152
Tl5 -0.00025 0.00046 0.00017
Tl6 0.00169 0.00012 0.00212
Tl7 -0.00068 0.00297 -0.00100
Tl8 -0.00103 -0.00115 -0.00140

Tl2 moved by -0.01500 0.00000 0.00002
Mg1 -0.00968 0.00191 -0.00008
Mg2 -0.00119 0.00035 -0.00243
Mg3 0.00069 0.00083 0.00286
Mg4 0.00128 0.00042 0.00279
Rb1 -0.00120 0.00053 0.00010
Rb2 0.00025 0.00062 0.00076
I1 0.00132 0.00135 -0.00095
I2 -0.00140 0.00026 0.00082
I3 -0.00086 -0.00051 -0.00017
I4 0.00152 0.00091 -0.00055
I5 0.00095 0.00096 0.00065
I6 0.00098 0.00086 0.00029
I7 -0.00216 0.00271 -0.00074
I8 -0.00220 -0.00070 -0.00005
I9 0.00007 -0.00063 -0.00076
I10 -0.00452 0.00063 -0.00036
I11 -0.00065 -0.00066 0.00064
I12 0.00197 0.00082 0.00020
I13 0.00149 0.00037 -0.00078
I14 -0.00102 -0.00097 -0.00014
I15 0.00098 -0.00019 -0.00020
I16 0.00200 -0.00057 0.00052
I17 -0.00138 0.00047 0.00100
I18 -0.00110 0.00048 0.00046
I19 -0.00070 -0.00027 0.00007
I20 -0.00202 -0.00420 0.00088
Hg1 -0.00110 0.00156 0.00173
Hg2 0.00242 0.00057 -0.00113
Tl1 -0.00033 -0.00059 0.00024
Tl2 0.01622 -0.00117 0.00046
Tl3 -0.00027 -0.00118 -0.00047
Tl4 0.00047 -0.00205 -0.00277
Tl5 -0.00124 -0.00098 0.00012
Tl6 -0.00050 -0.00171 -0.00142
Tl7 -0.00012 0.00008 -0.00145
Tl8 0.00105 -0.00026 -0.00014

Tl2 moved by 0.01500 0.00000 -0.00002
Mg1 0.00640 0.00000 -0.00153
Mg2 -0.00107 0.00051 -0.00303
Mg3 0.00256 0.00108 -0.00124
Mg4 0.00098 0.00044 0.00268
Rb1 0.00119 -0.00058 -0.00011
Rb2 -0.00024 0.00127 -0.00075
I1 -0.00006 0.00007 -0.00086
I2 -0.00127 0.00025 0.00088
I3 -0.00121 -0.00021 0.00073
I4 0.00067 0.00035 -0.00005
I5 0.00038 -0.00025 -0.00080
I6 0.00102 0.00137 -0.00050
I7 0.00083 -0.00207 0.00092
I8 0.00018 0.00297 0.00028
I9 0.00089 -0.00073 -0.00054
I10 0.00215 0.00111 -0.00067
I11 -0.00031 -0.00070 0.00066
I12 0.00087 0.00089 0.00090
I13 0.00117 0.00014 -0.00093
I14 0.00100 -0.00170 -0.00081
I15 0.00119 -0.00045 -0.00032
I16 0.00008 -0.00016 -0.00112
I17 0.00003 0.00091 0.00079
I18 -0.00107 0.00078 0.00014
I19 -0.00147 -0.00037 0.00045
I20 0.00181 0.00138 0.00006
Hg1 -0.00303 -0.00019 0.00090
Hg2 0.00175 0.00081 -0.00150
Tl1 0.00054 -0.00141 0.00061
Tl2 -0.01931 -0.00272 -0.00376
Tl3 0.00005 -0.00082 -0.00038
Tl4 0.00251 -0.00192 0.00600
Tl5 0.00123 0.00076 -0.00014
Tl6 0.00048 -0.00292 0.00142
Tl7 0.00011 0.00138 0.00147
Tl8 -0.00103 0.00073 0.00014

Tl2 moved by 0.00358 0.00000 -0.01457
Mg1 0.00058 0.00055 -0.00122
Mg2 -0.00104 0.00054 -0.00253
Mg3 0.00430 0.00124 -0.00660
Mg4 0.00143 0.00049 0.00275
Rb1 0.00066 -0.00035 0.00047
Rb2 0.00039 0.00149 -0.00115
I1 0.00050 0.00086 -0.00158
I2 -0.00133 0.00012 0.00042
I3 -0.00028 0.00012 -0.00170
I4 0.00127 0.00043 -0.00026
I5 0.00127 0.00095 0.00034
I6 0.00117 0.00083 0.00057
I7 -0.00094 0.00192 -0.00121
I8 -0.00160 -0.00015 -0.00017
I9 0.00039 -0.00057 -0.00082
I10 -0.00162 0.00088 -0.00039
I11 -0.00041 -0.00058 0.00077
I12 0.00196 0.00082 0.00161
I13 0.00129 0.00020 -0.00104
I14 0.00087 -0.00385 -0.00210
I15 0.00082 -0.00042 0.00013
I16 0.00062 -0.00030 0.00006
I17 -0.00033 0.00228 0.00039
I18 -0.00144 0.00083 0.00073
I19 -0.00091 -0.00032 0.00018
I20 0.00034 -0.00094 -0.00031
Hg1 -0.00120 -0.00079 0.00082
Hg2 0.00181 0.00095 -0.00265
Tl1 -0.00006 -0.00061 -0.00004
Tl2 -0.00366 -0.00187 0.01518
Tl3 -0.00012 -0.00108 -0.00059
Tl4 -0.00257 -0.00210 -0.00026
Tl5 0.00093 0.00027 0.00046
Tl6 -0.00137 -0.00175 -0.00083
Tl7 -0.00133 0.00012 -0.00053
Tl8 -0.00036 -0.00020 0.00111

Tl2 moved by -0.00358 0.00000 0.01457
Mg1 -0.00387 0.00135 -0.00046
Mg2 -0.00122 0.00032 -0.00293
Mg3 -0.00098 0.00068 0.00825
Mg4 0.00084 0.00037 0.00272
Rb1 -0.00065 0.00030 -0.00046
Rb2 -0.00040 0.00038 0.00114
I1 0.00085 0.00050 -0.00022
I2 -0.00134 0.00041 0.00128
I3 -0.00184 -0.00086 0.00266
I4 0.00089 0.00085 -0.00032
I5 0.00007 -0.00024 -0.00050
I6 0.00085 0.00139 -0.00079
I7 -0.00037 -0.00127 0.00137
I8 -0.00042 0.00241 0.00041
I9 0.00057 -0.00078 -0.00049
I10 -0.00124 0.00081 -0.00068
I11 -0.00055 -0.00077 0.00053
I12 0.00085 0.00087 -0.00053
I13 0.00139 0.00034 -0.00067
I14 -0.00082 0.00104 0.00096
I15 0.00134 -0.00021 -0.00066
I16 0.00146 -0.00044 -0.00063
I17 -0.00098 -0.00083 0.00128
I18 -0.00073 0.00045 -0.00013
I19 -0.00125 -0.00031 0.00036
I20 -0.00033 -0.00173 0.00123
Hg1 -0.00296 0.00218 0.00179
Hg2 0.00235 0.00042 0.00000
Tl1 0.00028 -0.00136 0.00088
Tl2 0.00068 -0.00208 -0.01849
Tl3 -0.00010 -0.00091 -0.00027
Tl4 0.00547 -0.00189 0.00356
Tl5 -0.00091 -0.00052 -0.00044
Tl6 0.00138 -0.00288 0.00082
Tl7 0.00135 0.00132 0.00051
Tl8 0.00036 0.00068 -0.00109

Tl2 moved by 0.00000 -0.01500 0.00000
Mg1 -0.00192 0.00471 -0.00095
Mg2 -0.00119 -0.00083 -0.00284
Mg3 0.00148 0.00508 0.00113
Mg4 0.00108 -0.00094 0.00258
Rb1 0.00063 -0.00021 -0.00052
Rb2 -0.00063 0.00071 0.00047
I1 -0.00062 -0.00131 -0.00084
I2 -0.00163 0.00133 0.00114
I3 -0.00108 -0.00112 0.00053
I4 0.00092 0.00161 -0.00055
I5 0.00066 0.00008 -0.00001
I6 0.00045 0.00108 0.00018
I7 0.00010 -0.00390 0.00079
I8 -0.00280 -0.00114 0.00138
I9 0.00056 0.00059 -0.00090
I10 -0.00119 0.00026 -0.00045
I11 -0.00052 0.00018 0.00108
I12 0.00147 0.00003 0.00048
I13 0.00169 0.00102 -0.00084
I14 0.00013 -0.00490 -0.00108
I15 0.00137 0.00086 -0.00017
I16 0.00101 -0.00127 -0.00026
I17 -0.00038 -0.00198 0.00017
I18 -0.00127 0.00157 0.00013
I19 -0.00143 0.00086 0.00030
I20 -0.00074 -0.00496 0.00048
Hg1 -0.00009 0.00000 -0.00088
Hg2 0.00331 0.00026 -0.00114
Tl1 0.00052 -0.00659 0.00093
Tl2 -0.00079 0.01155 -0.00144
Tl3 -0.00004 -0.00203 -0.00025
Tl4 0.00156 0.00158 0.00181
Tl5 -0.00014 -0.00097 0.00021
Tl6 0.00145 -0.00102 0.00178
Tl7 -0.00088 0.00164 -0.00106
Tl8 -0.00106 -0.00183 -0.00139

Tl2 moved by 0.00000 0.01500 0.00000
Mg1 -0.00137 -0.00281 -0.00070
Mg2 -0.00109 0.00169 -0.00263
Mg3 0.00180 -0.00319 0.00050
Mg4 0.00118 0.00180 0.00288
Rb1 -0.00062 0.00018 0.00052
Rb2 0.00062 0.00119 -0.00046
I1 0.00194 0.00274 -0.00097
I2 -0.00104 -0.00081 0.00058
I3 -0.00100 0.00041 0.00006
I4 0.00125 -0.00036 -0.00004
I5 0.00067 0.00060 -0.00015
I6 0.00157 0.00116 -0.00040
I7 -0.00128 0.00408 -0.00045
I8 0.00088 0.00364 -0.00111
I9 0.00041 -0.00196 -0.00040
I10 -0.00163 0.00145 -0.00063
I11 -0.00044 -0.00154 0.00022
I12 0.00136 0.00169 0.00060
I13 0.00098 -0.00051 -0.00087
I14 -0.00013 0.00215 0.00005
I15 0.00079 -0.00149 -0.00036
I16 0.00107 0.00056 -0.00031
I17 -0.00096 0.00343 0.00157
I18 -0.00090 -0.00032 0.00046
I19 -0.00073 -0.00149 0.00022
I20 0.00065 0.00222 0.00045
Hg1 -0.00410 0.00137 0.00354
Hg2 0.00084 0.00111 -0.00148
Tl1 -0.00030 0.00458 -0.00008
Tl2 -0.00233 -0.01523 -0.00201
Tl3 -0.00018 0.00003 -0.00060
Tl4 0.00144 -0.00555 0.00154
Tl5 0.00015 0.00072 -0.00020
Tl6 -0.00144 -0.00358 -0.00176
Tl7 0.00088 -0.00022 0.00107
Tl8 0.00105 0.00229 0.00137

Tl5 moved by -0.00949 -0.01162 0.00001
Mg1 0.00160 0.00158 -0.00050
Mg2 -0.00193 -0.00099 -0.00676
Mg3 0.00066 -0.00168 -0.00127
Mg4 0.00153 0.00049 0.00410
Rb1 0.00045 -0.00179 0.00000
Rb2 -0.00010 0.00050 -0.00010
I1 -0.00054 -0.00060 -0.00087
I2 -0.00183 -0.00020 0.00046
I3 -0.00103 -0.00031 0.00096
I4 0.00066 0.00165 0.00021
I5 0.00050 0.00202 -0.00052
I6 0.00215 0.00071 -0.00024
I7 -0.00030 0.00161 0.00036
I8 -0.00003 0.00097 -0.00053
I9 0.00135 -0.00079 -0.00002
I10 -0.00268 -0.00021 -0.00094
I11 -0.00051 -0.00085 0.00044
I12 0.00097 0.00076 0.00124
I13 0.00076 -0.00049 0.00000
I14 0.00051 -0.00004 -0.00066
I15 0.00101 -0.00152 -0.00021
I16 0.00075 -0.00053 -0.00071
I17 -0.00080 0.00111 0.00176
I18 -0.00105 0.00124 0.00001
I19 -0.00167 -0.00144 0.00099
I20 -0.00023 -0.00084 0.00049
Hg1 -0.00293 0.00097 0.00171
Hg2 0.00035 0.00144 -0.00222
Tl1 0.00048 -0.00129 0.00000
Tl2 -0.00294 -0.00273 -0.00109
Tl3 -0.00031 -0.00161 0.00087
Tl4 0.00138 -0.00254 0.00191
Tl5 0.00413 0.00808 0.00088
Tl6 0.00019 -0.00366 0.00015
Tl7 0.00053 0.00232 0.00013
Tl8 -0.00109 -0.00130 -0.00002

Tl5 moved by 0.00949 0.01162 -0.00001
Mg1 -0.00486 0.00035 -0.00116
Mg2 -0.00034 0.00185 0.00137
Mg3 0.00262 0.00356 0.00289
Mg4 0.00074 0.00035 0.00137
Rb1 -0.00046 0.00175 0.00000
Rb2 0.00010 0.00140 0.00010
I1 0.00194 0.00194 -0.00091
I2 -0.00086 0.00075 0.00124
I3 -0.00105 -0.00041 -0.00039
I4 0.00152 -0.00039 -0.00081
I5 0.00082 -0.00132 0.00036
I6 -0.00014 0.00152 0.00004
I7 -0.00103 -0.00091 -0.00021
I8 -0.00198 0.00127 0.00074
I9 -0.00040 -0.00058 -0.00129
I10 -0.00018 0.00180 -0.00008
I11 -0.00046 -0.00051 0.00086
I12 0.00186 0.00091 -0.00018
I13 0.00206 0.00123 -0.00173
I14 -0.00052 -0.00262 -0.00028
I15 0.00115 0.00089 -0.00034
I16 0.00133 -0.00019 0.00014
I17 -0.00068 0.00022 0.00000
I18 -0.00112 0.00003 0.00059
I19 -0.00047 0.00083 -0.00044
I20 0.00024 -0.00183 0.00044
Hg1 -0.00122 0.00040 0.00092
Hg2 0.00380 -0.00005 -0.00043
Tl1 -0.00027 -0.00072 0.00084
Tl2 -0.00003 -0.00124 -0.00220
Tl3 0.00009 -0.00040 -0.00174
Tl4 0.00158 -0.00142 0.00139
Tl5 -0.00417 -0.00838 -0.00089
Tl6 -0.00020 -0.00095 -0.00014
Tl7 -0.00054 -0.00087 -0.00013
Tl8 0.00111 0.00177 0.00002

Tl5 moved by 0.00358 0.00000 -0.01457
Mg1 -0.00323 0.00208 -0.00152
Mg2 -0.00295 -0.00217 -0.00127
Mg3 0.00003 -0.00017 0.00014
Mg4 -0.00071 0.00306 0.00423
Rb1 -0.00017 -0.00003 0.00057
Rb2 -0.00010 0.00095 -0.00017
I1 0.00151 0.00024 -0.00110
I2 -0.00069 -0.00060 -0.00063
I3 -0.00099 -0.00037 0.00095
I4 0.00091 0.00125 -0.00011
I5 0.00055 0.00058 0.00006
I6 -0.00001 0.00098 0.00167
I7 -0.00077 0.00011 0.00023
I8 -0.00201 0.00126 0.00187
I9 0.00068 -0.00050 -0.00073
I10 -0.00105 0.00119 -0.00079
I11 -0.00028 -0.00087 0.00057
I12 0.00180 0.00046 0.00025
I13 0.00199 0.00113 -0.00232
I14 0.00019 -0.00105 -0.00069
I15 0.00124 -0.00055 -0.00224
I16 0.00109 -0.00034 0.00038
I17 0.00015 0.00112 0.00068
I18 -0.00126 0.00000 0.00049
I19 -0.00090 -0.00003 -0.00148
I20 0.00020 -0.00162 0.00025
Hg1 -0.00172 0.00030 -0.00056
Hg2 0.00244 0.00107 -0.00318
Tl1 0.00095 -0.00123 -0.00052
Tl2 -0.00106 -0.00175 -0.00132
Tl3 0.00074 -0.00076 -0.00136
Tl4 0.00191 -0.00222 0.00198
Tl5 -0.00019 -0.00014 0.00949
Tl6 0.00025 -0.00231 -0.00124
Tl7 0.00123 0.00071 -0.00287
Tl8 0.00027 0.00023 0.00027

Tl6 moved by -0.00949 -0.01162 0.00001
Mg1 -0.00303 0.00075 0.00211
Mg2 -0.00168 -0.00060 -0.00285
Mg3 0.00274 0.00173 0.00165
Mg4 -0.00068 -0.00331 0.00370
Rb1 0.00077 0.00089 0.00036
Rb2 -0.00169 0.00195 0.00000
I1 0.00104 0.00101 -0.00113
I2 -0.00125 0.00101 0.00060
I3 -0.00114 -0.00099 -0.00006
I4 0.00207 -0.00021 -0.00107
I5 0.00133 -0.00188 0.00152
I6 0.00137 0.00197 0.00013
I7 -0.00302 -0.00205 -0.00236
I8 -0.00129 0.00165 -0.00034
I9 0.00074 -0.00022 -0.00052
I10 -0.00236 0.00057 -0.00010
I11 0.00036 -0.00003 0.00088
I12 0.00046 0.00070 0.00011
I13 0.00149 0.00057 -0.00080
I14 0.00024 -0.00231 -0.00029
I15 0.00034 0.00177 0.00014
I16 -0.00161 -0.00096 -0.00090
I17 -0.00075 0.00066 0.00094
I18 -0.00403 -0.00139 0.00248
I19 -0.00089 0.00065 0.00000
I20 0.00063 -0.00230 0.00024
Hg1 -0.00242 0.00071 0.00130
Hg2 0.00157 -0.00084 -0.00156
Tl1 0.00050 -0.00395 -0.00038
Tl2 -0.00133 -0.00008 -0.00206
Tl3 0.00131 -0.00181 0.00020
Tl4 0.00070 -0.00191 0.00013
Tl5 0.00019 -0.00148 0.00021
Tl6 0.00899 0.01422 -0.00097
Tl7 0.00179 -0.00469 0.00006
Tl8 -0.00147 0.00022 -0.00137

Tl6 moved by 0.00949 0.01162 -0.00001
Mg1 -0.00024 0.00117 -0.00381
Mg2 -0.00060 0.00148 -0.00261
Mg3 0.00056 0.00017 -0.00002
Mg4 0.00292 0.00414 0.00177
Rb1 -0.00076 -0.00094 -0.00035
Rb2 0.00168 -0.00006 0.00000
I1 0.00032 0.00035 -0.00067
I2 -0.00142 -0.00050 0.00111
I3 -0.00095 0.00028 0.00064
I4 0.00012 0.00147 0.00047
I5 0.00001 0.00259 -0.00168
I6 0.00064 0.00026 -0.00034
I7 0.00156 0.00267 0.00233
I8 -0.00071 0.00058 0.00055
I9 0.00023 -0.00115 -0.00078
I10 -0.00045 0.00118 -0.00102
I11 -0.00131 -0.00134 0.00042
I12 0.00237 0.00103 0.00099
I13 0.00118 -0.00006 -0.00091
I14 -0.00025 -0.00036 -0.00065
I15 0.00183 -0.00241 -0.00067
I16 0.00392 0.00035 0.00034
I17 -0.00061 0.00071 0.00086
I18 0.00165 0.00239 -0.00169
I19 -0.00128 -0.00129 0.00053
I20 -0.00062 -0.00036 0.00070
Hg1 -0.00174 0.00066 0.00133
Hg2 0.00258 0.00222 -0.00107
Tl1 -0.00028 0.00193 0.00121
Tl2 -0.00164 -0.00389 -0.00124
Tl3 -0.00151 -0.00018 -0.00105
Tl4 0.00226 -0.00207 0.00319
Tl5 -0.00019 0.00123 -0.00021
Tl6 -0.00888 -0.01872 0.00101
Tl7 -0.00184 0.00623 -0.00006
Tl8 0.00146 0.00026 0.00137

Tl6 moved by 0.00358 0.00000 -0.01457
Mg1 0.00097 0.00165 -0.00060
Mg2 -0.00010 -0.00160 -0.00433
Mg3 0.00421 0.00026 0.00102
Mg4 0.00216 0.00246 0.00114
Rb1 0.00065 -0.00003 -0.00247
Rb2 0.00030 0.00095 0.00116
I1 0.00048 0.00049 -0.00056
I2 -0.00134 0.00026 0.00161
I3 -0.00018 -0.00071 -0.00105
I4 0.00271 -0.00052 -0.00158
I5 0.00006 0.00080 -0.00198
I6 0.00117 0.00093 -0.00050
I7 -0.00138 -0.00017 -0.00195
I8 -0.00084 0.00131 -0.00030
I9 0.00018 -0.00035 -0.00044
I10 -0.00190 0.00008 -0.00129
I11 -0.00078 -0.00101 0.00087
I12 0.00092 0.00168 -0.00009
I13 0.00133 0.00025 -0.00010
I14 -0.00017 -0.00133 0.00014
I15 0.00130 -0.00118 -0.00039
I16 0.00192 0.00001 -0.00164
I17 -0.00087 0.00087 0.00125
I18 0.00047 0.00167 -0.00095
I19 -0.00086 0.00055 0.00013
I20 -0.00016 -0.00134 0.00107
Hg1 -0.00217 0.00027 0.00171
Hg2 0.00199 0.00109 -0.00093
Tl1 -0.00032 -0.00265 0.00162
Tl2 -0.00275 -0.00061 -0.00244
Tl3 -0.00054 0.00064 0.00077
Tl4 0.00022 -0.00336 0.00085
Tl5 0.00015 -0.00011 -0.00126
Tl6 -0.00487 -0.00219 0.01163
Tl7 -0.00052 0.00070 0.00266
Tl8 -0.00142 0.00024 -0.00274

Tl7 moved by -0.00949 -0.01162 0.00001
Mg1 -0.00077 0.00199 0.00020
Mg2 -0.00321 -0.00291 -0.00191
Mg3 -0.00019 0.00114 0.00403
Mg4 0.00082 -0.00076 0.00257
Rb1 0.00011 -0.00077 0.00013
Rb2 -0.00059 0.00014 -0.00002
I1 0.00073 -0.00022 -0.00105
I2 -0.00146 0.00043 0.00092
I3 -0.00368 -0.00193 -0.00030
I4 0.00047 0.00258 0.00014
I5 0.00009 0.00138 -0.00059
I6 -0.00031 -0.00143 -0.00455
I7 -0.00042 0.00157 0.00062
I8 0.00022 -0.00010 0.00041
I9 0.00113 -0.00040 -0.00072
I10 -0.00225 -0.00008 -0.00176
I11 -0.00027 -0.00024 0.00076
I12 0.00026 -0.00052 0.00220
I13 0.00153 0.00076 -0.00133
I14 0.00048 -0.00090 -0.00083
I15 0.00237 -0.00123 -0.00132
I16 0.00101 -0.00110 -0.00066
I17 -0.00006 -0.00040 0.00085
I18 -0.00090 0.00167 0.00006
I19 -0.00343 -0.00324 0.00270
I20 0.00002 -0.00130 0.00052
Hg1 -0.00373 0.00213 0.00181
Hg2 -0.00117 0.00078 -0.00076
Tl1 0.00109 -0.00231 0.00073
Tl2 -0.00205 -0.00182 -0.00316
Tl3 0.00006 -0.00317 -0.00086
Tl4 0.00191 -0.00071 0.00136
Tl5 0.00053 0.00147 0.00093
Tl6 0.00184 -0.00781 0.00011
Tl7 0.01009 0.01779 -0.00113
Tl8 -0.00028 -0.00048 -0.00012

Tl7 moved by 0.00949 0.01162 -0.00001
Mg1 -0.00253 -0.00009 -0.00183
Mg2 0.00097 0.00379 -0.00357
Mg3 0.00347 0.00076 -0.00233
Mg4 0.00145 0.00160 0.00289
Rb1 -0.00011 0.00073 -0.00013
Rb2 0.00058 0.00175 0.00002
I1 0.00062 0.00159 -0.00076
I2 -0.00121 0.00008 0.00079
I3 0.00137 0.00109 0.00085
I4 0.00170 -0.00132 -0.00073
I5 0.00123 -0.00068 0.00042
I6 0.00246 0.00376 0.00454
I7 -0.00090 -0.00087 -0.00046
I8 -0.00226 0.00233 -0.00018
I9 -0.00018 -0.00096 -0.00059
I10 -0.00058 0.00178 0.00064
I11 -0.00069 -0.00113 0.00055
I12 0.00254 0.00220 -0.00105
I13 0.00114 -0.00025 -0.00037
I14 -0.00050 -0.00176 -0.00011
I15 -0.00022 0.00059 0.00080
I16 0.00109 0.00037 0.00009
I17 -0.00129 0.00176 0.00095
I18 -0.00128 -0.00040 0.00054
I19 0.00146 0.00288 -0.00238
I20 0.00000 -0.00138 0.00040
Hg1 -0.00040 -0.00074 0.00080
Hg2 0.00535 0.00059 -0.00187
Tl1 -0.00088 0.00031 0.00012
Tl2 -0.00090 -0.00214 -0.00016
Tl3 -0.00028 0.00118 0.00002
Tl4 0.00105 -0.00326 0.00193
Tl5 -0.00054 -0.00172 -0.00094
Tl6 -0.00179 0.00311 -0.00010
Tl7 -0.01022 -0.01649 0.00109
Tl8 0.00028 0.00095 0.00012

Tl7 moved by 0.00358 0.00000 -0.01457
Mg1 0.00189 0.00011 -0.00083
Mg2 0.00019 0.00241 -0.00425
Mg3 0.00512 0.00179 0.00078
Mg4 0.00246 -0.00155 0.00122
Rb1 0.00016 -0.00003 -0.00092
Rb2 0.00021 0.00095 0.00023
I1 0.00045 0.00066 -0.00041
I2 -0.00149 0.00040 0.00168
I3 -0.00047 -0.00014 -0.00127
I4 0.00134 -0.00027 -0.00068
I5 0.00076 0.00026 -0.00031
I6 0.00129 -0.00017 -0.00448
I7 -0.00057 0.00044 -0.00016
I8 -0.00081 0.00247 -0.00438
I9 0.00036 -0.00107 -0.00066
I10 -0.00172 -0.00001 -0.00331
I11 -0.00061 -0.00029 0.00064
I12 0.00108 0.00161 -0.00198
I13 0.00118 0.00011 -0.00004
I14 -0.00031 -0.00164 -0.00012
I15 0.00230 -0.00209 -0.00133
I16 0.00163 -0.00059 -0.00186
I17 -0.00089 0.00070 0.00139
I18 -0.00084 0.00153 -0.00009
I19 0.00022 0.00158 -0.00085
I20 -0.00030 -0.00102 0.00081
Hg1 -0.00357 0.00040 0.00399
Hg2 0.00057 0.00096 0.00135
Tl1 -0.00028 -0.00019 0.00110
Tl2 -0.00288 -0.00281 -0.00218
Tl3 -0.00050 -0.00182 0.00025
Tl4 0.00010 -0.00116 0.00111
Tl5 -0.00001 -0.00011 -0.00318
Tl6 -0.00059 -0.00228 0.00264
Tl7 -0.00551 0.00066 0.01660
Tl8 0.00005 0.00023 -0.00053

Tl8 moved by -0.00949 -0.01162 0.00001
Mg1 -0.00184 -0.00007 -0.00099
Mg2 -0.00325 0.00007 0.00081
Mg3 0.00009 -0.00188 0.00166
Mg4 0.00213 0.00114 0.00371
Rb1 -0.00144 0.00101 0.00001
Rb2 0.00049 0.00201 0.00033
I1 0.00067 0.00136 -0.00090
I2 -0.00108 -0.00057 0.00055
I3 -0.00075 0.00032 -0.00009
I4 0.00183 -0.00047 -0.00062
I5 0.00067 -0.00132 0.00053
I6 0.00093 0.00159 0.00003
I7 -0.00140 -0.00121 -0.00015
I8 -0.00126 0.00167 0.00023
I9 -0.00088 -0.00210 0.00132
I10 -0.00125 0.00142 -0.00048
I11 -0.00132 -0.00163 -0.00076
I12 0.00194 0.00138 0.00058
I13 -0.00016 -0.00073 -0.00151
I14 -0.00138 -0.00195 0.00059
I15 0.00111 -0.00011 -0.00010
I16 0.00113 0.00002 -0.00011
I17 -0.00065 0.00205 0.00093
I18 -0.00104 -0.00027 0.00044
I19 -0.00049 0.00029 -0.00016
I20 0.00039 -0.00168 0.00006
Hg1 -0.00170 -0.00044 0.00138
Hg2 0.00223 0.00018 -0.00130
Tl1 0.00045 0.00070 0.00002
Tl2 -0.00121 -0.00424 -0.00216
Tl3 -0.00078 -0.00058 -0.00231
Tl4 0.00252 -0.00291 0.00202
Tl5 -0.00111 -0.00166 -0.00010
Tl6 -0.00146 -0.00233 -0.00127
Tl7 -0.00028 0.00001 -0.00004
Tl8 0.00813 0.01095 -0.00217

Tl8 moved by 0.00949 0.01162 -0.00001
Mg1 -0.00143 0.00197 -0.00066
Mg2 0.00098 0.00078 -0.00621
Mg3 0.00321 0.00383 -0.00002
Mg4 0.00010 -0.00028 0.00177
Rb1 0.00145 -0.00105 -0.00001
Rb2 -0.00049 -0.00013 -0.00033
I1 0.00068 0.00001 -0.00091
I2 -0.00156 0.00107 0.00116
I3 -0.00133 -0.00104 0.00067
I4 0.00034 0.00173 0.00002
I5 0.00064 0.00202 -0.00070
I6 0.00108 0.00064 -0.00023
I7 0.00017 0.00198 0.00042
I8 -0.00075 0.00056 -0.00002
I9 0.00182 0.00070 -0.00255
I10 -0.00158 0.00030 -0.00060
I11 0.00036 0.00024 0.00202
I12 0.00088 0.00033 0.00050
I13 0.00260 0.00112 -0.00022
I14 0.00148 -0.00056 -0.00163
I15 0.00106 -0.00053 -0.00043
I16 0.00094 -0.00074 -0.00046
I17 -0.00071 -0.00069 0.00087
I18 -0.00114 0.00154 0.00016
I19 -0.00167 -0.00092 0.00068
I20 -0.00038 -0.00098 0.00087
Hg1 -0.00246 0.00182 0.00125
Hg2 0.00193 0.00121 -0.00134
Tl1 -0.00024 -0.00272 0.00082
Tl2 -0.00176 0.00029 -0.00113
Tl3 0.00058 -0.00142 0.00144
Tl4 0.00043 -0.00106 0.00128
Tl5 0.00110 0.00142 0.00009
Tl6 0.00147 -0.00229 0.00129
Tl7 0.00028 0.00143 0.00004
Tl8 -0.00810 -0.01056 0.00210

Tl8 moved by 0.00358 0.00000 -0.01457
Mg1 -0.00074 -0.00055 -0.00212
Mg2 0.00280 0.00136 -0.00249
Mg3 0.00253 0.00245 -0.00048
Mg4 0.00512 -0.00052 0.00301
Rb1 0.00030 -0.00003 0.00099
Rb2 0.00056 0.00096 -0.00229
I1 0.00068 0.00123 -0.00103
I2 -0.00099 0.00010 -0.00090
I3 -0.00100 -0.00051 0.00097
I4 0.00077 0.00082 0.00035
I5 0.00130 0.00002 -0.00028
I6 0.00093 0.00159 0.00026
I7 0.00004 0.00071 -0.00004
I8 -0.00109 0.00065 0.00047
I9 0.00039 0.00007 -0.00350
I10 -0.00157 0.00112 -0.00033
I11 -0.00054 -0.00158 -0.00249
I12 0.00126 0.00059 0.00075
I13 0.00167 0.00039 -0.00259
I14 0.00061 -0.00122 -0.00108
I15 0.00077 0.00007 -0.00006
I16 0.00108 -0.00021 0.00040
I17 -0.00067 0.00013 0.00077
I18 -0.00142 0.00044 0.00094
I19 -0.00139 -0.00070 0.00047
I20 0.00058 -0.00139 -0.00013
Hg1 -0.00209 0.00250 0.00042
Hg2 0.00206 -0.00114 -0.00222
Tl1 -0.00169 0.00011 -0.00027
Tl2 -0.00187 -0.00308 -0.00056
Tl3 -0.00192 -0.00211 -0.00111
Tl4 0.00110 -0.00090 0.00274
Tl5 0.00038 -0.00011 0.00030
Tl6 -0.00156 -0.00231 -0.00277
Tl7 -0.00007 0.00072 -0.00056
Tl8 -0.00632 0.00031 0.01447
```

### The modes' shifts

Each relaxed mode's eigenvector was applied to the two cells' dynamical matrices, which gives its frequency in each to first order and keeps the modes paired. The bulk modulus from the two cells is 0.3812/0.02400 = 15.9 GPa. For the highest mode the slope is (285.36 − 283.08)/0.3812 = 6.00 cm⁻¹ per GPa, and its Grüneisen parameter, the modulus times the slope over the frequency, is 15.9 × 6.00/284.2 = 0.34. An error bar is half the difference between the slopes from squeezing and from stretching, so it holds both the noise and the curvature.

| cm⁻¹ | Symmetry | Squeezed | Stretched | Slope (cm⁻¹ per GPa) | Grüneisen parameter | Kinetic energy and motion |
| --- | --- | --- | --- | --- | --- | --- |
| 16.39 | B | 17.11 | 15.69 | 3.72 ± 0.11 | 3.61 | Tl 58%, I 35% |
| 18.62 | B | 19.49 | 17.75 | 4.56 ± 0.18 | 3.89 | Tl 83% |
| 20.89 | B | 21.81 | 19.98 | 4.80 ± 0.16 | 3.65 | Tl 79% |
| 21.78 | B | 22.56 | 21.01 | 4.08 ± 0.12 | 2.97 | Tl 42%, I 33%, Rb 17% |
| 21.80 | A | 22.29 | 21.34 | 2.49 ± 0.04 | 1.81 | I 59%, Tl 38% |
| 23.65 | B | 24.47 | 22.85 | 4.26 ± 0.08 | 2.86 | Tl 44%, Hg 34%, I 17% |
| 25.65 | B | 26.49 | 24.81 | 4.41 ± 0.13 | 2.73 | Tl 74%, I 18% |
| 26.31 | A | 27.30 | 25.34 | 5.13 ± 0.14 | 3.10 | Tl 58%, Hg 27% |
| 26.40 | B | 27.19 | 25.63 | 4.07 ± 0.11 | 2.45 | Tl 67%, I 22% |
| 27.12 | B | 28.07 | 26.18 | 4.95 ± 0.13 | 2.90 | Tl 58%, I 28% |
| 27.14 | A | 27.74 | 26.57 | 3.06 ± 0.02 | 1.79 | Tl 60%, I 23% |
| 27.47 | A | 28.06 | 26.90 | 3.04 ± 0.07 | 1.76 | Tl 73%, I 18% |
| 28.56 | A | 29.05 | 28.07 | 2.56 ± 0.07 | 1.43 | Tl 64%, I 20% |
| 28.85 | B | 29.68 | 28.03 | 4.34 ± 0.12 | 2.39 | Tl 67%, I 26% |
| 29.30 | B | 30.25 | 28.35 | 4.98 ± 0.15 | 2.70 | Tl 41%, I 28%, Rb 17% |
| 30.54 | B | 31.41 | 29.68 | 4.52 ± 0.11 | 2.35 | Tl 43%, I 43% |
| 30.89 | B | 31.64 | 30.15 | 3.91 ± 0.09 | 2.01 | Tl 49%, I 34% |
| 31.23 | A | 31.96 | 30.55 | 3.71 ± 0.02 | 1.89 | I 50%, Tl 42% |
| 32.09 | B | 32.94 | 31.26 | 4.42 ± 0.10 | 2.19 | Tl 69%, I 25% |
| 32.93 | A | 33.76 | 32.11 | 4.33 ± 0.12 | 2.09 | Tl 71%, I 19% |
| 33.01 | B | 33.84 | 32.19 | 4.33 ± 0.13 | 2.08 | Tl 47%, I 36% |
| 34.41 | A | 35.85 | 32.97 | 7.55 ± 0.23 | 3.48 | Tl 43%, I 39%, Hg 16% |
| 34.59 | B | 35.74 | 33.46 | 5.99 ± 0.15 | 2.75 | I 56%, Tl 33% |
| 35.32 | A | 36.19 | 34.47 | 4.52 ± 0.12 | 2.03 | I 54%, Tl 46% |
| 35.52 | B | 36.74 | 34.32 | 6.34 ± 0.17 | 2.84 | I 49%, Tl 32% |
| 36.57 | A | 37.26 | 35.96 | 3.42 ± 0.09 | 1.49 | Hg 55%, I 25%, Tl 18% |
| 36.76 | B | 37.91 | 35.62 | 6.01 ± 0.17 | 2.60 | I 57%, Tl 38% |
| 37.29 | B | 38.28 | 36.33 | 5.12 ± 0.08 | 2.18 | Tl 37%, I 34%, Hg 22% |
| 38.03 | B | 39.17 | 36.91 | 5.93 ± 0.13 | 2.48 | I 59%, Hg 21%, Tl 15% |
| 39.10 | A | 40.27 | 37.98 | 5.99 ± 0.08 | 2.43 | I 59%, Tl 19% |
| 39.71 | A | 41.02 | 38.43 | 6.78 ± 0.14 | 2.71 | I 57%, Tl 35% |
| 40.17 | B | 41.51 | 38.85 | 7.00 ± 0.19 | 2.77 | I 58%, Tl 33% |
| 40.57 | A | 41.57 | 39.63 | 5.10 ± 0.01 | 2.00 | Tl 51%, I 42% |
| 40.83 | B | 42.18 | 39.51 | 6.99 ± 0.15 | 2.72 | I 73%, Tl 16% |
| 42.14 | B | 43.11 | 41.19 | 5.03 ± 0.09 | 1.90 | I 44%, Hg 25%, Tl 23% |
| 43.07 | A | 44.41 | 41.77 | 6.93 ± 0.16 | 2.55 | I 66%, Tl 26% |
| 43.51 | B | 45.01 | 42.03 | 7.82 ± 0.21 | 2.86 | I 58%, Tl 29% |
| 43.90 | A | 45.19 | 42.65 | 6.68 ± 0.11 | 2.42 | I 53%, Tl 38% |
| 45.01 | B | 46.37 | 43.70 | 7.00 ± 0.13 | 2.47 | I 65%, Tl 21% |
| 45.21 | A | 46.70 | 43.75 | 7.73 ± 0.18 | 2.72 | I 58%, Tl 39% |
| 45.40 | A | 46.56 | 44.26 | 6.03 ± 0.13 | 2.11 | I 77%, Tl 18% |
| 46.35 | B | 47.32 | 45.40 | 5.03 ± 0.12 | 1.72 | I 53%, Tl 35% |
| 46.42 | A | 47.89 | 45.00 | 7.57 ± 0.14 | 2.59 | I 66%, Tl 28% |
| 47.12 | B | 48.55 | 45.73 | 7.39 ± 0.15 | 2.49 | I 73%, Tl 15% |
| 47.32 | A | 48.78 | 45.89 | 7.59 ± 0.17 | 2.55 | I 84% |
| 49.49 | B | 50.75 | 48.26 | 6.53 ± 0.14 | 2.10 | I 70%, Tl 21% |
| 49.66 | A | 50.88 | 48.48 | 6.29 ± 0.13 | 2.01 | I 72%, Tl 23% |
| 49.90 | B | 51.22 | 48.61 | 6.83 ± 0.18 | 2.17 | I 62%, Tl 28% |
| 50.20 | B | 51.58 | 48.84 | 7.18 ± 0.17 | 2.27 | I 84% |
| 51.68 | A | 52.86 | 50.53 | 6.10 ± 0.14 | 1.88 | I 73%, Tl 21% |
| 51.76 | B | 53.05 | 50.50 | 6.70 ± 0.16 | 2.05 | I 74%, Tl 16% |
| 52.84 | A | 54.32 | 51.40 | 7.66 ± 0.19 | 2.30 | I 78%, Tl 16% |
| 53.10 | B | 54.85 | 51.38 | 9.10 ± 0.24 | 2.72 | I 62%, Rb 19%, Tl 17% |
| 53.53 | A | 54.86 | 52.23 | 6.91 ± 0.15 | 2.05 | I 83% |
| 54.14 | B | 55.51 | 52.79 | 7.14 ± 0.17 | 2.09 | I 86% |
| 54.72 | A | 56.21 | 53.27 | 7.73 ± 0.18 | 2.24 | I 95% |
| 55.78 | A | 56.77 | 54.81 | 5.13 ± 0.12 | 1.46 | I 83% |
| 56.76 | B | 58.60 | 54.97 | 9.53 ± 0.21 | 2.67 | I 71%, Rb 23% |
| 58.19 | B | 59.52 | 56.90 | 6.88 ± 0.15 | 1.88 | I 71%, Rb 18% |
| 60.33 | A | 61.47 | 59.21 | 5.94 ± 0.13 | 1.56 | I 86% |
| 61.10 | A | 63.03 | 59.22 | 9.97 ± 0.23 | 2.59 | Rb 50%, I 41% |
| 61.52 | B | 63.07 | 60.02 | 7.99 ± 0.18 | 2.06 | I 78%, Rb 17% |
| 62.25 | A | 63.63 | 60.91 | 7.11 ± 0.15 | 1.81 | I 96% |
| 62.44 | B | 63.75 | 61.16 | 6.79 ± 0.14 | 1.73 | I 83% |
| 63.30 | A | 65.02 | 61.63 | 8.90 ± 0.21 | 2.23 | I 65%, Tl 24% |
| 63.65 | B | 64.94 | 62.40 | 6.66 ± 0.13 | 1.66 | I 73%, Rb 17% |
| 65.48 | B | 67.04 | 63.96 | 8.09 ± 0.18 | 1.96 | I 86% |
| 66.35 | A | 68.32 | 64.42 | 10.24 ± 0.24 | 2.45 | I 67%, Rb 24% |
| 66.58 | B | 68.10 | 65.09 | 7.91 ± 0.17 | 1.89 | I 52%, Rb 42% |
| 67.76 | A | 69.09 | 66.46 | 6.88 ± 0.15 | 1.61 | I 88% |
| 68.35 | B | 69.40 | 67.34 | 5.43 ± 0.11 | 1.26 | I 85% |
| 68.98 | B | 70.64 | 67.36 | 8.60 ± 0.19 | 1.98 | I 74%, Rb 19% |
| 69.63 | B | 70.85 | 68.45 | 6.32 ± 0.14 | 1.44 | I 75% |
| 70.21 | A | 71.28 | 69.16 | 5.57 ± 0.11 | 1.26 | I 90% |
| 70.30 | B | 72.28 | 68.36 | 10.27 ± 0.24 | 2.32 | I 69%, Rb 28% |
| 70.65 | A | 71.90 | 69.43 | 6.48 ± 0.14 | 1.46 | I 89% |
| 72.11 | A | 73.38 | 70.88 | 6.57 ± 0.16 | 1.45 | I 86% |
| 72.81 | B | 73.52 | 72.11 | 3.72 ± 0.09 | 0.81 | I 81% |
| 73.44 | A | 74.87 | 72.04 | 7.43 ± 0.17 | 1.61 | I 88% |
| 74.33 | A | 75.57 | 73.12 | 6.43 ± 0.13 | 1.37 | I 95% |
| 74.99 | B | 76.62 | 73.41 | 8.43 ± 0.18 | 1.79 | I 86% |
| 75.62 | A | 76.99 | 74.29 | 7.08 ± 0.15 | 1.49 | I 94% |
| 77.30 | A | 78.60 | 76.03 | 6.75 ± 0.15 | 1.39 | I 88% |
| 78.82 | A | 81.08 | 76.62 | 11.70 ± 0.27 | 2.36 | I 62%, Rb 37% |
| 81.09 | B | 82.59 | 79.62 | 7.81 ± 0.20 | 1.53 | I 92% |
| 84.36 | A | 85.78 | 82.97 | 7.38 ± 0.18 | 1.39 | I 82% |
| 100.39 | A | 100.79 | 100.02 | 2.03 ± 0.02 | 0.32 | I 84%, Hg 16% |
| 115.83 | A | 116.50 | 115.16 | 3.50 ± 0.12 | 0.48 | I 100% |
| 115.86 | B | 116.54 | 115.19 | 3.54 ± 0.11 | 0.49 | I 100% |
| 118.95 | B | 119.84 | 118.08 | 4.61 ± 0.14 | 0.62 | I 99% |
| 119.48 | A | 120.38 | 118.58 | 4.72 ± 0.14 | 0.63 | I 99% |
| 139.40 | B | 139.17 | 139.66 | -1.31 ± 0.12 | -0.15 | I 67%, Hg 32% |
| 192.52 | A | 192.33 | 192.73 | -1.05 ± 0.05 | -0.09 | Hg 83%, I 16%; stretches Hg–Hg |
| 228.90 | B | 230.21 | 227.59 | 6.89 ± 0.23 | 0.48 | Mg 87%; stretches Mg–I |
| 230.61 | A | 231.90 | 229.33 | 6.75 ± 0.22 | 0.46 | Mg 87%; stretches Mg–I |
| 231.32 | B | 232.39 | 230.24 | 5.65 ± 0.20 | 0.39 | Mg 87%; stretches Mg–I |
| 236.74 | A | 237.91 | 235.58 | 6.13 ± 0.21 | 0.41 | Mg 88%; stretches Mg–I |
| 247.59 | B | 248.81 | 246.37 | 6.42 ± 0.23 | 0.41 | Mg 88%; stretches Mg–I |
| 249.83 | A | 251.03 | 248.63 | 6.28 ± 0.22 | 0.40 | Mg 88%; stretches Mg–I |
| 253.15 | B | 254.49 | 251.81 | 7.01 ± 0.23 | 0.44 | Mg 88%; stretches Mg–I |
| 257.77 | A | 259.20 | 256.34 | 7.51 ± 0.25 | 0.46 | Mg 89%; stretches Mg–I |
| 278.06 | A | 279.49 | 276.65 | 7.45 ± 0.24 | 0.43 | Mg 90%; stretches Mg–I |
| 278.46 | B | 280.03 | 276.89 | 8.22 ± 0.27 | 0.47 | Mg 90%; stretches Mg–I |
| 284.00 | A | 285.08 | 282.92 | 5.67 ± 0.19 | 0.32 | Mg 90%; stretches Mg–I |
| 284.22 | B | 285.36 | 283.08 | 6.00 ± 0.20 | 0.34 | Mg 90%; stretches Mg–I |

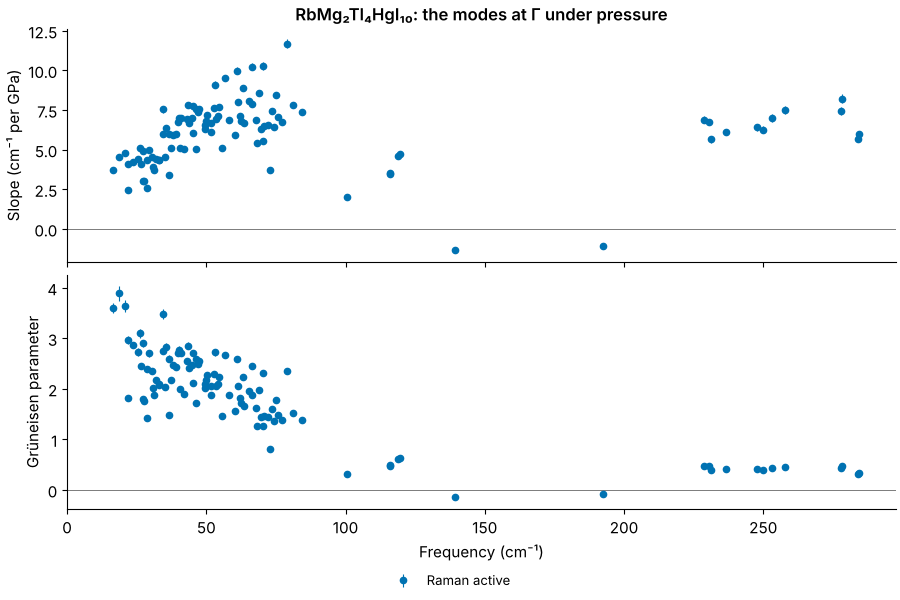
The slope with pressure (top) and the Grüneisen parameter (bottom) of each mode at Γ of ordering F1-1 (P2). An error bar is half the difference between the slopes from squeezing and from stretching.

The error bars are numerical, and rounded up. They leave out the functional's own error, which is usually the larger, and all effects of temperature.

```
Our DFT code, r²SCAN+rVV10, the forces in the squeezed cell: 36 atoms (P2 at rest), 3×3×2 k-points, 500 eV, 5 s (median of 109 runs) on one NVIDIA GB200 GPU
Our DFT code, r²SCAN+rVV10, the forces in the stretched cell: 36 atoms (P2 at rest), 3×3×2 k-points, 500 eV, 6 s (median of 109 runs) on one NVIDIA GB200 GPU
```

## Thermal expansion and heat capacity of polymorph F1

The phonons here are calculated in the learned interatomic potential that was used for the structure search.

A harmonic crystal doesn't expand. A real one does because its frequencies change with strain, so that straining it can lower the phonons' free energy at the cost of some elastic energy. Two routes are taken. The first expands to first order about the static structure, which gives every direction. The second finds the least of the free energy over several volumes, which also gives the bulk modulus against temperature, but it keeps the static shape of the cell at each volume. Neither includes the change of frequency that the phonons' own amplitudes bring.

Polymorph F1 is an ensemble of orderings. The values are for ordering F1-1 (P2, 36 atoms) and ordering F1-2 (P1, 36 atoms), which stand for 72% and 27% of its weight at 300 K, each for itself and for any uncalculated orderings that are assigned to it. Its values are their averages with those weights, scaled to add up to one, at every temperature, and a spread is their weighted standard deviation. Each is a periodic ordering, so disorder within a crystal isn't included.

### Ordering F1-1

The ordering (P2, 36 atoms) was taken from DFT and relaxed again in the learned potential, since phonons need a structure at rest in the forces that are used. Its volume went from 39.018 to 37.713 Å³ per atom, a change of −3.3%, and the furthest that an atom moved within the cell was 0.051 Å. The conventional cell is then a = 10.458, b = 12.774 and c = 10.477 Å, with α = 90.0°, β = 104.1° and γ = 90.0°.

The force constants come from moving each of the 36 atoms of the primitive cell by ±0.02 Å along three axes, in a supercell of 1224 atoms whose shortest repeat is 36.1 Å. On a mesh of 8×8×6 wave vectors, which avoids Γ, the frequencies reach 9.07 THz and average 2.30 THz. The lowest is 0.10 THz, so none is imaginary.

The mesh's modes are spread as follows, per atom of the crystal. Each mode is divided among the elements by their shares of its kinetic energy.

| Frequency (THz) | All | Mg | Rb | I | Hg | Tl |
| --- | --- | --- | --- | --- | --- | --- |
| 0.00 to 0.30 | 0.0094 | 0.0001 | 0.0007 | 0.0050 | 0.0007 | 0.0029 |
| 0.30 to 0.60 | 0.1424 | 0.0011 | 0.0090 | 0.0531 | 0.0112 | 0.0679 |
| 0.60 to 0.91 | 0.3475 | 0.0037 | 0.0115 | 0.0977 | 0.0397 | 0.1949 |
| 0.91 to 1.21 | 0.4663 | 0.0051 | 0.0155 | 0.2080 | 0.0450 | 0.1927 |
| 1.21 to 1.51 | 0.4753 | 0.0056 | 0.0247 | 0.3018 | 0.0260 | 0.1172 |
| 1.51 to 1.81 | 0.3209 | 0.0063 | 0.0241 | 0.2470 | 0.0041 | 0.0393 |
| 1.81 to 2.12 | 0.3526 | 0.0092 | 0.0450 | 0.2731 | 0.0018 | 0.0235 |
| 2.12 to 2.42 | 0.2989 | 0.0068 | 0.0320 | 0.2375 | 0.0009 | 0.0217 |
| 2.42 to 2.72 | 0.0584 | 0.0007 | 0.0038 | 0.0489 | 0.0001 | 0.0049 |
| 2.72 to 3.02 | 0.0006 | 0.0000 | 0.0001 | 0.0004 | 0.0000 | 0.0001 |
| 3.02 to 3.32 | 0.0278 | 0.0000 | 0.0000 | 0.0229 | 0.0047 | 0.0001 |
| 3.32 to 3.63 | 0.0858 | 0.0000 | 0.0001 | 0.0851 | 0.0001 | 0.0005 |
| 3.63 to 3.93 | 0.0253 | 0.0000 | 0.0000 | 0.0250 | 0.0000 | 0.0003 |
| 4.23 to 4.53 | 0.0278 | 0.0001 | 0.0000 | 0.0183 | 0.0093 | 0.0001 |
| 6.04 to 6.35 | 0.0278 | 0.0001 | 0.0000 | 0.0048 | 0.0228 | 0.0000 |
| 6.65 to 6.95 | 0.0295 | 0.0256 | 0.0000 | 0.0038 | 0.0000 | 0.0000 |
| 6.95 to 7.25 | 0.0816 | 0.0708 | 0.0001 | 0.0105 | 0.0001 | 0.0002 |
| 7.25 to 7.56 | 0.0069 | 0.0061 | 0.0000 | 0.0008 | 0.0000 | 0.0000 |
| 7.56 to 7.86 | 0.0767 | 0.0677 | 0.0000 | 0.0088 | 0.0000 | 0.0001 |
| 7.86 to 8.16 | 0.0275 | 0.0243 | 0.0000 | 0.0032 | 0.0000 | 0.0000 |
| 8.16 to 8.46 | 0.0056 | 0.0051 | 0.0000 | 0.0006 | 0.0000 | 0.0000 |
| 8.46 to 8.76 | 0.0864 | 0.0777 | 0.0000 | 0.0085 | 0.0000 | 0.0001 |
| 8.76 to 9.07 | 0.0191 | 0.0172 | 0.0000 | 0.0019 | 0.0000 | 0.0000 |

#### Heat capacity and entropy

With x = hν/kT, a mode adds k·x²eˣ/(eˣ − 1)² to the heat capacity, k[x/(eˣ − 1) − ln(1 − e⁻ˣ)] to the entropy, and hν/2 + kT ln(1 − e⁻ˣ) to the free energy. These are averaged over the mesh, and given per atom. The mean square frequency is 9.83 THz², which corresponds to a Debye temperature of (h/k)·√(5⟨ν²⟩/3) = 194 K.

| T (K) | Free energy (meV) | Energy (meV) | Entropy (k) | Cv (k) | Cv (J/(g K)) |
| --- | --- | --- | --- | --- | --- |
| 0 | 14.27 | 14.27 | 0.0000 | 0.0000 | 0.0000 |
| 30 | 13.17 | 16.19 | 1.1670 | 1.6425 | 0.1015 |
| 40 | 11.94 | 17.75 | 1.6876 | 1.9656 | 0.1215 |
| 50 | 10.28 | 19.54 | 2.1498 | 2.1709 | 0.1342 |
| 75 | 4.59 | 24.57 | 3.0923 | 2.4638 | 0.1523 |
| 100 | −2.90 | 30.07 | 3.8253 | 2.6265 | 0.1623 |
| 125 | −11.80 | 35.84 | 4.4232 | 2.7288 | 0.1687 |
| 150 | −21.89 | 41.80 | 4.9271 | 2.7963 | 0.1728 |
| 200 | −44.95 | 54.04 | 5.7436 | 2.8751 | 0.1777 |
| 250 | −71.14 | 66.52 | 6.3901 | 2.9165 | 0.1803 |
| 300 | −99.86 | 79.15 | 6.9241 | 2.9405 | 0.1818 |
| 350 | −130.69 | 91.85 | 7.3786 | 2.9556 | 0.1827 |
| 400 | −163.36 | 104.61 | 7.7740 | 2.9656 | 0.1833 |
| 450 | −197.62 | 117.40 | 8.1237 | 2.9726 | 0.1837 |
| 500 | −233.31 | 130.22 | 8.4372 | 2.9777 | 0.1841 |
| 600 | −308.43 | 155.91 | 8.9807 | 2.9844 | 0.1845 |
| 700 | −387.85 | 181.65 | 9.4411 | 2.9884 | 0.1847 |
| 800 | −470.97 | 207.41 | 9.8404 | 2.9911 | 0.1849 |
| 900 | −557.31 | 233.20 | 10.1928 | 2.9929 | 0.1850 |
| 1000 | −646.53 | 258.99 | 10.5082 | 2.9942 | 0.1851 |

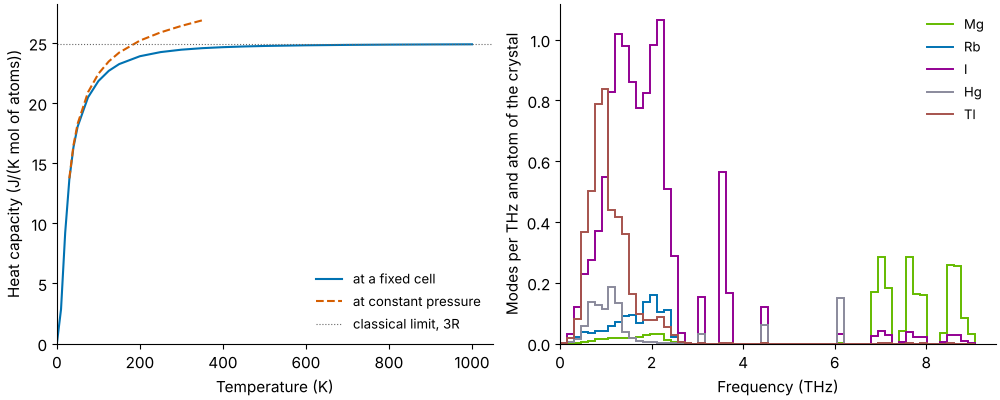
The lattice's heat capacity in ordering F1-1 (left), and the density of the phonons from which it comes, divided among the elements by their shares of each mode's kinetic energy (right). The curve at constant pressure ends before the strain from warming passes 1.7% in the mean or 3% in one direction.

#### Stiffness

The cell was strained by ±0.6% in each of the six Voigt directions, with shears as engineering strains, and its atoms were relaxed each time. x, y and z are the Cartesian axes in which the conventional cell's unit vectors are a = (−1.000, 0.000, 0.000), b = (0.000, 0.000, 1.000), c = (0.243, 0.970, 0.000). Stresses are in GPa, and positive in tension.

| Strain | xx | yy | zz | yz | xz | xy | Energy (meV/atom) | Largest shift (Å) |
| --- | --- | --- | --- | --- | --- | --- | --- | --- |
| +xx | 0.191 | 0.049 | 0.063 | 0.000 | 0.000 | −0.002 | 0.137 | 0.013 |
| −xx | −0.203 | −0.052 | −0.067 | 0.000 | 0.000 | 0.003 | 0.144 | 0.013 |
| +yy | 0.049 | 0.177 | 0.059 | 0.000 | 0.000 | 0.016 | 0.129 | 0.012 |
| −yy | −0.052 | −0.186 | −0.061 | 0.000 | 0.000 | −0.017 | 0.132 | 0.011 |
| +zz | 0.064 | 0.059 | 0.132 | 0.000 | 0.000 | 0.009 | 0.096 | 0.017 |
| −zz | −0.067 | −0.061 | −0.140 | 0.000 | 0.000 | −0.009 | 0.100 | 0.017 |
| +yz | 0.000 | 0.000 | 0.000 | 0.044 | 0.012 | 0.000 | 0.031 | 0.015 |
| −yz | 0.000 | 0.000 | 0.000 | −0.044 | −0.012 | 0.000 | 0.031 | 0.015 |
| +xz | −0.001 | 0.000 | −0.001 | 0.012 | 0.057 | 0.000 | 0.043 | 0.010 |
| −xz | −0.001 | 0.000 | −0.001 | −0.012 | −0.057 | 0.000 | 0.041 | 0.010 |
| +xy | −0.003 | 0.016 | 0.009 | 0.000 | 0.000 | 0.033 | 0.026 | 0.011 |
| −xy | 0.002 | −0.017 | −0.010 | 0.000 | 0.000 | −0.033 | 0.023 | 0.011 |

Each column of the stiffness is the difference between two such stresses over 0.012. So C₁₁ = (0.191 − (−0.203))/0.012 = 32.8 GPa. Making the matrix symmetric and giving it the relaxed structure's symmetry changes no entry by more than 0.1 GPa.

| C (GPa) | xx | yy | zz | yz | xz | xy |
| --- | --- | --- | --- | --- | --- | --- |
| xx | 32.8 | 8.4 | 10.9 | 0.0 | 0.0 | −0.4 |
| yy | 8.4 | 30.2 | 10.0 | 0.0 | 0.0 | 2.8 |
| zz | 10.9 | 10.0 | 22.7 | 0.0 | 0.0 | 1.5 |
| yz | 0.0 | 0.0 | 0.0 | 7.4 | 2.0 | 0.0 |
| xz | 0.0 | 0.0 | 0.0 | 2.0 | 9.5 | 0.0 |
| xy | −0.4 | 2.8 | 1.5 | 0.0 | 0.0 | 5.5 |

Its least eigenvalue is 5.1 GPa, so it resists every strain. Its inverse is the compliance S, and one over the sum of S's upper left nine entries is the static bulk modulus under even pressure, 15.4 GPa.

#### Grüneisen parameters

The force constants were calculated again in each of the twelve strained cells. A mode with eigenvector e and angular frequency ω then has γᵢ = −⟨e|∂D/∂εᵢ|e⟩/(2ω²) = −∂ln ω/∂εᵢ, where D is the dynamical matrix, and its volume parameter is the mean of γ along x, y and z. The optical modes at Γ are these. Each tensor is given the relaxed structure's symmetry, since a supercell can have less. Modes within 0.005 THz share their mean. No separate long-range electric term is added to the phonons, so the splitting of longitudinal from transverse optical modes is missing at Γ and rough near it.

| Mode | THz | Mostly | γ xx | γ yy | γ zz | γ volume |
| --- | --- | --- | --- | --- | --- | --- |
| 4 | 0.44 | Tl 70% | −1.78 | 5.01 | −2.13 | 0.37 |
| 5 | 0.50 | Tl 71% | 0.69 | 2.39 | 2.32 | 1.80 |
| 6 | 0.59 | Tl 74% | 5.03 | 2.59 | 1.12 | 2.91 |
| 7 | 0.63 | I 56% | 1.43 | 2.16 | 1.03 | 1.54 |
| 8 | 0.63 | Tl 39% | 1.43 | 2.16 | 1.03 | 1.54 |
| 9 | 0.68 | Tl 39% | 0.75 | 2.88 | 0.49 | 1.37 |
| 10 | 0.74 | Tl 75% | 1.34 | 3.65 | 1.38 | 2.12 |
| 11 | 0.78 | Tl 46% | 2.32 | 2.80 | 1.36 | 2.16 |
| 12 | 0.78 | Tl 54% | 2.32 | 2.80 | 1.36 | 2.16 |
| 13 | 0.79 | Tl 57% | 1.07 | 2.57 | 2.55 | 2.06 |
| 14 | 0.79 | Tl 55% | 1.07 | 2.57 | 2.55 | 2.06 |
| 15 | 0.81 | Tl 81% | 2.12 | 1.71 | 3.38 | 2.40 |
| 16 | 0.84 | Tl 58% | 2.98 | 1.57 | 2.30 | 2.28 |
| 17 | 0.85 | Tl 50% | 2.98 | 1.57 | 2.30 | 2.28 |
| 18 | 0.86 | Tl 75% | 3.23 | 2.85 | 2.29 | 2.79 |
| 19 | 0.90 | Tl 43% | 3.02 | 1.81 | 2.40 | 2.41 |
| 20 | 0.91 | Tl 44% | 2.83 | 1.63 | 2.01 | 2.16 |
| 21 | 0.94 | I 52% | 2.24 | 2.09 | 1.54 | 1.96 |
| 22 | 0.95 | Tl 62% | 2.32 | 2.35 | 1.16 | 1.94 |
| 23 | 0.97 | Tl 66% | 2.82 | 2.06 | 1.99 | 2.29 |
| 24 | 0.98 | Tl 49% | 2.71 | 2.05 | 1.50 | 2.09 |
| 25 | 1.02 | I 53% | 3.51 | 3.16 | 0.99 | 2.55 |
| 26 | 1.02 | I 65% | 2.68 | 1.63 | 3.70 | 2.67 |
| 27 | 1.03 | Tl 47% | 2.15 | 2.38 | 4.31 | 2.94 |
| 28 | 1.04 | Tl 48% | 0.79 | 1.58 | 3.48 | 1.95 |
| 29 | 1.09 | I 67% | 2.75 | 2.65 | 2.59 | 2.67 |
| 30 | 1.11 | Tl 51% | 1.89 | 2.19 | 2.11 | 2.07 |
| 31 | 1.11 | Hg 39% | 1.89 | 2.19 | 2.11 | 2.07 |
| 32 | 1.13 | I 57% | 2.09 | 2.18 | 3.45 | 2.57 |
| 33 | 1.15 | I 60% | 1.93 | 2.63 | 2.68 | 2.42 |
| 34 | 1.18 | I 53% | 1.81 | 1.66 | 3.47 | 2.31 |
| 35 | 1.19 | I 51% | 2.23 | 2.23 | 2.20 | 2.22 |
| 36 | 1.21 | I 71% | 1.88 | 1.89 | 4.24 | 2.67 |
| 37 | 1.23 | Tl 53% | 1.50 | 1.44 | 2.62 | 1.85 |
| 38 | 1.26 | I 39% | 1.37 | 2.23 | 2.53 | 2.04 |
| 39 | 1.27 | I 78% | 2.19 | 2.14 | 3.68 | 2.67 |
| 40 | 1.29 | I 56% | 1.99 | 2.05 | 3.56 | 2.53 |
| 41 | 1.31 | I 56% | 2.19 | 2.52 | 3.30 | 2.67 |
| 42 | 1.33 | I 66% | 1.75 | 2.05 | 3.86 | 2.55 |
| 43 | 1.34 | I 65% | 1.54 | 2.35 | 2.37 | 2.09 |
| 44 | 1.36 | I 70% | 1.63 | 2.77 | 2.27 | 2.22 |
| 45 | 1.39 | I 64% | 1.78 | 3.03 | 2.04 | 2.28 |
| 46 | 1.39 | I 62% | 1.88 | 2.47 | 2.16 | 2.17 |
| 47 | 1.39 | I 72% | 1.88 | 2.47 | 2.16 | 2.17 |
| 48 | 1.41 | I 67% | 2.62 | 2.78 | 2.25 | 2.55 |
| 49 | 1.46 | I 77% | 1.12 | 2.24 | 2.14 | 1.83 |
| 50 | 1.49 | I 67% | 2.76 | 2.77 | 2.13 | 2.56 |
| 51 | 1.50 | I 72% | 2.45 | 2.13 | 1.80 | 2.13 |
| 52 | 1.50 | I 69% | 1.75 | 2.51 | 2.28 | 2.18 |
| 53 | 1.54 | I 64% | 2.32 | 2.29 | 1.93 | 2.18 |
| 54 | 1.55 | I 74% | 2.32 | 2.29 | 1.93 | 2.18 |
| 55 | 1.57 | I 67% | 3.12 | 2.59 | 1.89 | 2.53 |
| 56 | 1.58 | I 76% | 3.12 | 2.59 | 1.89 | 2.53 |
| 57 | 1.60 | I 78% | 2.09 | 1.90 | 2.19 | 2.06 |
| 58 | 1.60 | I 85% | 2.09 | 1.90 | 2.19 | 2.06 |
| 59 | 1.62 | I 94% | 2.46 | 2.07 | 2.55 | 2.36 |
| 60 | 1.69 | I 80% | 1.40 | 1.87 | 1.25 | 1.51 |
| 61 | 1.70 | I 69% | 1.76 | 2.51 | 3.35 | 2.54 |
| 62 | 1.76 | I 67% | 1.77 | 2.19 | 1.33 | 1.77 |
| 63 | 1.81 | I 62% | 1.57 | 1.58 | 3.70 | 2.28 |
| 64 | 1.83 | I 74% | 1.94 | 2.07 | 2.55 | 2.19 |
| 65 | 1.85 | I 79% | 1.59 | 1.94 | 1.21 | 1.58 |
| 66 | 1.86 | I 81% | 1.76 | 1.47 | 1.77 | 1.67 |
| 67 | 1.87 | I 86% | 1.25 | 1.88 | 1.80 | 1.64 |
| 68 | 1.90 | I 66% | 1.87 | 1.97 | 2.10 | 1.98 |
| 69 | 1.91 | I 78% | 1.87 | 1.97 | 2.10 | 1.98 |
| 70 | 1.97 | I 87% | 2.23 | 2.27 | 2.10 | 2.20 |
| 71 | 2.00 | I 72% | 1.11 | 2.08 | 3.93 | 2.38 |
| 72 | 2.01 | I 56% | 1.72 | 2.22 | 1.44 | 1.80 |
| 73 | 2.03 | I 90% | 1.84 | 1.36 | 1.48 | 1.56 |
| 74 | 2.07 | I 81% | 1.71 | 1.61 | 1.37 | 1.56 |
| 75 | 2.08 | I 65% | 2.48 | 2.50 | 1.21 | 2.06 |
| 76 | 2.10 | I 89% | 1.67 | 1.78 | 1.62 | 1.69 |
| 77 | 2.10 | I 68% | 1.67 | 1.78 | 1.62 | 1.69 |
| 78 | 2.12 | I 73% | 1.42 | 1.37 | 1.74 | 1.51 |
| 79 | 2.13 | I 85% | 1.48 | 1.64 | 0.45 | 1.19 |
| 80 | 2.18 | I 88% | 1.31 | 1.56 | 1.47 | 1.45 |
| 81 | 2.21 | I 90% | 1.12 | 1.51 | 1.11 | 1.25 |
| 82 | 2.21 | I 79% | 1.12 | 1.51 | 1.11 | 1.25 |
| 83 | 2.24 | I 93% | 1.25 | 1.71 | 0.80 | 1.25 |
| 84 | 2.25 | I 85% | 1.77 | 1.81 | 1.52 | 1.70 |
| 85 | 2.28 | I 91% | 1.36 | 1.52 | 1.18 | 1.35 |
| 86 | 2.34 | I 89% | 1.44 | 1.56 | 1.35 | 1.45 |
| 87 | 2.41 | I 51% | 1.50 | 0.85 | 3.91 | 2.09 |
| 88 | 2.45 | I 92% | 0.65 | 0.63 | 2.30 | 1.19 |
| 89 | 2.58 | I 81% | 0.46 | 0.43 | 2.39 | 1.09 |
| 90 | 3.14 | I 83% | 0.81 | 0.42 | 0.02 | 0.42 |
| 91 | 3.51 | I 100% | 0.79 | 0.71 | 0.19 | 0.57 |
| 92 | 3.51 | I 100% | 0.79 | 0.71 | 0.19 | 0.57 |
| 93 | 3.61 | I 99% | 0.86 | 0.75 | 0.48 | 0.70 |
| 94 | 3.63 | I 99% | 0.93 | 0.78 | 0.47 | 0.72 |
| 95 | 4.46 | I 66% | 0.56 | −0.02 | −0.50 | 0.01 |
| 96 | 6.08 | Hg 82% | 0.42 | −0.03 | −0.29 | 0.04 |
| 97 | 6.92 | Mg 87% | 1.03 | 0.84 | 0.00 | 0.62 |
| 98 | 6.97 | Mg 87% | 1.01 | 0.88 | −0.08 | 0.61 |
| 99 | 6.99 | Mg 87% | 0.76 | 0.54 | 0.34 | 0.55 |
| 100 | 7.15 | Mg 87% | 0.74 | 0.56 | 0.36 | 0.55 |
| 101 | 7.54 | Mg 88% | 0.81 | 0.70 | −0.12 | 0.46 |
| 102 | 7.61 | Mg 88% | 0.76 | 0.65 | −0.08 | 0.44 |
| 103 | 7.73 | Mg 88% | 0.68 | 0.46 | 0.51 | 0.55 |
| 104 | 7.86 | Mg 89% | 0.71 | 0.45 | 0.54 | 0.56 |
| 105 | 8.49 | Mg 90% | 0.64 | 0.53 | 0.36 | 0.51 |
| 106 | 8.49 | Mg 90% | 0.64 | 0.53 | 0.36 | 0.51 |
| 107 | 8.68 | Mg 90% | 0.35 | 0.49 | 0.28 | 0.37 |
| 108 | 8.69 | Mg 90% | 0.35 | 0.49 | 0.28 | 0.37 |

Over the whole mesh, with the branches numbered by frequency at each wave vector:

| Branch | Range (THz) | Mean γ | Its standard deviation | Heat capacity at 300 K (k) | Mostly |
| --- | --- | --- | --- | --- | --- |
| 1 | 0.10 to 0.50 | 3.19 | 3.11 | 0.995 | I 54% |
| 2 | 0.11 to 0.52 | 2.03 | 0.67 | 1.000 | Tl 48% |
| 3 | 0.22 to 0.55 | 2.18 | 0.64 | 0.999 | Tl 47% |
| 4 | 0.44 to 0.59 | 2.04 | 0.68 | 0.999 | Tl 54% |
| 5 | 0.50 to 0.61 | 2.23 | 0.42 | 0.999 | Tl 51% |
| 6 | 0.54 to 0.64 | 2.41 | 0.43 | 0.999 | Tl 54% |
| 7 | 0.60 to 0.66 | 2.39 | 0.40 | 0.999 | Tl 57% |
| 8 | 0.62 to 0.69 | 2.16 | 0.46 | 0.999 | Tl 58% |
| 9 | 0.64 to 0.72 | 2.06 | 0.43 | 0.999 | Tl 52% |
| 10 | 0.67 to 0.76 | 2.32 | 0.46 | 0.999 | Tl 47% |
| 11 | 0.71 to 0.79 | 2.23 | 0.33 | 0.999 | Tl 51% |
| 12 | 0.74 to 0.81 | 2.39 | 0.37 | 0.999 | Tl 51% |
| 13 | 0.77 to 0.85 | 2.34 | 0.30 | 0.999 | Tl 53% |
| 14 | 0.79 to 0.87 | 2.18 | 0.37 | 0.999 | Tl 58% |
| 15 | 0.81 to 0.88 | 2.13 | 0.38 | 0.998 | Tl 61% |
| 16 | 0.82 to 0.89 | 2.06 | 0.39 | 0.998 | Tl 63% |
| 17 | 0.85 to 0.90 | 2.18 | 0.29 | 0.998 | Tl 64% |
| 18 | 0.87 to 0.92 | 2.28 | 0.25 | 0.998 | Tl 62% |
| 19 | 0.89 to 0.94 | 2.18 | 0.24 | 0.998 | Tl 63% |
| 20 | 0.91 to 0.96 | 2.27 | 0.28 | 0.998 | Tl 59% |
| 21 | 0.93 to 0.98 | 2.26 | 0.32 | 0.998 | Tl 58% |
| 22 | 0.95 to 0.99 | 2.34 | 0.27 | 0.998 | Tl 57% |
| 23 | 0.96 to 1.00 | 2.30 | 0.23 | 0.998 | Tl 59% |
| 24 | 0.98 to 1.02 | 2.30 | 0.23 | 0.998 | Tl 49% |
| 25 | 1.00 to 1.06 | 2.32 | 0.26 | 0.998 | Tl 45% |
| 26 | 1.02 to 1.07 | 2.33 | 0.25 | 0.998 | Tl 45% |
| 27 | 1.04 to 1.10 | 2.32 | 0.25 | 0.998 | I 45% |
| 28 | 1.05 to 1.11 | 2.37 | 0.23 | 0.998 | I 49% |
| 29 | 1.08 to 1.13 | 2.37 | 0.21 | 0.997 | I 54% |
| 30 | 1.09 to 1.14 | 2.31 | 0.25 | 0.997 | I 53% |
| 31 | 1.11 to 1.16 | 2.34 | 0.27 | 0.997 | I 54% |
| 32 | 1.13 to 1.17 | 2.30 | 0.25 | 0.997 | I 54% |
| 33 | 1.15 to 1.19 | 2.35 | 0.26 | 0.997 | I 59% |
| 34 | 1.17 to 1.21 | 2.18 | 0.26 | 0.997 | I 57% |
| 35 | 1.19 to 1.22 | 2.16 | 0.35 | 0.997 | I 58% |
| 36 | 1.20 to 1.25 | 2.19 | 0.32 | 0.997 | I 59% |
| 37 | 1.22 to 1.26 | 2.19 | 0.29 | 0.997 | I 59% |
| 38 | 1.23 to 1.28 | 2.18 | 0.35 | 0.997 | I 58% |
| 39 | 1.25 to 1.30 | 2.28 | 0.27 | 0.997 | I 63% |
| 40 | 1.27 to 1.31 | 2.37 | 0.22 | 0.996 | I 63% |
| 41 | 1.28 to 1.32 | 2.39 | 0.24 | 0.996 | I 65% |
| 42 | 1.29 to 1.35 | 2.33 | 0.26 | 0.996 | I 62% |
| 43 | 1.31 to 1.36 | 2.31 | 0.26 | 0.996 | I 62% |
| 44 | 1.34 to 1.38 | 2.30 | 0.22 | 0.996 | I 63% |
| 45 | 1.35 to 1.40 | 2.21 | 0.18 | 0.996 | I 64% |
| 46 | 1.36 to 1.42 | 2.16 | 0.21 | 0.996 | I 65% |
| 47 | 1.39 to 1.44 | 2.17 | 0.22 | 0.996 | I 62% |
| 48 | 1.40 to 1.45 | 2.19 | 0.18 | 0.996 | I 66% |
| 49 | 1.41 to 1.47 | 2.14 | 0.20 | 0.996 | I 66% |
| 50 | 1.44 to 1.49 | 2.22 | 0.22 | 0.995 | I 69% |
| 51 | 1.45 to 1.51 | 2.14 | 0.18 | 0.995 | I 68% |
| 52 | 1.47 to 1.54 | 2.24 | 0.22 | 0.995 | I 68% |
| 53 | 1.50 to 1.56 | 2.22 | 0.20 | 0.995 | I 70% |
| 54 | 1.52 to 1.58 | 2.28 | 0.21 | 0.995 | I 73% |
| 55 | 1.56 to 1.60 | 2.18 | 0.20 | 0.995 | I 71% |
| 56 | 1.58 to 1.62 | 2.22 | 0.14 | 0.995 | I 76% |
| 57 | 1.60 to 1.65 | 2.12 | 0.13 | 0.994 | I 78% |
| 58 | 1.61 to 1.68 | 2.09 | 0.14 | 0.994 | I 79% |
| 59 | 1.62 to 1.71 | 2.05 | 0.15 | 0.994 | I 80% |
| 60 | 1.66 to 1.74 | 2.02 | 0.15 | 0.994 | I 78% |
| 61 | 1.70 to 1.77 | 2.04 | 0.12 | 0.994 | I 79% |
| 62 | 1.72 to 1.79 | 1.98 | 0.16 | 0.993 | I 82% |
| 63 | 1.76 to 1.81 | 1.96 | 0.18 | 0.993 | I 80% |
| 64 | 1.79 to 1.84 | 1.90 | 0.23 | 0.993 | I 77% |
| 65 | 1.82 to 1.88 | 1.93 | 0.27 | 0.993 | I 73% |
| 66 | 1.84 to 1.90 | 1.89 | 0.24 | 0.993 | I 74% |
| 67 | 1.87 to 1.93 | 1.80 | 0.20 | 0.992 | I 77% |
| 68 | 1.89 to 1.95 | 1.77 | 0.24 | 0.992 | I 78% |
| 69 | 1.91 to 1.97 | 1.71 | 0.18 | 0.992 | I 81% |
| 70 | 1.94 to 2.00 | 1.79 | 0.19 | 0.992 | I 81% |
| 71 | 1.96 to 2.03 | 1.76 | 0.25 | 0.992 | I 81% |
| 72 | 1.97 to 2.05 | 1.77 | 0.21 | 0.991 | I 78% |
| 73 | 2.00 to 2.07 | 1.73 | 0.19 | 0.991 | I 79% |
| 74 | 2.02 to 2.08 | 1.70 | 0.27 | 0.991 | I 78% |
| 75 | 2.05 to 2.10 | 1.84 | 0.29 | 0.991 | I 74% |
| 76 | 2.06 to 2.13 | 1.67 | 0.27 | 0.991 | I 77% |
| 77 | 2.10 to 2.15 | 1.59 | 0.19 | 0.990 | I 76% |
| 78 | 2.12 to 2.16 | 1.48 | 0.18 | 0.990 | I 81% |
| 79 | 2.13 to 2.19 | 1.55 | 0.17 | 0.990 | I 82% |
| 80 | 2.16 to 2.21 | 1.53 | 0.15 | 0.990 | I 84% |
| 81 | 2.18 to 2.23 | 1.45 | 0.19 | 0.990 | I 83% |
| 82 | 2.20 to 2.25 | 1.59 | 0.15 | 0.989 | I 83% |
| 83 | 2.23 to 2.28 | 1.62 | 0.14 | 0.989 | I 85% |
| 84 | 2.25 to 2.31 | 1.62 | 0.10 | 0.989 | I 83% |
| 85 | 2.28 to 2.34 | 1.56 | 0.12 | 0.989 | I 82% |
| 86 | 2.32 to 2.40 | 1.53 | 0.11 | 0.988 | I 82% |
| 87 | 2.39 to 2.42 | 2.08 | 0.14 | 0.988 | Rb 50% |
| 88 | 2.41 to 2.50 | 1.16 | 0.08 | 0.987 | I 89% |
| 89 | 2.49 to 2.76 | 1.09 | 0.06 | 0.986 | I 82% |
| 90 | 3.11 to 3.14 | 0.38 | 0.02 | 0.979 | I 83% |
| 91 | 3.51 to 3.53 | 0.57 | 0.01 | 0.974 | I 99% |
| 92 | 3.51 to 3.55 | 0.58 | 0.01 | 0.974 | I 99% |
| 93 | 3.61 to 3.64 | 0.70 | 0.01 | 0.972 | I 99% |
| 94 | 3.62 to 3.65 | 0.72 | 0.01 | 0.972 | I 99% |
| 95 | 4.46 to 4.52 | 0.02 | 0.01 | 0.958 | I 66% |
| 96 | 6.08 to 6.09 | 0.04 | 0.00 | 0.925 | Hg 82% |
| 97 | 6.92 to 6.95 | 0.64 | 0.02 | 0.903 | Mg 87% |
| 98 | 6.94 to 7.03 | 0.58 | 0.02 | 0.902 | Mg 87% |
| 99 | 7.00 to 7.15 | 0.59 | 0.03 | 0.900 | Mg 87% |
| 100 | 7.13 to 7.20 | 0.54 | 0.02 | 0.897 | Mg 87% |
| 101 | 7.54 to 7.59 | 0.45 | 0.01 | 0.886 | Mg 88% |
| 102 | 7.60 to 7.69 | 0.45 | 0.01 | 0.884 | Mg 88% |
| 103 | 7.71 to 7.85 | 0.55 | 0.01 | 0.881 | Mg 88% |
| 104 | 7.85 to 8.01 | 0.55 | 0.01 | 0.876 | Mg 88% |
| 105 | 8.45 to 8.55 | 0.51 | 0.01 | 0.860 | Mg 90% |
| 106 | 8.50 to 8.65 | 0.48 | 0.03 | 0.857 | Mg 90% |
| 107 | 8.64 to 8.75 | 0.39 | 0.03 | 0.854 | Mg 90% |
| 108 | 8.69 to 9.07 | 0.37 | 0.01 | 0.849 | Mg 90% |

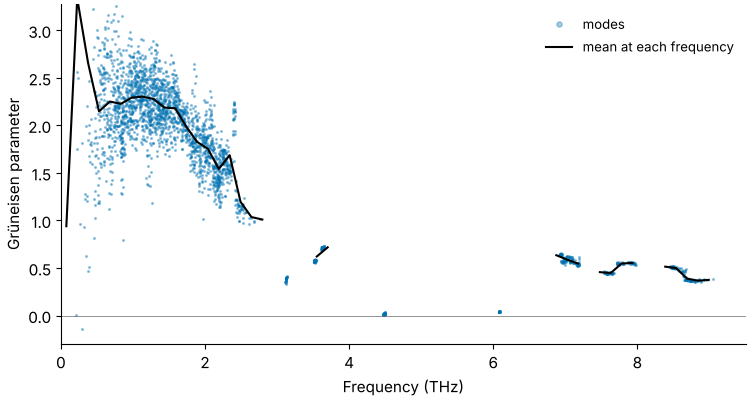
The volume Grüneisen parameters of 2,500 modes of ordering F1-1 picked at random from the mesh, of which 11 lie outside the plot. A positive one softens as the crystal swells. Modes with a negative one hold 0.0% of the heat capacity at 300 K.

#### Expansion to first order

Warming at a fixed cell builds up a thermal pressure, positive in compression, whose slope with temperature is Σ c·γᵢ/V over the modes, where c is a mode's heat capacity. Letting the cell yield turns that into α = S·Σ c·γ/V. At 300 K, Cv = 2.9405 k per atom and V = 37.713 Å³ per atom, so Cv/V = 1.0765 MPa/K.

| Direction | γ, weighted by heat capacity | Thermal pressure's slope (MPa/K) | α (10⁻⁶/K) |
| --- | --- | --- | --- |
| xx | 1.756 | 1.891 | 24.11 |
| yy | 1.849 | 1.990 | 47.93 |
| zz | 1.822 | 1.962 | 60.42 |
| yz | 0.000 | 0.000 | 0.00 |
| xz | 0.000 | 0.000 | 0.01 |
| xy | −0.296 | −0.319 | −97.09 |

The first three add up to a volume coefficient of 132.5×10⁻⁶/K, and the shears are engineering strains. The tensor's principal values are −14.0, 60.4, 86.0×10⁻⁶/K. Zero-point motion alone swells the static cell by 0.49% in volume. The heat capacity at constant pressure adds T·V·α·C·α, which is 0.2380 k per atom at 300 K.

| T (K) | γ = αBV/Cv | α along a (10⁻⁶/K) | along b | along c | α volume | Volume over the static one (%) | Cp (J/(K mol of atoms)) |
| --- | --- | --- | --- | --- | --- | --- | --- |
| 30 | 2.260 | 14.05 | 41.43 | 13.44 | 88.29 | 0.609 | 13.749 |
| 40 | 2.205 | 16.53 | 48.75 | 15.96 | 103.04 | 0.705 | 16.509 |
| 50 | 2.162 | 18.10 | 52.87 | 17.56 | 111.60 | 0.813 | 18.292 |
| 75 | 2.079 | 20.37 | 57.35 | 19.84 | 121.82 | 1.107 | 20.912 |
| 100 | 2.020 | 21.65 | 58.90 | 21.13 | 126.18 | 1.418 | 22.445 |
| 125 | 1.980 | 22.46 | 59.57 | 21.95 | 128.48 | 1.736 | 23.472 |
| 150 | 1.953 | 22.99 | 59.91 | 22.49 | 129.85 | 2.059 | 24.207 |
| 200 | 1.921 | 23.60 | 60.22 | 23.11 | 131.31 | 2.713 | 25.205 |
| 250 | 1.904 | 23.92 | 60.35 | 23.44 | 132.04 | 3.371 | 25.890 |
| 300 | 1.894 | 24.11 | 60.42 | 23.64 | 132.45 | 4.032 | 26.428 |
| 350 | 1.888 | 24.22 | 60.45 | 23.76 | 132.70 | 4.695 | 26.890 |

Under 30 K the mesh is too coarse for the few modes that count. By 400 K the strain from warming has passed 1.7% in the mean or 3% in one direction, and a theory of first order gives no value.

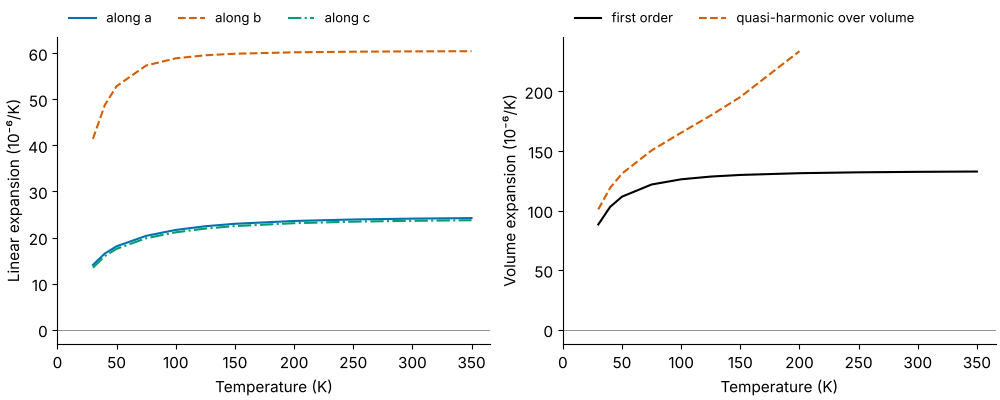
The coefficients of thermal expansion of ordering F1-1, along the conventional cell's axes to first order (left) and of its volume (right). The first-order curves end before the strain from warming passes 1.7% in the mean or 3% in one direction. The quasi-harmonic curve ends where its least free energy leaves the volumes in the fit, or at 1,000 K.

#### The quasi-harmonic approximation over volume

At each of these volumes the cell's shape and the atoms were relaxed in the static potential, and the phonons were calculated again. Energies are in meV per atom, the static one being measured from the static minimum.

| Change (%) | Volume (Å³/atom) | Static energy | Static pressure (GPa) | Lowest mode (THz) | Mean (THz) | Phonons' free energy at 0 K | 300 K | 600 K | 900 K | In the fit |
| --- | --- | --- | --- | --- | --- | --- | --- | --- | --- | --- |
| −3.5 | 36.393 | 2.43 | 0.617 | 0.10 | 2.406 | 14.93 | −94.59 | −297.97 | −541.64 | no |
| −2.0 | 36.959 | 0.76 | 0.333 | 0.10 | 2.360 | 14.64 | −96.79 | −302.33 | −548.17 | yes |
| −1.0 | 37.336 | 0.19 | 0.160 | 0.10 | 2.328 | 14.44 | −98.47 | −305.67 | −553.18 | yes |
| 0.0 | 37.713 | 0.00 | 0.000 | 0.10 | 2.300 | 14.27 | −99.87 | −308.47 | −557.38 | yes |
| 1.0 | 38.091 | 0.18 | −0.149 | 0.09 | 2.272 | 14.10 | −101.28 | −311.26 | −561.55 | yes |
| 2.0 | 38.468 | 0.69 | −0.286 | 0.09 | 2.244 | 13.92 | −102.87 | −314.42 | −566.28 | yes |
| 3.5 | 39.033 | 2.04 | −0.472 | 0.09 | 2.202 | 13.66 | −105.36 | −319.38 | −573.72 | yes |
| 5.0 | 39.599 | 4.00 | −0.635 | 0.07 | 2.161 | 13.41 | −108.10 | −324.82 | −581.88 | yes |
| 7.0 | 40.353 | 7.42 | −0.805 | 0.04 | 2.117 | 13.13 | −111.11 | −330.79 | −590.78 | no |
| 9.5 | 41.296 | 12.56 | −0.939 | 0.07 | 2.093 | 12.98 | −112.00 | −332.59 | −593.51 | no |

Modes that are imaginary or under 0.1 THz are left out of the sums, and take their entropy with them. So the fit uses the longest run of volumes round the static one in which a real lowest mode keeps a third of its frequency, the share that is left out changes by under 0.05%, the cell relaxed, and the results lie on smooth curves.

The static energy is fitted by a third-order Birch–Murnaghan curve, which gives the calculated pressures within 0.01 GPa, and the phonons' free energy by a parabola, which misses it at 300 K by at most 0.146 meV per atom. Their sum F is least at the equilibrium volume. There B = V·∂²F/∂V², α = (∂s/∂V)/B with s the entropy, and Cp = Cv + T·V·B·α².

| T (K) | Volume (Å³/atom) | B (GPa) | α volume (10⁻⁶/K) | The same to first order | Cp (J/(K mol of atoms)) |
| --- | --- | --- | --- | --- | --- |
| 0 | 37.9003 | 15.0 | 0.0 | 0.0 | 0.000 |
| 50 | 38.0449 | 14.2 | 131.0 | 111.6 | 18.430 |
| 75 | 38.1795 | 13.6 | 150.4 | 121.8 | 21.094 |
| 100 | 38.3306 | 13.0 | 165.3 | 126.2 | 22.724 |
| 125 | 38.4963 | 12.3 | 179.7 | 128.5 | 23.903 |
| 150 | 38.6771 | 11.7 | 195.2 | 129.8 | 24.857 |
| 200 | 39.0916 | 10.2 | 233.7 | 131.3 | 26.579 |

By 250 K the least free energy has left the volumes in the fit, and no value is given.

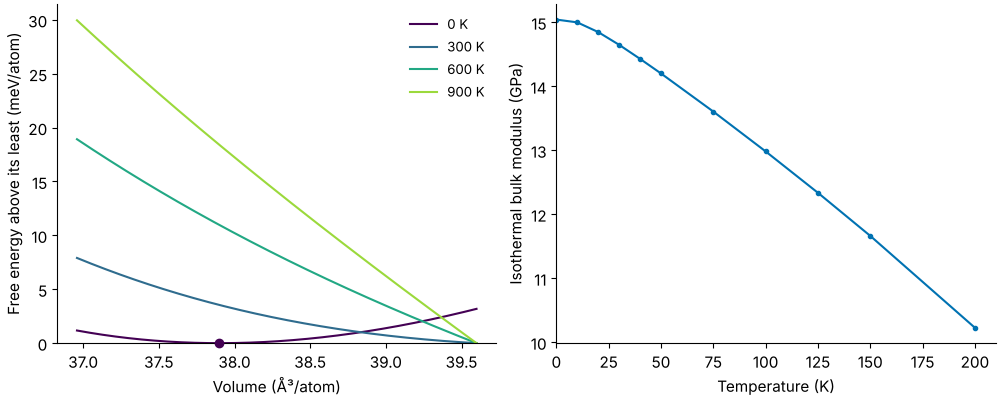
The fitted quasi-harmonic free energy of ordering F1-1 against volume, each curve measured from its own lowest value, with a dot on each minimum that lies inside the range (left). The bulk modulus is the curvature at the minimum (right).

#### Error bars

The first-order calculation was repeated with a supercell of 540 atoms, a mesh of 6×6×4 and strains of ±1.0%. Its lowest mode is 0.14 THz. At 300 K the two runs give the following.

| Run | α along a (10⁻⁶/K) | along b | along c | α volume | γ = αBV/Cv | Static B (GPa) | Cp (J/(K mol of atoms)) | Entropy (J/(K mol of atoms)) |
| --- | --- | --- | --- | --- | --- | --- | --- | --- |
| Main | 24.11 | 60.42 | 23.64 | 132.45 | 1.89 | 15.40 | 26.43 | 57.57 |
| Repeated | 25.91 | 60.75 | 27.07 | 135.58 | 1.94 | 15.44 | 26.48 | 57.59 |

The route over volume ends at 200 K, so the two theories' difference there is carried to 300 K in proportion to the temperature.

The potential was tested against r²SCAN+rVV10 in a cell of 36 atoms of ordering F1-1, at rest and with every atom moved at random by about 0.06 Å along each axis, one way and then the opposite way. The part of the forces that changes sign is harmonic, and the part that keeps its sign is anharmonic.

| Part | DFT's rms force (eV/Å) | The potential's over DFT's, by least squares | Rms miss |
| --- | --- | --- | --- |
| Harmonic | 0.2864 | 0.97 | 4% |
| Anharmonic | 0.0499 | 0.97 | 4% |

Scaling each set of constants to match DFT gives a further row. The expansion goes as the cubic constants over the square of the harmonic ones, γ as their plain ratio, B as the harmonic ones, and the entropy as −1.5R times their logarithm.

| Value | Source | Arithmetic | Change |
| --- | --- | --- | --- |
| Volume expansion, first order (10⁻⁶/K) | supercell, mesh and strain | 135.58 − 132.45 | 3.13 |
| Volume expansion, first order (10⁻⁶/K) | the two theories | (233.69 − 131.31) × 300/200 | 153.57 |
| Volume expansion, first order (10⁻⁶/K) | the potential against DFT | 132.45 × (0.97²/0.97 − 1) | −3.97 |
| Grüneisen parameter, αBV/Cv | supercell, mesh and strain | 1.94 − 1.89 | 0.05 |
| Grüneisen parameter, αBV/Cv | the two theories | 153.57 × 0.0143, which is BV/Cv in 10⁶ K | 2.20 |
| Grüneisen parameter, αBV/Cv | the potential against DFT | 1.89 × (0.97/0.97 − 1) | 0.00 |
| Cp (J/(K mol of atoms)) | supercell, mesh and strain | 26.48 − 26.43 | 0.05 |
| Cp (J/(K mol of atoms)) | the expansion's bar | 2 × 153.65/160.38 × 1.98, which is Cp − Cv; 160.38 is the sum of the principal expansions without their signs | 3.79 |
| Vibrational entropy (J/(K mol of atoms)) | supercell, mesh and strain | 57.59 − 57.57 | 0.02 |
| Vibrational entropy (J/(K mol of atoms)) | the potential against DFT | 1.5R × ln 0.97 | −0.38 |
| Static bulk modulus (GPa) | supercell, mesh and strain | 15.44 − 15.40 | 0.04 |
| Static bulk modulus (GPa) | the potential against DFT | 15.40 × (1/0.97 − 1) | 0.48 |

A value's bar is the root of the sum of the squares of its changes, and at least one in the last place that is printed.

### Ordering F1-2

The ordering (P1, 36 atoms) was taken from DFT and relaxed again in the learned potential, since phonons need a structure at rest in the forces that are used. Its volume went from 38.879 to 37.866 Å³ per atom, a change of −2.6%, and the furthest that an atom moved within the cell was 0.495 Å. The conventional cell is then a = 10.442, b = 10.478 and c = 12.819 Å, with α = 90.1°, β = 90.0° and γ = 103.6°.

The force constants come from moving each of the 36 atoms of the primitive cell by ±0.02 Å along three axes, in a supercell of 1152 atoms whose shortest repeat is 36.5 Å. On a mesh of 8×8×6 wave vectors, which avoids Γ, the frequencies reach 9.08 THz and average 2.30 THz. The lowest is 0.09 THz, so none is imaginary.

The mesh's modes are spread as follows, per atom of the crystal. Each mode is divided among the elements by their shares of its kinetic energy.

| Frequency (THz) | All | Mg | Rb | I | Hg | Tl |
| --- | --- | --- | --- | --- | --- | --- |
| 0.00 to 0.30 | 0.0081 | 0.0002 | 0.0003 | 0.0041 | 0.0007 | 0.0029 |
| 0.30 to 0.61 | 0.1304 | 0.0012 | 0.0038 | 0.0458 | 0.0112 | 0.0684 |
| 0.61 to 0.91 | 0.3568 | 0.0037 | 0.0112 | 0.1093 | 0.0414 | 0.1912 |
| 0.91 to 1.21 | 0.4782 | 0.0054 | 0.0180 | 0.2181 | 0.0492 | 0.1875 |
| 1.21 to 1.51 | 0.4511 | 0.0053 | 0.0205 | 0.2857 | 0.0209 | 0.1187 |
| 1.51 to 1.82 | 0.3356 | 0.0065 | 0.0305 | 0.2488 | 0.0037 | 0.0462 |
| 1.82 to 2.12 | 0.3647 | 0.0088 | 0.0453 | 0.2837 | 0.0018 | 0.0250 |
| 2.12 to 2.42 | 0.2872 | 0.0069 | 0.0335 | 0.2260 | 0.0006 | 0.0202 |
| 2.42 to 2.72 | 0.0596 | 0.0006 | 0.0031 | 0.0507 | 0.0001 | 0.0050 |
| 2.72 to 3.03 | 0.0006 | 0.0000 | 0.0000 | 0.0005 | 0.0000 | 0.0001 |
| 3.03 to 3.33 | 0.0278 | 0.0000 | 0.0000 | 0.0230 | 0.0046 | 0.0001 |
| 3.33 to 3.63 | 0.1043 | 0.0000 | 0.0001 | 0.1034 | 0.0001 | 0.0007 |
| 3.63 to 3.94 | 0.0068 | 0.0000 | 0.0000 | 0.0067 | 0.0000 | 0.0001 |
| 4.24 to 4.54 | 0.0278 | 0.0001 | 0.0000 | 0.0183 | 0.0094 | 0.0001 |
| 5.75 to 6.06 | 0.0278 | 0.0001 | 0.0000 | 0.0047 | 0.0230 | 0.0000 |
| 6.66 to 6.96 | 0.0278 | 0.0240 | 0.0000 | 0.0037 | 0.0000 | 0.0000 |
| 6.96 to 7.27 | 0.0829 | 0.0721 | 0.0001 | 0.0105 | 0.0001 | 0.0002 |
| 7.27 to 7.57 | 0.0282 | 0.0249 | 0.0000 | 0.0033 | 0.0000 | 0.0000 |
| 7.57 to 7.87 | 0.0556 | 0.0489 | 0.0000 | 0.0065 | 0.0000 | 0.0001 |
| 7.87 to 8.17 | 0.0278 | 0.0246 | 0.0000 | 0.0031 | 0.0000 | 0.0000 |
| 8.17 to 8.48 | 0.0239 | 0.0215 | 0.0000 | 0.0023 | 0.0000 | 0.0000 |
| 8.48 to 8.78 | 0.0693 | 0.0624 | 0.0000 | 0.0068 | 0.0000 | 0.0001 |
| 8.78 to 9.08 | 0.0179 | 0.0161 | 0.0000 | 0.0018 | 0.0000 | 0.0000 |

#### Heat capacity and entropy

With x = hν/kT, a mode adds k·x²eˣ/(eˣ − 1)² to the heat capacity, k[x/(eˣ − 1) − ln(1 − e⁻ˣ)] to the entropy, and hν/2 + kT ln(1 − e⁻ˣ) to the free energy. These are averaged over the mesh, and given per atom. The mean square frequency is 9.84 THz², which corresponds to a Debye temperature of (h/k)·√(5⟨ν²⟩/3) = 194 K.

| T (K) | Free energy (meV) | Energy (meV) | Entropy (k) | Cv (k) | Cv (J/(g K)) |
| --- | --- | --- | --- | --- | --- |
| 0 | 14.29 | 14.29 | 0.0000 | 0.0000 | 0.0000 |
| 30 | 13.22 | 16.20 | 1.1537 | 1.6389 | 0.1013 |
| 40 | 11.99 | 17.76 | 1.6734 | 1.9633 | 0.1214 |
| 50 | 10.35 | 19.55 | 2.1352 | 2.1694 | 0.1341 |
| 75 | 4.69 | 24.57 | 3.0773 | 2.4631 | 0.1522 |
| 100 | −2.76 | 30.07 | 3.8101 | 2.6260 | 0.1623 |
| 125 | −11.63 | 35.85 | 4.4080 | 2.7284 | 0.1686 |
| 150 | −21.69 | 41.80 | 4.9118 | 2.7960 | 0.1728 |
| 200 | −44.69 | 54.04 | 5.7282 | 2.8748 | 0.1777 |
| 250 | −70.81 | 66.52 | 6.3746 | 2.9162 | 0.1803 |
| 300 | −99.46 | 79.14 | 6.9086 | 2.9403 | 0.1817 |
| 350 | −130.23 | 91.85 | 7.3631 | 2.9554 | 0.1827 |
| 400 | −162.82 | 104.60 | 7.7584 | 2.9655 | 0.1833 |
| 450 | −197.02 | 117.40 | 8.1082 | 2.9725 | 0.1837 |
| 500 | −232.64 | 130.22 | 8.4216 | 2.9775 | 0.1840 |
| 600 | −307.63 | 155.91 | 8.9651 | 2.9842 | 0.1845 |
| 700 | −386.92 | 181.64 | 9.4255 | 2.9883 | 0.1847 |
| 800 | −469.90 | 207.40 | 9.8247 | 2.9909 | 0.1849 |
| 900 | −556.11 | 233.19 | 10.1771 | 2.9928 | 0.1850 |
| 1000 | −645.19 | 258.98 | 10.4925 | 2.9941 | 0.1851 |

#### Stiffness

The cell was strained by ±0.6% in each of the six Voigt directions, with shears as engineering strains, and its atoms were relaxed each time. x, y and z are the Cartesian axes in which the conventional cell's unit vectors are a = (1.000, 0.003, 0.000), b = (−0.238, 0.971, −0.001), c = (0.000, −0.001, 1.000). Stresses are in GPa, and positive in tension.

| Strain | xx | yy | zz | yz | xz | xy | Energy (meV/atom) | Largest shift (Å) |
| --- | --- | --- | --- | --- | --- | --- | --- | --- |
| +xx | 0.185 | 0.046 | 0.059 | −0.001 | −0.001 | 0.001 | 0.135 | 0.023 |
| −xx | −0.197 | −0.049 | −0.063 | 0.001 | 0.001 | −0.001 | 0.140 | 0.023 |
| +yy | 0.046 | 0.167 | 0.054 | 0.000 | −0.002 | −0.018 | 0.122 | 0.025 |
| −yy | −0.049 | −0.181 | −0.057 | 0.001 | 0.002 | 0.019 | 0.129 | 0.028 |
| +zz | 0.059 | 0.053 | 0.119 | −0.001 | 0.001 | −0.010 | 0.085 | 0.022 |
| −zz | −0.063 | −0.057 | −0.127 | 0.000 | −0.001 | 0.011 | 0.090 | 0.025 |
| +yz | −0.001 | −0.003 | −0.002 | 0.048 | −0.013 | 0.000 | 0.034 | 0.012 |
| −yz | 0.000 | −0.001 | 0.000 | −0.047 | 0.013 | 0.001 | 0.033 | 0.011 |
| +xz | −0.002 | −0.002 | 0.000 | −0.013 | 0.054 | −0.001 | 0.039 | 0.011 |
| −xz | 0.000 | 0.001 | −0.002 | 0.013 | −0.054 | 0.001 | 0.041 | 0.011 |
| +xy | 0.001 | −0.018 | −0.010 | −0.001 | −0.001 | 0.032 | 0.025 | 0.011 |
| −xy | −0.001 | 0.018 | 0.010 | 0.000 | 0.001 | −0.032 | 0.023 | 0.011 |

Each column of the stiffness is the difference between two such stresses over 0.012. So C₁₁ = (0.185 − (−0.197))/0.012 = 31.8 GPa. Making the matrix symmetric and giving it the relaxed structure's symmetry changes no entry by more than 0.1 GPa.

| C (GPa) | xx | yy | zz | yz | xz | xy |
| --- | --- | --- | --- | --- | --- | --- |
| xx | 31.8 | 7.9 | 10.2 | −0.1 | −0.1 | 0.2 |
| yy | 7.9 | 29.0 | 9.2 | −0.1 | −0.3 | −3.0 |
| zz | 10.2 | 9.2 | 20.6 | −0.1 | 0.1 | −1.7 |
| yz | −0.1 | −0.1 | −0.1 | 8.0 | −2.1 | −0.1 |
| xz | −0.1 | −0.3 | 0.1 | −2.1 | 9.1 | −0.1 |
| xy | 0.2 | −3.0 | −1.7 | −0.1 | −0.1 | 5.3 |

Its least eigenvalue is 4.8 GPa, so it resists every strain. Its inverse is the compliance S, and one over the sum of S's upper left nine entries is the static bulk modulus under even pressure, 14.2 GPa.

#### Grüneisen parameters

The force constants were calculated again in each of the twelve strained cells. A mode with eigenvector e and angular frequency ω then has γᵢ = −⟨e|∂D/∂εᵢ|e⟩/(2ω²) = −∂ln ω/∂εᵢ, where D is the dynamical matrix, and its volume parameter is the mean of γ along x, y and z. The optical modes at Γ are these. Modes within 0.005 THz share their mean. No separate long-range electric term is added to the phonons, so the splitting of longitudinal from transverse optical modes is missing at Γ and rough near it.

| Mode | THz | Mostly | γ xx | γ yy | γ zz | γ volume |
| --- | --- | --- | --- | --- | --- | --- |
| 4 | 0.49 | Tl 66% | −0.45 | −0.44 | −2.52 | −1.14 |
| 5 | 0.52 | Tl 84% | 4.27 | 4.67 | 4.71 | 4.55 |
| 6 | 0.57 | Tl 80% | 1.40 | 0.49 | −3.07 | −0.39 |
| 7 | 0.60 | I 53% | 2.69 | 2.58 | 2.37 | 2.55 |
| 8 | 0.68 | Hg 49% | 3.13 | 2.81 | 0.97 | 2.30 |
| 9 | 0.72 | Tl 60% | 2.53 | 1.87 | 3.01 | 2.47 |
| 10 | 0.74 | Tl 59% | 1.22 | 2.34 | 2.46 | 2.01 |
| 11 | 0.77 | I 46% | 1.38 | 2.52 | 4.34 | 2.75 |
| 12 | 0.78 | Tl 66% | 2.69 | 3.20 | 2.19 | 2.69 |
| 13 | 0.79 | Tl 55% | 2.39 | 2.84 | 2.64 | 2.62 |
| 14 | 0.81 | Tl 62% | 2.14 | 2.52 | 0.98 | 1.88 |
| 15 | 0.82 | Tl 54% | 2.04 | 1.53 | 2.21 | 1.93 |
| 16 | 0.82 | Tl 59% | 2.04 | 1.53 | 2.21 | 1.93 |
| 17 | 0.83 | Tl 64% | 2.39 | 3.35 | 3.13 | 2.96 |
| 18 | 0.86 | Tl 66% | 2.27 | 1.80 | 1.88 | 1.98 |
| 19 | 0.90 | I 38% | 2.71 | 3.02 | 3.92 | 3.22 |
| 20 | 0.92 | Tl 48% | 2.19 | 1.63 | 1.84 | 1.89 |
| 21 | 0.95 | I 49% | 2.27 | 3.20 | 2.28 | 2.58 |
| 22 | 0.96 | I 56% | 1.93 | 2.49 | 2.21 | 2.21 |
| 23 | 0.98 | Tl 69% | 2.03 | 1.71 | 1.27 | 1.67 |
| 24 | 0.99 | Tl 51% | 3.34 | 2.15 | 2.31 | 2.60 |
| 25 | 1.00 | I 47% | 3.26 | 2.50 | 2.78 | 2.85 |
| 26 | 1.01 | I 53% | 3.18 | 1.78 | 1.90 | 2.29 |
| 27 | 1.04 | I 54% | 3.23 | 3.25 | 2.91 | 3.13 |
| 28 | 1.07 | I 47% | 2.97 | 2.51 | 2.92 | 2.80 |
| 29 | 1.08 | I 58% | 2.36 | 2.04 | 2.82 | 2.40 |
| 30 | 1.10 | I 38% | 1.52 | 2.09 | 1.62 | 1.74 |
| 31 | 1.13 | Hg 33% | 1.91 | 1.69 | 2.06 | 1.88 |
| 32 | 1.17 | I 51% | 2.17 | 2.06 | 3.18 | 2.47 |
| 33 | 1.18 | I 62% | 3.25 | 3.67 | 2.55 | 3.15 |
| 34 | 1.19 | I 60% | 2.20 | 2.26 | 3.35 | 2.60 |
| 35 | 1.20 | I 63% | 2.46 | 2.63 | 3.03 | 2.71 |
| 36 | 1.22 | Tl 52% | 1.52 | 1.59 | 2.58 | 1.90 |
| 37 | 1.22 | I 52% | 2.06 | 1.70 | 2.95 | 2.24 |
| 38 | 1.25 | I 70% | 2.13 | 1.74 | 3.03 | 2.30 |
| 39 | 1.27 | I 59% | 2.60 | 1.85 | 2.79 | 2.42 |
| 40 | 1.29 | I 41% | 1.73 | 1.92 | 2.61 | 2.09 |
| 41 | 1.31 | I 67% | 2.75 | 2.03 | 2.21 | 2.33 |
| 42 | 1.33 | I 68% | 2.69 | 4.06 | 3.24 | 3.33 |
| 43 | 1.34 | I 75% | 2.35 | 1.35 | 2.60 | 2.10 |
| 44 | 1.36 | I 66% | 2.37 | 3.13 | 2.29 | 2.60 |
| 45 | 1.37 | I 67% | 2.37 | 3.13 | 2.29 | 2.60 |
| 46 | 1.40 | I 56% | 1.83 | 2.48 | 2.65 | 2.32 |
| 47 | 1.42 | I 71% | 2.32 | 2.68 | 1.65 | 2.21 |
| 48 | 1.44 | I 64% | 2.77 | 2.04 | 1.88 | 2.23 |
| 49 | 1.46 | I 74% | 2.54 | 2.76 | 2.33 | 2.54 |
| 50 | 1.48 | I 80% | 2.69 | 2.93 | 2.38 | 2.67 |
| 51 | 1.51 | I 66% | 2.10 | 2.81 | 2.93 | 2.61 |
| 52 | 1.52 | I 69% | 2.06 | 1.34 | 1.79 | 1.73 |
| 53 | 1.53 | I 67% | 2.74 | 2.54 | 1.99 | 2.42 |
| 54 | 1.54 | I 60% | 2.22 | 2.88 | 1.54 | 2.21 |
| 55 | 1.58 | I 80% | 2.45 | 2.25 | 1.74 | 2.15 |
| 56 | 1.59 | I 63% | 1.40 | 1.60 | 1.45 | 1.48 |
| 57 | 1.61 | I 90% | 3.01 | 2.04 | 1.98 | 2.34 |
| 58 | 1.62 | I 60% | 2.81 | 2.53 | 2.04 | 2.46 |
| 59 | 1.67 | I 88% | 1.42 | 1.53 | 1.89 | 1.61 |
| 60 | 1.68 | I 81% | 1.54 | 1.64 | 1.93 | 1.70 |
| 61 | 1.74 | I 74% | 1.65 | 1.56 | 1.97 | 1.73 |
| 62 | 1.76 | I 74% | 1.68 | 2.04 | 2.18 | 1.97 |
| 63 | 1.79 | I 64% | 1.86 | 1.51 | 1.87 | 1.75 |
| 64 | 1.81 | I 64% | 1.75 | 1.42 | 1.83 | 1.67 |
| 65 | 1.86 | I 67% | 2.47 | 1.70 | 1.76 | 1.98 |
| 66 | 1.87 | I 61% | 1.48 | 2.33 | 2.85 | 2.22 |
| 67 | 1.88 | I 71% | 1.89 | 2.16 | 2.62 | 2.23 |
| 68 | 1.90 | I 63% | 2.47 | 2.50 | 1.84 | 2.27 |
| 69 | 1.92 | I 76% | 1.20 | 1.85 | 2.00 | 1.68 |
| 70 | 1.96 | I 88% | 1.07 | 0.85 | 1.50 | 1.14 |
| 71 | 1.98 | I 77% | 2.14 | 2.26 | 1.57 | 1.99 |
| 72 | 2.00 | I 80% | 1.22 | 1.80 | 3.08 | 2.03 |
| 73 | 2.03 | I 88% | 1.90 | 1.22 | 1.77 | 1.63 |
| 74 | 2.06 | I 86% | 1.80 | 1.36 | 1.48 | 1.55 |
| 75 | 2.08 | I 60% | 1.73 | 1.30 | 2.39 | 1.80 |
| 76 | 2.09 | I 89% | 1.21 | 1.51 | 0.93 | 1.22 |
| 77 | 2.11 | I 81% | 1.37 | 0.66 | 1.13 | 1.06 |
| 78 | 2.14 | I 92% | 0.77 | 2.52 | 0.81 | 1.37 |
| 79 | 2.15 | I 81% | 1.58 | 1.30 | 1.62 | 1.50 |
| 80 | 2.19 | I 90% | 1.55 | 1.73 | 1.54 | 1.60 |
| 81 | 2.20 | I 83% | 1.79 | 1.60 | 1.65 | 1.68 |
| 82 | 2.21 | I 85% | 1.18 | 1.76 | 1.07 | 1.34 |
| 83 | 2.22 | I 86% | 1.42 | 1.52 | 1.37 | 1.44 |
| 84 | 2.25 | I 85% | 1.20 | 0.75 | 0.83 | 0.93 |
| 85 | 2.28 | I 51% | 1.22 | 2.68 | 1.82 | 1.91 |
| 86 | 2.32 | I 89% | 1.08 | 1.46 | 1.19 | 1.24 |
| 87 | 2.39 | I 77% | 1.48 | 1.48 | 2.19 | 1.72 |
| 88 | 2.49 | I 92% | 0.57 | 0.73 | 2.26 | 1.19 |
| 89 | 2.62 | I 83% | 0.58 | 0.71 | 2.21 | 1.16 |
| 90 | 3.09 | I 83% | 0.91 | 0.42 | 0.03 | 0.45 |
| 91 | 3.52 | I 100% | 0.76 | 0.74 | 0.20 | 0.57 |
| 92 | 3.52 | I 100% | 0.83 | 0.69 | 0.19 | 0.57 |
| 93 | 3.60 | I 99% | 0.85 | 0.74 | 0.46 | 0.68 |
| 94 | 3.62 | I 99% | 0.90 | 0.77 | 0.47 | 0.71 |
| 95 | 4.38 | I 66% | 0.57 | 0.01 | −0.54 | 0.01 |
| 96 | 6.02 | Hg 83% | 0.39 | −0.03 | −0.32 | 0.01 |
| 97 | 6.87 | Mg 87% | 0.94 | 0.83 | −0.12 | 0.55 |
| 98 | 7.02 | Mg 87% | 0.69 | 0.40 | 0.34 | 0.48 |
| 99 | 7.08 | Mg 87% | 0.96 | 0.68 | −0.12 | 0.50 |
| 100 | 7.22 | Mg 88% | 0.65 | 0.44 | 0.28 | 0.46 |
| 101 | 7.51 | Mg 88% | 0.63 | 0.79 | −0.01 | 0.47 |
| 102 | 7.68 | Mg 88% | 0.57 | 0.83 | −0.12 | 0.43 |
| 103 | 7.69 | Mg 88% | 0.88 | 0.43 | 0.59 | 0.63 |
| 104 | 7.90 | Mg 89% | 0.79 | 0.31 | 0.57 | 0.56 |
| 105 | 8.46 | Mg 90% | 0.71 | 0.48 | 0.37 | 0.52 |
| 106 | 8.47 | Mg 90% | 0.69 | 0.63 | 0.23 | 0.52 |
| 107 | 8.65 | Mg 90% | 0.37 | 0.50 | 0.28 | 0.38 |
| 108 | 8.70 | Mg 90% | 0.41 | 0.54 | 0.21 | 0.39 |

Over the whole mesh, with the branches numbered by frequency at each wave vector:

| Branch | Range (THz) | Mean γ | Its standard deviation | Heat capacity at 300 K (k) | Mostly |
| --- | --- | --- | --- | --- | --- |
| 1 | 0.09 to 0.51 | 0.01 | 2.27 | 0.989 | Tl 49% |
| 2 | 0.13 to 0.54 | 1.52 | 1.82 | 1.000 | Tl 51% |
| 3 | 0.19 to 0.58 | 0.94 | 2.01 | 0.999 | Tl 50% |
| 4 | 0.48 to 0.60 | 1.67 | 1.57 | 0.999 | Tl 52% |
| 5 | 0.53 to 0.64 | 2.04 | 1.47 | 0.999 | Tl 54% |
| 6 | 0.57 to 0.66 | 2.51 | 0.95 | 0.999 | Tl 53% |
| 7 | 0.60 to 0.69 | 2.71 | 0.58 | 0.999 | Tl 51% |
| 8 | 0.64 to 0.72 | 2.56 | 0.65 | 0.999 | Tl 49% |
| 9 | 0.66 to 0.73 | 2.61 | 0.48 | 0.999 | Tl 47% |
| 10 | 0.71 to 0.76 | 2.46 | 0.39 | 0.999 | Tl 51% |
| 11 | 0.74 to 0.79 | 2.40 | 0.37 | 0.999 | Tl 49% |
| 12 | 0.76 to 0.82 | 2.50 | 0.31 | 0.999 | Tl 53% |
| 13 | 0.78 to 0.83 | 2.37 | 0.28 | 0.999 | Tl 56% |
| 14 | 0.80 to 0.86 | 2.43 | 0.34 | 0.999 | Tl 55% |
| 15 | 0.82 to 0.87 | 2.36 | 0.30 | 0.998 | Tl 60% |
| 16 | 0.82 to 0.89 | 2.45 | 0.23 | 0.998 | Tl 59% |
| 17 | 0.84 to 0.91 | 2.46 | 0.24 | 0.998 | Tl 58% |
| 18 | 0.86 to 0.93 | 2.36 | 0.27 | 0.998 | Tl 58% |
| 19 | 0.88 to 0.95 | 2.38 | 0.28 | 0.998 | Tl 58% |
| 20 | 0.91 to 0.96 | 2.43 | 0.24 | 0.998 | Tl 55% |
| 21 | 0.93 to 0.98 | 2.43 | 0.25 | 0.998 | Tl 55% |
| 22 | 0.95 to 0.99 | 2.41 | 0.27 | 0.998 | Tl 52% |
| 23 | 0.97 to 1.01 | 2.42 | 0.24 | 0.998 | Tl 50% |
| 24 | 0.99 to 1.02 | 2.41 | 0.20 | 0.998 | Tl 46% |
| 25 | 1.00 to 1.04 | 2.40 | 0.18 | 0.998 | I 44% |
| 26 | 1.02 to 1.06 | 2.38 | 0.20 | 0.998 | I 44% |
| 27 | 1.04 to 1.08 | 2.37 | 0.23 | 0.998 | I 46% |
| 28 | 1.06 to 1.10 | 2.36 | 0.21 | 0.998 | I 50% |
| 29 | 1.07 to 1.11 | 2.34 | 0.23 | 0.997 | I 51% |
| 30 | 1.09 to 1.13 | 2.28 | 0.24 | 0.997 | I 52% |
| 31 | 1.11 to 1.16 | 2.24 | 0.24 | 0.997 | I 49% |
| 32 | 1.13 to 1.17 | 2.30 | 0.23 | 0.997 | I 52% |
| 33 | 1.14 to 1.19 | 2.41 | 0.30 | 0.997 | I 55% |
| 34 | 1.16 to 1.20 | 2.40 | 0.27 | 0.997 | I 58% |
| 35 | 1.18 to 1.22 | 2.33 | 0.29 | 0.997 | I 59% |
| 36 | 1.20 to 1.24 | 2.32 | 0.26 | 0.997 | I 60% |
| 37 | 1.21 to 1.25 | 2.23 | 0.27 | 0.997 | I 58% |
| 38 | 1.23 to 1.27 | 2.30 | 0.24 | 0.997 | I 59% |
| 39 | 1.25 to 1.29 | 2.27 | 0.21 | 0.997 | I 59% |
| 40 | 1.27 to 1.31 | 2.33 | 0.20 | 0.996 | I 60% |
| 41 | 1.29 to 1.33 | 2.39 | 0.20 | 0.996 | I 63% |
| 42 | 1.30 to 1.35 | 2.42 | 0.25 | 0.996 | I 63% |
| 43 | 1.32 to 1.36 | 2.40 | 0.19 | 0.996 | I 63% |
| 44 | 1.34 to 1.38 | 2.40 | 0.22 | 0.996 | I 63% |
| 45 | 1.36 to 1.40 | 2.36 | 0.22 | 0.996 | I 63% |
| 46 | 1.37 to 1.42 | 2.33 | 0.17 | 0.996 | I 65% |
| 47 | 1.39 to 1.43 | 2.28 | 0.18 | 0.996 | I 66% |
| 48 | 1.40 to 1.46 | 2.24 | 0.17 | 0.996 | I 69% |
| 49 | 1.42 to 1.50 | 2.21 | 0.20 | 0.996 | I 67% |
| 50 | 1.45 to 1.52 | 2.04 | 0.28 | 0.995 | I 65% |
| 51 | 1.46 to 1.53 | 2.13 | 0.24 | 0.995 | I 69% |
| 52 | 1.49 to 1.55 | 2.05 | 0.22 | 0.995 | I 64% |
| 53 | 1.52 to 1.57 | 2.11 | 0.19 | 0.995 | I 69% |
| 54 | 1.55 to 1.59 | 1.93 | 0.20 | 0.995 | I 72% |
| 55 | 1.57 to 1.62 | 1.94 | 0.17 | 0.995 | I 74% |
| 56 | 1.59 to 1.65 | 1.93 | 0.17 | 0.994 | I 75% |
| 57 | 1.61 to 1.68 | 1.91 | 0.18 | 0.994 | I 75% |
| 58 | 1.62 to 1.70 | 1.88 | 0.28 | 0.994 | I 75% |
| 59 | 1.66 to 1.74 | 1.97 | 0.17 | 0.994 | I 75% |
| 60 | 1.69 to 1.75 | 1.96 | 0.18 | 0.994 | I 76% |
| 61 | 1.72 to 1.77 | 1.90 | 0.23 | 0.994 | I 76% |
| 62 | 1.75 to 1.79 | 1.90 | 0.20 | 0.993 | I 77% |
| 63 | 1.76 to 1.82 | 1.85 | 0.17 | 0.993 | I 76% |
| 64 | 1.80 to 1.84 | 1.83 | 0.15 | 0.993 | I 75% |
| 65 | 1.82 to 1.87 | 1.83 | 0.16 | 0.993 | I 78% |
| 66 | 1.84 to 1.89 | 1.83 | 0.16 | 0.993 | I 76% |
| 67 | 1.86 to 1.91 | 1.85 | 0.17 | 0.992 | I 73% |
| 68 | 1.89 to 1.94 | 1.91 | 0.16 | 0.992 | I 73% |
| 69 | 1.91 to 1.96 | 1.80 | 0.17 | 0.992 | I 75% |
| 70 | 1.92 to 1.98 | 1.77 | 0.18 | 0.992 | I 74% |
| 71 | 1.95 to 2.00 | 1.70 | 0.20 | 0.992 | I 77% |
| 72 | 1.98 to 2.03 | 1.65 | 0.20 | 0.991 | I 83% |
| 73 | 1.99 to 2.06 | 1.64 | 0.23 | 0.991 | I 82% |
| 74 | 2.01 to 2.08 | 1.67 | 0.18 | 0.991 | I 83% |
| 75 | 2.04 to 2.10 | 1.54 | 0.19 | 0.991 | I 81% |
| 76 | 2.06 to 2.13 | 1.42 | 0.19 | 0.991 | I 81% |
| 77 | 2.08 to 2.15 | 1.36 | 0.15 | 0.990 | I 80% |
| 78 | 2.12 to 2.17 | 1.40 | 0.14 | 0.990 | I 83% |
| 79 | 2.14 to 2.18 | 1.38 | 0.14 | 0.990 | I 84% |
| 80 | 2.16 to 2.20 | 1.29 | 0.14 | 0.990 | I 82% |
| 81 | 2.18 to 2.22 | 1.39 | 0.12 | 0.990 | I 84% |
| 82 | 2.20 to 2.25 | 1.59 | 0.26 | 0.989 | I 80% |
| 83 | 2.22 to 2.27 | 1.61 | 0.20 | 0.989 | I 80% |
| 84 | 2.24 to 2.30 | 1.58 | 0.19 | 0.989 | I 78% |
| 85 | 2.28 to 2.32 | 1.70 | 0.16 | 0.989 | I 70% |
| 86 | 2.32 to 2.37 | 1.58 | 0.11 | 0.988 | I 76% |
| 87 | 2.36 to 2.47 | 1.70 | 0.13 | 0.988 | I 66% |
| 88 | 2.46 to 2.54 | 1.16 | 0.03 | 0.987 | I 90% |
| 89 | 2.55 to 2.75 | 1.16 | 0.07 | 0.986 | I 85% |
| 90 | 3.07 to 3.10 | 0.37 | 0.02 | 0.980 | I 83% |
| 91 | 3.52 to 3.53 | 0.57 | 0.01 | 0.974 | I 99% |
| 92 | 3.52 to 3.56 | 0.58 | 0.01 | 0.974 | I 99% |
| 93 | 3.61 to 3.63 | 0.69 | 0.01 | 0.973 | I 99% |
| 94 | 3.61 to 3.65 | 0.71 | 0.01 | 0.972 | I 99% |
| 95 | 4.39 to 4.44 | 0.01 | 0.00 | 0.959 | I 66% |
| 96 | 6.02 to 6.03 | 0.01 | 0.00 | 0.926 | Hg 83% |
| 97 | 6.86 to 6.93 | 0.55 | 0.00 | 0.905 | Mg 86% |
| 98 | 6.98 to 7.09 | 0.49 | 0.01 | 0.901 | Mg 87% |
| 99 | 7.09 to 7.22 | 0.49 | 0.01 | 0.898 | Mg 87% |
| 100 | 7.21 to 7.27 | 0.45 | 0.01 | 0.895 | Mg 87% |
| 101 | 7.50 to 7.55 | 0.48 | 0.01 | 0.888 | Mg 88% |
| 102 | 7.67 to 7.70 | 0.52 | 0.06 | 0.883 | Mg 88% |
| 103 | 7.69 to 7.83 | 0.56 | 0.06 | 0.881 | Mg 88% |
| 104 | 7.90 to 8.02 | 0.54 | 0.01 | 0.875 | Mg 88% |
| 105 | 8.42 to 8.53 | 0.52 | 0.01 | 0.860 | Mg 90% |
| 106 | 8.47 to 8.64 | 0.48 | 0.02 | 0.858 | Mg 90% |
| 107 | 8.64 to 8.74 | 0.40 | 0.02 | 0.854 | Mg 90% |
| 108 | 8.70 to 9.08 | 0.37 | 0.01 | 0.849 | Mg 90% |

#### Expansion to first order

Warming at a fixed cell builds up a thermal pressure, positive in compression, whose slope with temperature is Σ c·γᵢ/V over the modes, where c is a mode's heat capacity. Letting the cell yield turns that into α = S·Σ c·γ/V. At 300 K, Cv = 2.9403 k per atom and V = 37.866 Å³ per atom, so Cv/V = 1.0721 MPa/K.

| Direction | γ, weighted by heat capacity | Thermal pressure's slope (MPa/K) | α (10⁻⁶/K) |
| --- | --- | --- | --- |
| xx | 1.791 | 1.920 | 30.48 |
| yy | 1.777 | 1.905 | 42.17 |
| zz | 1.737 | 1.862 | 59.70 |
| yz | −0.096 | −0.102 | −12.69 |
| xz | −0.062 | −0.066 | −9.04 |
| xy | −0.021 | −0.022 | 37.86 |

The first three add up to a volume coefficient of 132.4×10⁻⁶/K, and the shears are engineering strains. The tensor's principal values are 16.5, 49.9, 65.9×10⁻⁶/K. Zero-point motion alone swells the static cell by 0.49% in volume. The heat capacity at constant pressure adds T·V·α·C·α, which is 0.2066 k per atom at 300 K.

| T (K) | γ = αBV/Cv | α along a (10⁻⁶/K) | along b | along c | α volume | Volume over the static one (%) | Cp (J/(K mol of atoms)) |
| --- | --- | --- | --- | --- | --- | --- | --- |
| 30 | 2.062 | 19.35 | 21.05 | 40.20 | 86.88 | 0.612 | 13.700 |
| 40 | 2.024 | 22.33 | 24.22 | 47.75 | 102.15 | 0.708 | 16.460 |
| 50 | 1.990 | 24.14 | 26.14 | 52.02 | 111.00 | 0.815 | 18.239 |
| 75 | 1.919 | 26.65 | 28.75 | 56.65 | 121.53 | 1.107 | 20.841 |
| 100 | 1.866 | 28.02 | 30.15 | 58.23 | 125.99 | 1.418 | 22.353 |
| 125 | 1.829 | 28.87 | 31.01 | 58.90 | 128.34 | 1.736 | 23.358 |
| 150 | 1.805 | 29.42 | 31.58 | 59.24 | 129.72 | 2.058 | 24.072 |
| 200 | 1.775 | 30.06 | 32.23 | 59.53 | 131.21 | 2.711 | 25.027 |
| 250 | 1.760 | 30.40 | 32.57 | 59.66 | 131.94 | 3.369 | 25.669 |
| 300 | 1.751 | 30.59 | 32.77 | 59.72 | 132.36 | 4.030 | 26.165 |
| 350 | 1.745 | 30.71 | 32.89 | 59.76 | 132.61 | 4.693 | 26.584 |
| 400 | 1.742 | 30.79 | 32.97 | 59.78 | 132.78 | 5.356 | 26.961 |

Under 30 K the mesh is too coarse for the few modes that count. By 450 K the strain from warming has passed 1.7% in the mean or 3% in one direction, and a theory of first order gives no value.

#### The quasi-harmonic approximation over volume

At each of these volumes the cell's shape and the atoms were relaxed in the static potential, and the phonons were calculated again. Energies are in meV per atom, the static one being measured from the static minimum.

| Change (%) | Volume (Å³/atom) | Static energy | Static pressure (GPa) | Lowest mode (THz) | Mean (THz) | Phonons' free energy at 0 K | 300 K | 600 K | 900 K | In the fit |
| --- | --- | --- | --- | --- | --- | --- | --- | --- | --- | --- |
| −3.5 | 36.541 | 2.19 | 0.554 | 0.30i | 2.392 | 14.85 | −93.14 | −294.11 | −535.03 | no |
| −2.0 | 37.109 | 0.69 | 0.297 | 0.10 | 2.356 | 14.62 | −97.01 | −302.77 | −548.83 | no |
| −1.0 | 37.487 | 0.17 | 0.147 | 0.09 | 2.329 | 14.45 | −98.28 | −305.28 | −552.60 | no |
| 0.0 | 37.866 | 0.00 | 0.000 | 0.09 | 2.304 | 14.29 | −99.47 | −307.66 | −556.17 | yes |
| 1.0 | 38.245 | 0.16 | −0.137 | 0.09 | 2.277 | 14.13 | −100.86 | −310.41 | −560.27 | yes |
| 2.0 | 38.623 | 0.64 | −0.263 | 0.08 | 2.249 | 13.95 | −102.42 | −313.52 | −564.94 | yes |
| 3.5 | 39.191 | 1.87 | −0.433 | 0.09 | 2.217 | 13.75 | −104.06 | −316.77 | −569.80 | yes |
| 5.0 | 39.759 | 3.68 | −0.586 | 0.08 | 2.184 | 13.55 | −105.91 | −320.46 | −575.33 | yes |
| 7.0 | 40.517 | 6.89 | −0.766 | 0.08 | 2.144 | 13.30 | −108.32 | −325.25 | −582.51 | no |
| 9.5 | 41.463 | 11.99 | −0.952 | 0.07 | 2.091 | 12.97 | −112.15 | −332.89 | −593.96 | no |

Modes that are imaginary or under 0.1 THz are left out of the sums, and take their entropy with them. So the fit uses the longest run of volumes round the static one in which a real lowest mode keeps a third of its frequency, the share that is left out changes by under 0.05%, the cell relaxed, and the results lie on smooth curves.

The static energy is fitted by a third-order Birch–Murnaghan curve, which gives the calculated pressures within 0.01 GPa, and the phonons' free energy by a parabola, which misses it at 300 K by at most 0.141 meV per atom. Their sum F is least at the equilibrium volume. There B = V·∂²F/∂V², α = (∂s/∂V)/B with s the entropy, and Cp = Cv + T·V·B·α².

| T (K) | Volume (Å³/atom) | B (GPa) | α volume (10⁻⁶/K) | The same to first order | Cp (J/(K mol of atoms)) |
| --- | --- | --- | --- | --- | --- |
| 0 | 38.0581 | 13.9 | 0.0 | 0.0 | 0.000 |
| 50 | 38.1958 | 13.9 | 120.6 | 111.0 | 18.367 |
| 75 | 38.3160 | 13.9 | 128.7 | 121.5 | 20.949 |
| 100 | 38.4405 | 13.9 | 130.2 | 126.0 | 22.439 |
| 125 | 38.5655 | 13.9 | 129.6 | 128.3 | 23.414 |
| 150 | 38.6899 | 14.0 | 127.8 | 129.7 | 24.088 |
| 200 | 38.9337 | 14.1 | 123.0 | 131.2 | 24.933 |
| 250 | 39.1685 | 14.2 | 117.4 | 131.9 | 25.428 |
| 300 | 39.3928 | 14.4 | 111.5 | 132.4 | 25.742 |
| 350 | 39.6072 | 14.6 | 105.5 | 132.6 | 25.949 |

By 400 K the least free energy has left the volumes in the fit, and no value is given.

#### Error bars

The first-order calculation was repeated with a supercell of 540 atoms, a mesh of 6×6×4 and strains of ±1.0%. Its lowest mode is 0.14 THz. At 300 K the two runs give the following.

| Run | α along a (10⁻⁶/K) | along b | along c | α volume | γ = αBV/Cv | Static B (GPa) | Cp (J/(K mol of atoms)) | Entropy (J/(K mol of atoms)) |
| --- | --- | --- | --- | --- | --- | --- | --- | --- |
| Main | 30.59 | 32.77 | 59.72 | 132.36 | 1.75 | 14.18 | 26.16 | 57.44 |
| Repeated | 27.67 | 31.94 | 59.77 | 124.98 | 1.65 | 14.18 | 25.98 | 57.47 |

The potential was tested against r²SCAN+rVV10 in a cell of 36 atoms of ordering F1-2, at rest and with every atom moved at random by about 0.06 Å along each axis, one way and then the opposite way. The part of the forces that changes sign is harmonic, and the part that keeps its sign is anharmonic.

| Part | DFT's rms force (eV/Å) | The potential's over DFT's, by least squares | Rms miss |
| --- | --- | --- | --- |
| Harmonic | 0.2954 | 0.97 | 4% |
| Anharmonic | 0.0799 | 1.01 | 4% |

Scaling each set of constants to match DFT gives a further row. The expansion goes as the cubic constants over the square of the harmonic ones, γ as their plain ratio, B as the harmonic ones, and the entropy as −1.5R times their logarithm.

| Value | Source | Arithmetic | Change |
| --- | --- | --- | --- |
| Volume expansion, first order (10⁻⁶/K) | supercell, mesh and strain | 124.98 − 132.36 | −7.38 |
| Volume expansion, first order (10⁻⁶/K) | the two theories | 111.45 − 132.36 | −20.91 |
| Volume expansion, first order (10⁻⁶/K) | the potential against DFT | 132.36 × (0.97²/1.01 − 1) | −9.06 |
| Volume expansion, quasi-harmonic over volume (10⁻⁶/K) | the two theories | 132.36 − 111.45 | 20.91 |
| Volume expansion, quasi-harmonic over volume (10⁻⁶/K) | the potential against DFT | 111.45 × (0.97²/1.01 − 1) | −7.62 |
| Grüneisen parameter, αBV/Cv | supercell, mesh and strain | 1.65 − 1.75 | −0.10 |
| Grüneisen parameter, αBV/Cv | the two theories | −20.91 × 0.0132, which is BV/Cv in 10⁶ K | −0.28 |
| Grüneisen parameter, αBV/Cv | the potential against DFT | 1.75 × (0.97/1.01 − 1) | −0.07 |
| Cp (J/(K mol of atoms)) | supercell, mesh and strain | 25.98 − 26.16 | −0.18 |
| Cp (J/(K mol of atoms)) | the expansion's bar | 2 × 23.95/132.36 × 1.72, which is Cp − Cv | 0.62 |
| Vibrational entropy (J/(K mol of atoms)) | supercell, mesh and strain | 57.47 − 57.44 | 0.03 |
| Vibrational entropy (J/(K mol of atoms)) | the potential against DFT | 1.5R × ln 0.97 | −0.38 |
| Static bulk modulus (GPa) | supercell, mesh and strain | 14.18 − 14.18 | 0.00 |
| Static bulk modulus (GPa) | the potential against DFT | 14.18 × (1/0.97 − 1) | 0.44 |
| Bulk modulus, quasi-harmonic over volume (GPa) | the potential against DFT | 14.41 × (1/0.97 − 1) | 0.45 |

A value's bar is the root of the sum of the squares of its changes, and at least one in the last place that is printed.

### The polymorph's values

| At 300 K | Value | Error bar | The bar covers | Spread among orderings |
| --- | --- | --- | --- | --- |
| Volume expansion, first order (10⁻⁶/K) | 132.4 | ±118.8 | supercell, mesh and strain; the two theories; the potential against DFT | 0.0 |
| Grüneisen parameter, αBV/Cv | 1.86 | ±1.69 | supercell, mesh and strain; the two theories; the potential against DFT | 0.06 |
| Cp (J/(K mol of atoms)) | 26.36 | ±2.95 | supercell, mesh and strain; the expansion's bar | 0.12 |
| Vibrational entropy (J/(K mol of atoms)) | 57.54 | ±0.38 | supercell, mesh and strain; the potential against DFT | 0.06 |
| Static bulk modulus (GPa) | 15.1 | ±0.5 | supercell, mesh and strain; the potential against DFT | 0.5 |
| Cp (J/(g K)) | 0.196 | ±0.022 | supercell, mesh and strain; the expansion's bar | 0.001 |
| Debye temperature of the hot limit, from the mean square frequency (K) | 194 | not calculated | nothing | 0 |

The linear expansion of ordering F1-1 at 300 K, to first order and in 10⁻⁶/K, is:

| Run | Along a | Along b | Along c | Least principal value | Middle | Greatest |
| --- | --- | --- | --- | --- | --- | --- |
| Main | 24.1 | 60.4 | 23.6 | −14.0 | 60.4 | 86.0 |
| Repeated with other settings | 25.9 | 60.7 | 27.1 | −7.5 | 60.7 | 82.4 |

As a test, six supercells were drawn from the harmonic phonons' own distribution of displacements, with zero-point motion. This is the rms force that the harmonic constants miss in them, as a share of the whole, at the first of 100, 300 and 600 K where it passes 40%. The test's supercell is smaller than the phonons', and has harmonic constants of its own. A large share need not shift an element's mean frequency much.

| T (K) | All atoms of ordering F1-1 | Mg | Rb | I | Hg | Tl |
| --- | --- | --- | --- | --- | --- | --- |
| 300 | 43% | 31% | 55% | 42% | 38% | 58% |

| T (K) | All atoms of ordering F1-2 | Mg | Rb | I | Hg | Tl |
| --- | --- | --- | --- | --- | --- | --- |
| 300 | 43% | 31% | 53% | 43% | 38% | 57% |

Each error bar is the weighted mean of the orderings' own. No bar covers anharmonicity beyond the quasi-harmonic level or the functional's error. The test against DFT enters only as overall ratios of the forces in a fixed cell, and strains nothing, so the potential's error can be far over these bars, most of all in the bulk modulus. For these phonons DFT's structure of ordering F1-2 was relaxed afresh in the learned potential, which changed it by −2.6% in volume and up to 0.49 Å in an atom's place. The phonons are those of the result, which can differ from the search's structure too. In ordering F1-1 43% of the rms force at 300 K isn't harmonic, so its values at that temperature and above are rough. In ordering F1-2 43% of the rms force at 300 K isn't harmonic, so its values at that temperature and above are rough. No separate long-range electric term is added to the phonons, so the splitting of longitudinal from transverse optical modes is missing at Γ and rough near it. Values above room temperature assume that the phase survives.

## Thermal conductivity of the lattice of polymorph F1

The phonons here are calculated in the learned interatomic potential that was used for the structure search.

Phonons carry heat in two ways. Each mode travels as a particle until it is scattered, which gives κ = Σ c·v·v·τ/V from its heat capacity c, group velocity v and lifetime τ. Where branches lie closer together than their widths, heat also passes between them like a wave. That second part, the coherence, comes from the terms of the Green–Kubo formula that join two different branches at one wave vector, each weighted by a Lorentzian of their difference in frequency with the sum of their widths. It is negligible in simple crystals, but its share grows with temperature, and it can dominate in large or soft cells. Both need the modes' widths, and so the cubic part of the energy.

Polymorph F1 is an ensemble of orderings. The values are for ordering F1-1 (P2, 36 atoms) and ordering F1-2 (P1, 36 atoms), which stand for 72% and 27% of its weight at 300 K, each for itself and for any uncalculated orderings that are assigned to it. Its values are their averages with those weights, scaled to add up to one, at every temperature, and a spread is their weighted standard deviation. Each is a periodic ordering, so disorder within a crystal isn't included.

### Ordering F1-1

The structure (36 atoms in the primitive cell) is at rest in the potential, and its harmonic constants come from a supercell of 1224 atoms.

#### How anharmonic it is

Six supercells were drawn at each temperature from the harmonic phonons' own distribution of displacements, with zero-point motion and without modes under 0.3 THz. The measure is the rms of the force that the harmonic constants miss, over the rms of the whole force. The test's supercell is smaller than the phonons', and has harmonic constants of its own. Perturbation theory is taken here to be rough where that passes 0.4.

| T (K) | All atoms | Mg | Rb | I | Hg | Tl |
| --- | --- | --- | --- | --- | --- | --- |
| 100 | 0.227 | 0.213 | 0.272 | 0.231 | 0.175 | 0.302 |
| 300 | 0.429 | 0.310 | 0.555 | 0.422 | 0.385 | 0.581 |
| 600 | 0.644 | 0.412 | 0.773 | 0.640 | 0.503 | 0.733 |

#### Third-order force constants

Each atom of the primitive cell was moved by ±0.03 Å along each axis, together with each atom within 6.93 Å of it, in a supercell of 108 atoms. That took 50,832 supercells. From the force F on a third atom, Φ = −[F(+,+) − F(+,−) − F(−,+) + F(−,−)]/(4h²), where h is the step. The constants were kept for the 28,008 ordered sets of three atoms, the first in the primitive cell, that all lie within that range of one another. They should not depend on the order of the three, and averaging over the orders changed them by 3.08%. They should also sum to zero over any one atom, since moving the whole crystal costs nothing. The cut-off breaks that rule slightly, and restoring it changed them by 1.48%.

#### Widths

A mode decays into two others, or merges with one, at a rate given by the golden rule, and its width is that rate over 2π. The sum runs over a mesh of 144 wave vectors, of which 60 are distinct, with tetrahedra for the conservation of energy. Natural isotopes add a width that doesn't depend on temperature. Widths here are full widths in THz, and a lifetime is τ = 1/(2π × width). These are the optical modes at Γ. The rule fails for a mode that is wider than its frequency, and overstates the isotopes' width in a flat branch. No separate long-range electric term is added to the phonons, so the splitting of longitudinal from transverse optical modes is missing at Γ and rough near it.

| Mode | THz | Width at 100 K | 300 K | 600 K | From isotopes | Lifetime at 300 K (ps) |
| --- | --- | --- | --- | --- | --- | --- |
| 4 | 0.44 | 0.0579 | 0.1770 | 0.3546 | 0.0000 | 0.899 |
| 5 | 0.50 | 0.0417 | 0.1278 | 0.2561 | 0.0000 | 1.25 |
| 6 | 0.59 | 0.0676 | 0.2077 | 0.4164 | 0.0000 | 0.766 |
| 7 | 0.63 | 0.0485 | 0.1478 | 0.2961 | 0.0000 | 1.08 |
| 8 | 0.63 | 0.0364 | 0.1113 | 0.2231 | 0.0000 | 1.43 |
| 9 | 0.68 | 0.0353 | 0.1082 | 0.2168 | 0.0000 | 1.47 |
| 10 | 0.74 | 0.0543 | 0.1665 | 0.3337 | 0.0000 | 0.956 |
| 11 | 0.78 | 0.0415 | 0.1279 | 0.2564 | 0.0000 | 1.24 |
| 12 | 0.78 | 0.0330 | 0.1014 | 0.2034 | 0.0000 | 1.57 |
| 13 | 0.79 | 0.0375 | 0.1157 | 0.2320 | 0.0000 | 1.38 |
| 14 | 0.79 | 0.0393 | 0.1210 | 0.2427 | 0.0000 | 1.31 |
| 15 | 0.81 | 0.0344 | 0.1059 | 0.2124 | 0.0000 | 1.50 |
| 16 | 0.84 | 0.0275 | 0.0849 | 0.1703 | 0.0000 | 1.87 |
| 17 | 0.85 | 0.0352 | 0.1085 | 0.2176 | 0.0000 | 1.47 |
| 18 | 0.86 | 0.0283 | 0.0871 | 0.1747 | 0.0000 | 1.83 |
| 19 | 0.90 | 0.0317 | 0.0977 | 0.1958 | 0.0000 | 1.63 |
| 20 | 0.91 | 0.0394 | 0.1212 | 0.2430 | 0.0000 | 1.31 |
| 21 | 0.94 | 0.0261 | 0.0801 | 0.1604 | 0.0000 | 1.99 |
| 22 | 0.95 | 0.0372 | 0.1149 | 0.2304 | 0.0000 | 1.39 |
| 23 | 0.97 | 0.0464 | 0.1420 | 0.2845 | 0.0001 | 1.12 |
| 24 | 0.98 | 0.0416 | 0.1282 | 0.2572 | 0.0000 | 1.24 |
| 25 | 1.02 | 0.1167 | 0.3529 | 0.7065 | 0.0000 | 0.451 |
| 26 | 1.02 | 0.0474 | 0.1455 | 0.2916 | 0.0000 | 1.09 |
| 27 | 1.03 | 0.0551 | 0.1688 | 0.3383 | 0.0000 | 0.943 |
| 28 | 1.04 | 0.0604 | 0.1850 | 0.3706 | 0.0000 | 0.860 |
| 29 | 1.09 | 0.0511 | 0.1563 | 0.3133 | 0.0000 | 1.02 |
| 30 | 1.11 | 0.0347 | 0.1064 | 0.2132 | 0.0000 | 1.50 |
| 31 | 1.11 | 0.0339 | 0.1040 | 0.2085 | 0.0001 | 1.53 |
| 32 | 1.13 | 0.0421 | 0.1294 | 0.2593 | 0.0001 | 1.23 |
| 33 | 1.15 | 0.0465 | 0.1418 | 0.2841 | 0.0001 | 1.12 |
| 34 | 1.18 | 0.0460 | 0.1403 | 0.2812 | 0.0001 | 1.13 |
| 35 | 1.19 | 0.0427 | 0.1309 | 0.2623 | 0.0000 | 1.22 |
| 36 | 1.21 | 0.0638 | 0.1939 | 0.3882 | 0.0000 | 0.821 |
| 37 | 1.23 | 0.0356 | 0.1081 | 0.2165 | 0.0000 | 1.47 |
| 38 | 1.26 | 0.0537 | 0.1625 | 0.3253 | 0.0001 | 0.979 |
| 39 | 1.27 | 0.0483 | 0.1467 | 0.2937 | 0.0000 | 1.08 |
| 40 | 1.29 | 0.0698 | 0.2116 | 0.4236 | 0.0001 | 0.752 |
| 41 | 1.31 | 0.0687 | 0.2090 | 0.4185 | 0.0000 | 0.762 |
| 42 | 1.33 | 0.0551 | 0.1677 | 0.3360 | 0.0000 | 0.949 |
| 43 | 1.34 | 0.0985 | 0.2968 | 0.5939 | 0.0000 | 0.536 |
| 44 | 1.36 | 0.0557 | 0.1688 | 0.3380 | 0.0000 | 0.943 |
| 45 | 1.39 | 0.1023 | 0.3075 | 0.6152 | 0.0000 | 0.518 |
| 46 | 1.39 | 0.0742 | 0.2240 | 0.4482 | 0.0000 | 0.711 |
| 47 | 1.39 | 0.0408 | 0.1233 | 0.2467 | 0.0000 | 1.29 |
| 48 | 1.41 | 0.0541 | 0.1639 | 0.3282 | 0.0000 | 0.971 |
| 49 | 1.46 | 0.0718 | 0.2166 | 0.4334 | 0.0000 | 0.735 |
| 50 | 1.49 | 0.0624 | 0.1887 | 0.3777 | 0.0001 | 0.843 |
| 51 | 1.50 | 0.0669 | 0.2024 | 0.4053 | 0.0000 | 0.786 |
| 52 | 1.50 | 0.0602 | 0.1814 | 0.3630 | 0.0000 | 0.877 |
| 53 | 1.54 | 0.0591 | 0.1798 | 0.3603 | 0.0000 | 0.885 |
| 54 | 1.55 | 0.0653 | 0.1969 | 0.3940 | 0.0000 | 0.808 |
| 55 | 1.57 | 0.0701 | 0.2119 | 0.4242 | 0.0001 | 0.751 |
| 56 | 1.58 | 0.0597 | 0.1797 | 0.3596 | 0.0000 | 0.885 |
| 57 | 1.60 | 0.0696 | 0.2097 | 0.4198 | 0.0000 | 0.759 |
| 58 | 1.60 | 0.0495 | 0.1490 | 0.2981 | 0.0000 | 1.07 |
| 59 | 1.62 | 0.0534 | 0.1609 | 0.3220 | 0.0000 | 0.989 |
| 60 | 1.69 | 0.0875 | 0.2624 | 0.5248 | 0.0000 | 0.607 |
| 61 | 1.70 | 0.0822 | 0.2486 | 0.4977 | 0.0001 | 0.640 |
| 62 | 1.76 | 0.1424 | 0.4285 | 0.8572 | 0.0000 | 0.371 |
| 63 | 1.81 | 0.0859 | 0.2559 | 0.5115 | 0.0008 | 0.620 |
| 64 | 1.83 | 0.0768 | 0.2284 | 0.4565 | 0.0004 | 0.696 |
| 65 | 1.85 | 0.0860 | 0.2579 | 0.5157 | 0.0000 | 0.617 |
| 66 | 1.86 | 0.0661 | 0.1968 | 0.3933 | 0.0000 | 0.809 |
| 67 | 1.87 | 0.0813 | 0.2422 | 0.4841 | 0.0001 | 0.657 |
| 68 | 1.90 | 0.0741 | 0.2210 | 0.4419 | 0.0002 | 0.719 |
| 69 | 1.91 | 0.0588 | 0.1757 | 0.3514 | 0.0001 | 0.905 |
| 70 | 1.97 | 0.0740 | 0.2206 | 0.4409 | 0.0000 | 0.722 |
| 71 | 2.00 | 0.0938 | 0.2783 | 0.5560 | 0.0001 | 0.572 |
| 72 | 2.01 | 0.0721 | 0.2143 | 0.4281 | 0.0005 | 0.741 |
| 73 | 2.03 | 0.0848 | 0.2517 | 0.5029 | 0.0000 | 0.632 |
| 74 | 2.07 | 0.0779 | 0.2311 | 0.4618 | 0.0002 | 0.688 |
| 75 | 2.08 | 0.0934 | 0.2768 | 0.5529 | 0.0008 | 0.573 |
| 76 | 2.10 | 0.0848 | 0.2509 | 0.5011 | 0.0000 | 0.634 |
| 77 | 2.10 | 0.0963 | 0.2856 | 0.5707 | 0.0003 | 0.557 |
| 78 | 2.12 | 0.1065 | 0.3152 | 0.6295 | 0.0004 | 0.504 |
| 79 | 2.13 | 0.0767 | 0.2269 | 0.4532 | 0.0001 | 0.701 |
| 80 | 2.18 | 0.0755 | 0.2229 | 0.4451 | 0.0001 | 0.714 |
| 81 | 2.21 | 0.0891 | 0.2631 | 0.5254 | 0.0000 | 0.605 |
| 82 | 2.21 | 0.0522 | 0.1544 | 0.3084 | 0.0001 | 1.03 |
| 83 | 2.24 | 0.1031 | 0.3038 | 0.6066 | 0.0000 | 0.524 |
| 84 | 2.25 | 0.0852 | 0.2511 | 0.5013 | 0.0001 | 0.633 |
| 85 | 2.28 | 0.1419 | 0.4182 | 0.8350 | 0.0000 | 0.381 |
| 86 | 2.34 | 0.1042 | 0.3068 | 0.6125 | 0.0000 | 0.519 |
| 87 | 2.41 | 0.1043 | 0.3067 | 0.6122 | 0.0078 | 0.506 |
| 88 | 2.45 | 0.0954 | 0.2803 | 0.5595 | 0.0000 | 0.568 |
| 89 | 2.58 | 0.1149 | 0.3371 | 0.6728 | 0.0000 | 0.472 |
| 90 | 3.14 | 0.0558 | 0.1641 | 0.3277 | 0.0001 | 0.969 |
| 91 | 3.51 | 0.0330 | 0.0942 | 0.1876 | 0.0000 | 1.69 |
| 92 | 3.51 | 0.0317 | 0.0905 | 0.1802 | 0.0000 | 1.76 |
| 93 | 3.61 | 0.0373 | 0.1062 | 0.2114 | 0.0000 | 1.50 |
| 94 | 3.63 | 0.0394 | 0.1123 | 0.2235 | 0.0000 | 1.42 |
| 95 | 4.46 | 0.0200 | 0.0594 | 0.1188 | 0.0000 | 2.68 |
| 96 | 6.08 | 0.0159 | 0.0433 | 0.0857 | 0.2120 | 0.623 |
| 97 | 6.92 | 0.0619 | 0.2098 | 0.4254 | 0.0213 | 0.688 |
| 98 | 6.97 | 0.0852 | 0.2860 | 0.5793 | 0.1663 | 0.352 |
| 99 | 6.99 | 0.0307 | 0.1054 | 0.2141 | 0.2285 | 0.477 |
| 100 | 7.15 | 0.0378 | 0.1299 | 0.2637 | 0.3340 | 0.343 |
| 101 | 7.54 | 0.0555 | 0.1808 | 0.3651 | 0.4115 | 0.269 |
| 102 | 7.61 | 0.0469 | 0.1494 | 0.3010 | 0.3081 | 0.348 |
| 103 | 7.73 | 0.1294 | 0.3976 | 0.7978 | 0.2553 | 0.244 |
| 104 | 7.86 | 0.1020 | 0.2946 | 0.5868 | 0.0390 | 0.477 |
| 105 | 8.49 | 0.0985 | 0.2648 | 0.5229 | 0.7183 | 0.162 |
| 106 | 8.49 | 0.0915 | 0.2467 | 0.4873 | 0.7845 | 0.154 |
| 107 | 8.68 | 0.1048 | 0.2779 | 0.5478 | 0.7255 | 0.159 |
| 108 | 8.69 | 0.0735 | 0.1942 | 0.3828 | 0.7299 | 0.172 |

Over the whole mesh at 300 K, with the branches numbered by frequency and the means weighted by heat capacity:

| Branch | Mean THz | Heat capacity (kJ/(m³ K)) | Mean speed (km/s) | Mean width (THz) | Particle conductivity (mW/(m K)) |
| --- | --- | --- | --- | --- | --- |
| 1 | 0.35 | 10.1 | 0.634 | 0.0896 | 8.1 |
| 2 | 0.43 | 10.1 | 0.520 | 0.0799 | 8.1 |
| 3 | 0.49 | 10.1 | 0.416 | 0.0965 | 5.7 |
| 4 | 0.53 | 10.2 | 0.355 | 0.1171 | 1.4 |
| 5 | 0.57 | 10.2 | 0.276 | 0.1185 | 0.5 |
| 6 | 0.60 | 10.2 | 0.210 | 0.1357 | 0.3 |
| 7 | 0.64 | 10.2 | 0.184 | 0.1260 | 0.2 |
| 8 | 0.66 | 10.2 | 0.152 | 0.1481 | 0.1 |
| 9 | 0.69 | 10.2 | 0.170 | 0.1391 | 0.2 |
| 10 | 0.73 | 10.2 | 0.238 | 0.1237 | 0.4 |
| 11 | 0.75 | 10.2 | 0.147 | 0.1250 | 0.1 |
| 12 | 0.78 | 10.2 | 0.171 | 0.1208 | 0.2 |
| 13 | 0.80 | 10.2 | 0.174 | 0.1194 | 0.2 |
| 14 | 0.83 | 10.2 | 0.146 | 0.1238 | 0.1 |
| 15 | 0.84 | 10.2 | 0.132 | 0.1176 | 0.1 |
| 16 | 0.86 | 10.2 | 0.130 | 0.1129 | 0.1 |
| 17 | 0.88 | 10.2 | 0.122 | 0.1165 | 0.1 |
| 18 | 0.90 | 10.2 | 0.140 | 0.1123 | 0.1 |
| 19 | 0.92 | 10.2 | 0.127 | 0.1101 | 0.1 |
| 20 | 0.94 | 10.2 | 0.106 | 0.1240 | 0.1 |
| 21 | 0.95 | 10.1 | 0.110 | 0.1298 | 0.1 |
| 22 | 0.97 | 10.1 | 0.102 | 0.1380 | 0.1 |
| 23 | 0.99 | 10.1 | 0.116 | 0.1274 | 0.1 |
| 24 | 1.00 | 10.1 | 0.108 | 0.1299 | 0.1 |
| 25 | 1.02 | 10.1 | 0.120 | 0.1348 | 0.1 |
| 26 | 1.04 | 10.1 | 0.123 | 0.1384 | 0.1 |
| 27 | 1.06 | 10.1 | 0.135 | 0.1404 | 0.1 |
| 28 | 1.08 | 10.1 | 0.142 | 0.1424 | 0.1 |
| 29 | 1.10 | 10.1 | 0.110 | 0.1433 | 0.1 |
| 30 | 1.12 | 10.1 | 0.132 | 0.1514 | 0.1 |
| 31 | 1.13 | 10.1 | 0.141 | 0.1517 | 0.1 |
| 32 | 1.15 | 10.1 | 0.104 | 0.1464 | 0.1 |
| 33 | 1.17 | 10.1 | 0.116 | 0.1498 | 0.1 |
| 34 | 1.19 | 10.1 | 0.103 | 0.1507 | 0.1 |
| 35 | 1.20 | 10.1 | 0.090 | 0.1533 | 0.0 |
| 36 | 1.22 | 10.1 | 0.105 | 0.1538 | 0.1 |
| 37 | 1.24 | 10.1 | 0.120 | 0.1595 | 0.1 |
| 38 | 1.25 | 10.1 | 0.132 | 0.1574 | 0.1 |
| 39 | 1.27 | 10.1 | 0.133 | 0.1816 | 0.1 |
| 40 | 1.29 | 10.1 | 0.118 | 0.1873 | 0.1 |
| 41 | 1.30 | 10.1 | 0.112 | 0.1896 | 0.0 |
| 42 | 1.32 | 10.1 | 0.132 | 0.1946 | 0.1 |
| 43 | 1.34 | 10.1 | 0.105 | 0.1978 | 0.0 |
| 44 | 1.36 | 10.1 | 0.100 | 0.1999 | 0.0 |
| 45 | 1.37 | 10.1 | 0.118 | 0.1950 | 0.1 |
| 46 | 1.39 | 10.1 | 0.135 | 0.2067 | 0.1 |
| 47 | 1.41 | 10.1 | 0.112 | 0.1958 | 0.0 |
| 48 | 1.42 | 10.1 | 0.121 | 0.1981 | 0.1 |
| 49 | 1.44 | 10.1 | 0.133 | 0.1980 | 0.1 |
| 50 | 1.46 | 10.1 | 0.129 | 0.2055 | 0.1 |
| 51 | 1.48 | 10.1 | 0.126 | 0.2047 | 0.1 |
| 52 | 1.50 | 10.1 | 0.130 | 0.2040 | 0.1 |
| 53 | 1.53 | 10.1 | 0.163 | 0.2095 | 0.1 |
| 54 | 1.55 | 10.1 | 0.138 | 0.2036 | 0.1 |
| 55 | 1.58 | 10.1 | 0.113 | 0.1967 | 0.0 |
| 56 | 1.60 | 10.1 | 0.105 | 0.2068 | 0.0 |
| 57 | 1.62 | 10.1 | 0.124 | 0.2064 | 0.1 |
| 58 | 1.65 | 10.1 | 0.144 | 0.2065 | 0.1 |
| 59 | 1.67 | 10.1 | 0.193 | 0.2075 | 0.1 |
| 60 | 1.70 | 10.1 | 0.149 | 0.2211 | 0.1 |
| 61 | 1.73 | 10.1 | 0.172 | 0.2281 | 0.1 |
| 62 | 1.76 | 10.1 | 0.146 | 0.2304 | 0.1 |
| 63 | 1.79 | 10.1 | 0.140 | 0.2357 | 0.1 |
| 64 | 1.82 | 10.1 | 0.134 | 0.2491 | 0.1 |
| 65 | 1.84 | 10.1 | 0.134 | 0.2385 | 0.1 |
| 66 | 1.87 | 10.1 | 0.124 | 0.2430 | 0.0 |
| 67 | 1.89 | 10.1 | 0.131 | 0.2440 | 0.0 |
| 68 | 1.92 | 10.1 | 0.132 | 0.2467 | 0.0 |
| 69 | 1.95 | 10.1 | 0.132 | 0.2424 | 0.1 |
| 70 | 1.97 | 10.1 | 0.116 | 0.2463 | 0.0 |
| 71 | 1.99 | 10.1 | 0.123 | 0.2551 | 0.0 |
| 72 | 2.01 | 10.1 | 0.127 | 0.2537 | 0.0 |
| 73 | 2.04 | 10.1 | 0.130 | 0.2598 | 0.0 |
| 74 | 2.06 | 10.1 | 0.128 | 0.2469 | 0.1 |
| 75 | 2.08 | 10.1 | 0.114 | 0.2663 | 0.0 |
| 76 | 2.10 | 10.1 | 0.133 | 0.2518 | 0.1 |
| 77 | 2.12 | 10.1 | 0.115 | 0.2386 | 0.0 |
| 78 | 2.14 | 10.1 | 0.091 | 0.2300 | 0.0 |
| 79 | 2.16 | 10.1 | 0.123 | 0.2347 | 0.0 |
| 80 | 2.18 | 10.1 | 0.114 | 0.2236 | 0.0 |
| 81 | 2.20 | 10.1 | 0.129 | 0.2366 | 0.1 |
| 82 | 2.23 | 10.1 | 0.110 | 0.2632 | 0.0 |
| 83 | 2.25 | 10.1 | 0.107 | 0.2962 | 0.0 |
| 84 | 2.28 | 10.1 | 0.113 | 0.2979 | 0.0 |
| 85 | 2.31 | 10.1 | 0.131 | 0.3074 | 0.0 |
| 86 | 2.35 | 10.1 | 0.157 | 0.3310 | 0.1 |
| 87 | 2.41 | 10.0 | 0.063 | 0.3126 | 0.0 |
| 88 | 2.46 | 10.0 | 0.171 | 0.2846 | 0.1 |
| 89 | 2.56 | 10.0 | 0.358 | 0.3097 | 0.3 |
| 90 | 3.13 | 10.0 | 0.047 | 0.1583 | 0.0 |
| 91 | 3.52 | 9.9 | 0.033 | 0.0929 | 0.0 |
| 92 | 3.53 | 9.9 | 0.059 | 0.0953 | 0.0 |
| 93 | 3.62 | 9.9 | 0.044 | 0.1069 | 0.0 |
| 94 | 3.63 | 9.9 | 0.059 | 0.1043 | 0.0 |
| 95 | 4.49 | 9.7 | 0.096 | 0.0732 | 0.1 |
| 96 | 6.08 | 9.4 | 0.019 | 0.1898 | 0.0 |
| 97 | 6.93 | 9.2 | 0.067 | 0.6387 | 0.0 |
| 98 | 6.98 | 9.2 | 0.136 | 0.3256 | 0.0 |
| 99 | 7.07 | 9.2 | 0.289 | 0.2907 | 0.2 |
| 100 | 7.17 | 9.1 | 0.125 | 0.5445 | 0.0 |
| 101 | 7.57 | 9.0 | 0.089 | 0.8660 | 0.0 |
| 102 | 7.64 | 9.0 | 0.140 | 0.5019 | 0.0 |
| 103 | 7.76 | 9.0 | 0.298 | 0.5228 | 0.1 |
| 104 | 7.92 | 8.9 | 0.231 | 0.5958 | 0.1 |
| 105 | 8.48 | 8.7 | 0.158 | 0.7603 | 0.0 |
| 106 | 8.57 | 8.7 | 0.281 | 0.5250 | 0.1 |
| 107 | 8.68 | 8.7 | 0.177 | 0.7066 | 0.0 |
| 108 | 8.83 | 8.6 | 0.655 | 0.3426 | 0.9 |

The heat capacity comes to 1.08 MJ/(m³ K), and the last column to 0.0323 W/(m K). The mean mode moves at 0.15 km/s and has a width of 0.22 THz, against a mean spacing between branches of 9.07/108 = 0.084 THz. Weighted by the particle conductivity, the median speed is 0.98 km/s, the median lifetime 4.8 ps and the median mean free path 4.3 nm.

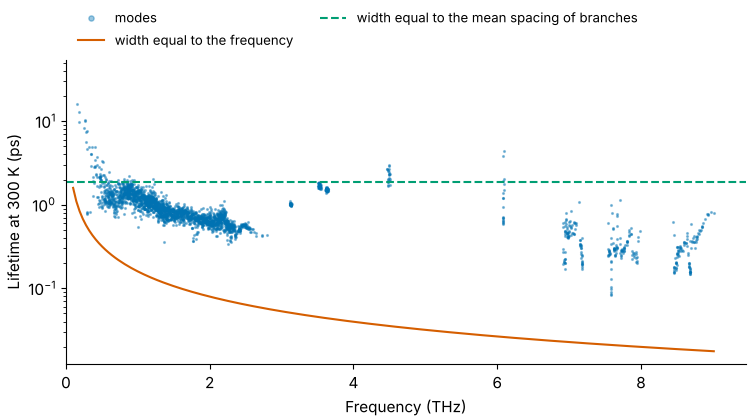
The lifetimes at 300 K of 2,500 modes of ordering F1-1, picked at random from the mesh's distinct wave vectors. Modes below the dashed line overlap their neighbours, as do some above it where branches crowd. Below the solid line a mode would hardly oscillate, and none of those drawn lies there.

#### The conductivity

Conductivities are in W/(m K). x, y and z are the Cartesian axes in which the conventional cell's unit vectors are a = (−1.000, 0.000, 0.000), b = (0.000, 0.000, 1.000), c = (0.243, 0.970, 0.000).

| T (K) | xx | yy | zz | yz | xz | xy | Mean as particles | Mean between branches | Mean in total | Width ÷ frequency, capped at 100%, mean by heat capacity |
| --- | --- | --- | --- | --- | --- | --- | --- | --- | --- | --- |
| 50 | 0.308 | 0.299 | 0.236 | 0.000 | 0.000 | −0.013 | 0.193 | 0.088 | 0.281 | 2.2% |
| 100 | 0.217 | 0.212 | 0.184 | 0.000 | 0.000 | −0.011 | 0.094 | 0.110 | 0.204 | 4.3% |
| 150 | 0.189 | 0.184 | 0.167 | 0.000 | 0.000 | −0.009 | 0.063 | 0.117 | 0.180 | 6.3% |
| 200 | 0.174 | 0.169 | 0.157 | 0.000 | 0.000 | −0.008 | 0.048 | 0.119 | 0.167 | 8.2% |
| 300 | 0.159 | 0.153 | 0.145 | 0.000 | 0.000 | −0.005 | 0.032 | 0.120 | 0.152 | 12.2% |
| 400 | 0.150 | 0.145 | 0.138 | 0.000 | 0.000 | −0.002 | 0.024 | 0.120 | 0.144 | 16.2% |
| 500 | 0.145 | 0.139 | 0.132 | 0.000 | 0.000 | 0.000 | 0.020 | 0.119 | 0.139 | 20.2% |
| 600 | 0.141 | 0.135 | 0.128 | 0.000 | 0.000 | 0.002 | 0.016 | 0.118 | 0.135 | 24.1% |
| 750 | 0.136 | 0.130 | 0.123 | 0.000 | 0.000 | 0.004 | 0.013 | 0.117 | 0.130 | 30.1% |
| 900 | 0.133 | 0.127 | 0.119 | 0.000 | 0.000 | 0.006 | 0.011 | 0.115 | 0.126 | 36.0% |

At 300 K the principal values are 0.145, 0.151 and 0.161, and the terms between branches give 79% of the mean. From 300 to 600 K the mean goes as T to the power −0.18, where particles with a classical heat capacity would give −1. The value at 50 K hangs on few modes, and is the least sure.

With the heat capacity C, the mean conductivity gives the diffusivity κ/C, which sets how fast a change of temperature spreads, and the effusivity √(κC), which sets how much heat a surface takes up.

| T (K) | κ (W/(m K)) | C (MJ/(m³ K)) | Diffusivity (mm²/s) | Effusivity (W √s/(m² K)) |
| --- | --- | --- | --- | --- |
| 100 | 0.204 | 0.961 | 0.213 | 440 |
| 300 | 0.152 | 1.08 | 0.142 | 400 |
| 600 | 0.135 | 1.09 | 0.123 | 380 |

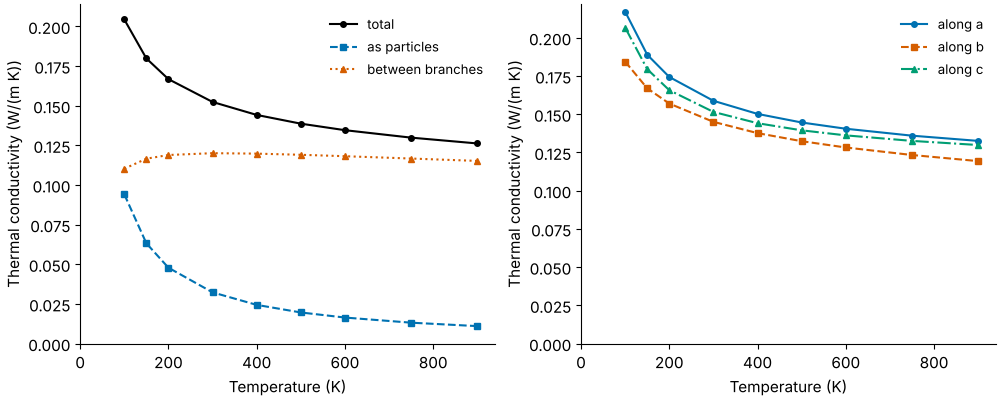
The lattice's thermal conductivity of ordering F1-1, from the first run (on a mesh, with Lorentzian lines), as the mean over directions with its two parts (left), and in total along the conventional cell's axes (right).

#### Which phonons carry it

| Frequency (THz) | Particle conductivity at 300 K (mW/(m K)) |
| --- | --- |
| 0.00 to 0.45 | 20.7 |
| 0.45 to 0.91 | 5.4 |
| 0.91 to 1.36 | 1.8 |
| 1.36 to 1.82 | 1.3 |
| 1.82 to 2.27 | 0.9 |
| 2.27 to 2.72 | 0.5 |
| 2.72 to 3.18 | 0.0 |
| 3.18 to 3.63 | 0.1 |
| 3.63 to 4.09 | 0.0 |
| 4.09 to 4.54 | 0.1 |
| 4.54 to 4.99 | 0.0 |
| 4.99 to 5.45 | 0.0 |
| 5.45 to 5.90 | 0.0 |
| 5.90 to 6.36 | 0.0 |
| 6.36 to 6.81 | 0.0 |
| 6.81 to 7.26 | 0.3 |
| 7.26 to 7.72 | 0.0 |
| 7.72 to 8.17 | 0.2 |
| 8.17 to 8.63 | 0.1 |
| 8.63 to 9.08 | 0.9 |

| Mean free path up to (nm) | Share of the particle conductivity |
| --- | --- |
| 0.060 | 0.7% |
| 0.12 | 4.6% |
| 0.24 | 13.8% |
| 0.48 | 23.0% |
| 0.96 | 31.9% |
| 1.9 | 36.6% |
| 3.9 | 45.7% |
| 7.7 | 60.0% |
| 15 | 82.0% |

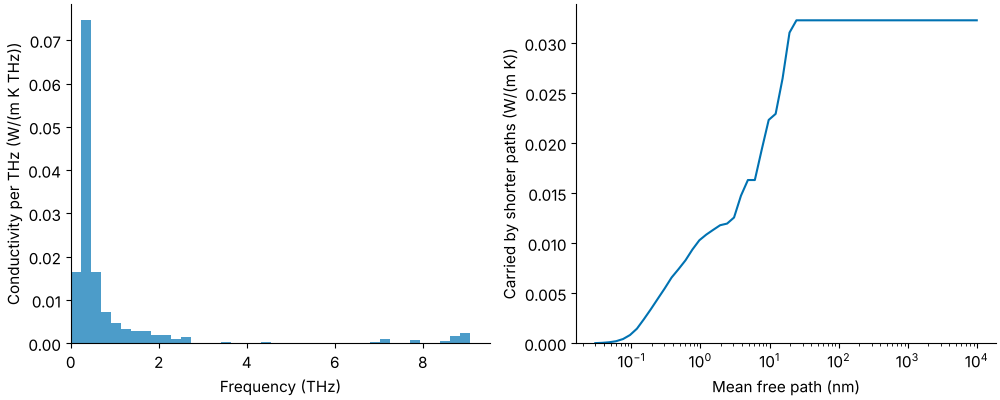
Which phonons of ordering F1-1 carry the particle part of the conductivity at 300 K, by frequency (left) and accumulated over mean free path (right). Half of it comes from under 0.4 THz, and half from paths shorter than 4.3 nm.

Walls a distance L apart add a rate of about v/L to each mode. This is the mean conductivity with them, taking the terms between branches as unchanged, beside that of an isotopically pure crystal.

| T (K) | Large crystal | L = 10 nm | L = 30 nm | L = 100 nm | L = 1,000 nm | No isotopes |
| --- | --- | --- | --- | --- | --- | --- |
| 100 | 0.204 | 0.155 | 0.172 | 0.189 | 0.202 | 0.206 |
| 300 | 0.152 | 0.142 | 0.147 | 0.150 | 0.152 | 0.153 |
| 600 | 0.135 | 0.131 | 0.133 | 0.134 | 0.135 | 0.135 |

#### Convergence

At 300 K, as means over directions in W/(m K):

| Run | Wave vectors | Range of the constants (Å) | As particles | Between branches | Total |
| --- | --- | --- | --- | --- | --- |
| Main | 144 | 6.93 | 0.032 | 0.120 | 0.152 |
| Coarser mesh | 64 | 6.93 | 0.027 | 0.120 | 0.147 |
| Coarser mesh and shorter range | 64 | 5.64 | 0.030 | 0.120 | 0.150 |

The bar below also uses the test against r²SCAN+rVV10 that was made for the thermal expansion, in which the potential's harmonic forces were 0.97 times DFT's, and its anharmonic ones 0.97 times.

The runs' differences give an error bar on the mean at 300 K. Where the finer mesh gives more, what a mesh misses is taken to go as its spacing. The particle part goes as the harmonic constants to the power 3.5, over the square of the cubic ones, and the coherence roughly as the root of the harmonic ones. Scaling each set to match DFT's forces gives the last two rows.

| Source | Arithmetic | Change (W/(m K)) |
| --- | --- | --- |
| Mesh, carried on to an endless one | (0.152 − 0.147)/(∛(144/64) − 1) | 0.016 |
| Range of the constants | 0.150 − 0.147 | 0.003 |
| The potential against DFT, in the particle part | 0.032 × (0.97²/0.97^3.5 − 1) | 0.001 |
| The potential against DFT, in the coherence | 0.120 × (1/√0.97 − 1) | 0.002 |

The root of the sum of their squares is 0.016 W/(m K).

A finite mesh misses the longest sound waves, and relaxation times treat collisions that keep the crystal momentum as if they resisted the flow. Both tend to make the value too low, and leaving out four-phonon scattering and defects makes it too high.

### Ordering F1-2

The structure (36 atoms in the primitive cell) is at rest in the potential, and its harmonic constants come from a supercell of 1152 atoms.

#### How anharmonic it is

Six supercells were drawn at each temperature from the harmonic phonons' own distribution of displacements, with zero-point motion and without modes under 0.3 THz. The measure is the rms of the force that the harmonic constants miss, over the rms of the whole force. The test's supercell is smaller than the phonons', and has harmonic constants of its own. Perturbation theory is taken here to be rough where that passes 0.4.

| T (K) | All atoms | Mg | Rb | I | Hg | Tl |
| --- | --- | --- | --- | --- | --- | --- |
| 100 | 0.223 | 0.184 | 0.284 | 0.223 | 0.212 | 0.320 |
| 300 | 0.431 | 0.305 | 0.534 | 0.428 | 0.380 | 0.572 |
| 600 | 0.796 | 0.478 | 0.699 | 0.788 | 0.553 | 0.896 |

#### Third-order force constants

Each atom of the primitive cell was moved by ±0.03 Å along each axis, together with each atom within 6.63 Å of it, in a supercell of 108 atoms. That took 37,584 supercells. From the force F on a third atom, Φ = −[F(+,+) − F(+,−) − F(−,+) + F(−,−)]/(4h²), where h is the step. The constants were kept for the 14,952 ordered sets of three atoms, the first in the primitive cell, that all lie within that range of one another. They should not depend on the order of the three, and averaging over the orders changed them by 2.38%. They should also sum to zero over any one atom, since moving the whole crystal costs nothing. The cut-off breaks that rule slightly, and restoring it changed them by 1.81%.

#### Widths

A mode decays into two others, or merges with one, at a rate given by the golden rule, and its width is that rate over 2π. The sum runs over a mesh of 144 wave vectors, of which 76 are distinct, with tetrahedra for the conservation of energy. Natural isotopes add a width that doesn't depend on temperature. Widths here are full widths in THz, and a lifetime is τ = 1/(2π × width). These are the optical modes at Γ. The rule fails for a mode that is wider than its frequency, and overstates the isotopes' width in a flat branch. No separate long-range electric term is added to the phonons, so the splitting of longitudinal from transverse optical modes is missing at Γ and rough near it.

| Mode | THz | Width at 100 K | 300 K | 600 K | From isotopes | Lifetime at 300 K (ps) |
| --- | --- | --- | --- | --- | --- | --- |
| 4 | 0.49 | 0.0458 | 0.1399 | 0.2803 | 0.0000 | 1.14 |
| 5 | 0.52 | 0.0506 | 0.1551 | 0.3108 | 0.0000 | 1.03 |
| 6 | 0.57 | 0.0542 | 0.1661 | 0.3328 | 0.0000 | 0.958 |
| 7 | 0.60 | 0.0349 | 0.1071 | 0.2147 | 0.0000 | 1.49 |
| 8 | 0.68 | 0.0206 | 0.0635 | 0.1275 | 0.0001 | 2.50 |
| 9 | 0.72 | 0.0283 | 0.0872 | 0.1748 | 0.0000 | 1.83 |
| 10 | 0.74 | 0.0320 | 0.0984 | 0.1973 | 0.0000 | 1.62 |
| 11 | 0.77 | 0.0503 | 0.1547 | 0.3102 | 0.0000 | 1.03 |
| 12 | 0.78 | 0.0344 | 0.1066 | 0.2138 | 0.0001 | 1.49 |
| 13 | 0.79 | 0.0307 | 0.0948 | 0.1901 | 0.0000 | 1.68 |
| 14 | 0.81 | 0.0299 | 0.0921 | 0.1847 | 0.0000 | 1.73 |
| 15 | 0.82 | 0.0248 | 0.0768 | 0.1541 | 0.0000 | 2.07 |
| 16 | 0.82 | 0.0251 | 0.0774 | 0.1553 | 0.0000 | 2.05 |
| 17 | 0.83 | 0.0358 | 0.1105 | 0.2216 | 0.0000 | 1.44 |
| 18 | 0.86 | 0.0339 | 0.1047 | 0.2100 | 0.0000 | 1.52 |
| 19 | 0.90 | 0.0385 | 0.1187 | 0.2380 | 0.0000 | 1.34 |
| 20 | 0.92 | 0.0323 | 0.0992 | 0.1989 | 0.0000 | 1.60 |
| 21 | 0.95 | 0.0425 | 0.1308 | 0.2622 | 0.0000 | 1.22 |
| 22 | 0.96 | 0.0379 | 0.1163 | 0.2332 | 0.0000 | 1.37 |
| 23 | 0.98 | 0.0361 | 0.1106 | 0.2216 | 0.0000 | 1.44 |
| 24 | 0.99 | 0.0484 | 0.1486 | 0.2979 | 0.0000 | 1.07 |
| 25 | 1.00 | 0.0435 | 0.1336 | 0.2678 | 0.0000 | 1.19 |
| 26 | 1.01 | 0.0504 | 0.1545 | 0.3097 | 0.0000 | 1.03 |
| 27 | 1.04 | 0.0498 | 0.1537 | 0.3082 | 0.0000 | 1.04 |
| 28 | 1.07 | 0.0340 | 0.1052 | 0.2110 | 0.0000 | 1.51 |
| 29 | 1.08 | 0.0440 | 0.1351 | 0.2707 | 0.0000 | 1.18 |
| 30 | 1.10 | 0.0231 | 0.0712 | 0.1427 | 0.0001 | 2.23 |
| 31 | 1.13 | 0.0254 | 0.0779 | 0.1561 | 0.0001 | 2.04 |
| 32 | 1.17 | 0.0526 | 0.1604 | 0.3213 | 0.0001 | 0.992 |
| 33 | 1.18 | 0.0445 | 0.1359 | 0.2723 | 0.0000 | 1.17 |
| 34 | 1.19 | 0.0472 | 0.1450 | 0.2908 | 0.0000 | 1.10 |
| 35 | 1.20 | 0.0361 | 0.1108 | 0.2221 | 0.0000 | 1.44 |
| 36 | 1.22 | 0.0344 | 0.1048 | 0.2100 | 0.0001 | 1.52 |
| 37 | 1.22 | 0.0459 | 0.1402 | 0.2810 | 0.0001 | 1.13 |
| 38 | 1.25 | 0.0443 | 0.1348 | 0.2699 | 0.0000 | 1.18 |
| 39 | 1.27 | 0.0456 | 0.1394 | 0.2794 | 0.0000 | 1.14 |
| 40 | 1.29 | 0.0475 | 0.1446 | 0.2897 | 0.0001 | 1.10 |
| 41 | 1.31 | 0.0520 | 0.1593 | 0.3193 | 0.0000 | 0.999 |
| 42 | 1.33 | 0.0761 | 0.2303 | 0.4611 | 0.0000 | 0.691 |
| 43 | 1.34 | 0.0568 | 0.1727 | 0.3460 | 0.0000 | 0.921 |
| 44 | 1.36 | 0.0515 | 0.1561 | 0.3125 | 0.0000 | 1.02 |
| 45 | 1.37 | 0.0650 | 0.1968 | 0.3939 | 0.0000 | 0.809 |
| 46 | 1.40 | 0.0739 | 0.2230 | 0.4462 | 0.0000 | 0.714 |
| 47 | 1.42 | 0.0582 | 0.1765 | 0.3534 | 0.0001 | 0.902 |
| 48 | 1.44 | 0.0512 | 0.1552 | 0.3106 | 0.0000 | 1.03 |
| 49 | 1.46 | 0.0483 | 0.1459 | 0.2919 | 0.0000 | 1.09 |
| 50 | 1.48 | 0.0493 | 0.1489 | 0.2981 | 0.0000 | 1.07 |
| 51 | 1.51 | 0.0767 | 0.2310 | 0.4621 | 0.0001 | 0.689 |
| 52 | 1.52 | 0.0648 | 0.1953 | 0.3908 | 0.0000 | 0.815 |
| 53 | 1.53 | 0.0547 | 0.1649 | 0.3301 | 0.0000 | 0.965 |
| 54 | 1.54 | 0.0493 | 0.1500 | 0.3006 | 0.0000 | 1.06 |
| 55 | 1.58 | 0.0624 | 0.1872 | 0.3744 | 0.0000 | 0.850 |
| 56 | 1.59 | 0.0929 | 0.2807 | 0.5620 | 0.0000 | 0.567 |
| 57 | 1.61 | 0.0528 | 0.1594 | 0.3190 | 0.0000 | 0.999 |
| 58 | 1.62 | 0.0590 | 0.1780 | 0.3562 | 0.0000 | 0.894 |
| 59 | 1.67 | 0.0686 | 0.2062 | 0.4125 | 0.0000 | 0.772 |
| 60 | 1.68 | 0.0731 | 0.2200 | 0.4402 | 0.0000 | 0.723 |
| 61 | 1.74 | 0.0595 | 0.1786 | 0.3572 | 0.0002 | 0.890 |
| 62 | 1.76 | 0.0820 | 0.2466 | 0.4934 | 0.0002 | 0.645 |
| 63 | 1.79 | 0.0749 | 0.2237 | 0.4473 | 0.0001 | 0.711 |
| 64 | 1.81 | 0.0653 | 0.1946 | 0.3890 | 0.0002 | 0.817 |
| 65 | 1.86 | 0.0682 | 0.2037 | 0.4073 | 0.0001 | 0.781 |
| 66 | 1.87 | 0.0863 | 0.2567 | 0.5131 | 0.0005 | 0.619 |
| 67 | 1.88 | 0.0689 | 0.2052 | 0.4102 | 0.0002 | 0.775 |
| 68 | 1.90 | 0.0966 | 0.2872 | 0.5738 | 0.0002 | 0.554 |
| 69 | 1.92 | 0.0764 | 0.2276 | 0.4548 | 0.0006 | 0.698 |
| 70 | 1.96 | 0.0852 | 0.2536 | 0.5069 | 0.0000 | 0.627 |
| 71 | 1.98 | 0.0818 | 0.2426 | 0.4848 | 0.0003 | 0.655 |
| 72 | 2.00 | 0.0851 | 0.2526 | 0.5046 | 0.0001 | 0.630 |
| 73 | 2.03 | 0.0784 | 0.2332 | 0.4660 | 0.0000 | 0.683 |
| 74 | 2.06 | 0.0816 | 0.2419 | 0.4832 | 0.0000 | 0.658 |
| 75 | 2.08 | 0.0725 | 0.2147 | 0.4288 | 0.0004 | 0.740 |
| 76 | 2.09 | 0.0666 | 0.1976 | 0.3949 | 0.0000 | 0.805 |
| 77 | 2.11 | 0.0768 | 0.2269 | 0.4531 | 0.0001 | 0.701 |
| 78 | 2.14 | 0.0872 | 0.2577 | 0.5147 | 0.0000 | 0.618 |
| 79 | 2.15 | 0.0785 | 0.2315 | 0.4624 | 0.0001 | 0.687 |
| 80 | 2.19 | 0.0857 | 0.2528 | 0.5047 | 0.0001 | 0.629 |
| 81 | 2.20 | 0.0777 | 0.2293 | 0.4579 | 0.0001 | 0.694 |
| 82 | 2.21 | 0.0638 | 0.1883 | 0.3759 | 0.0000 | 0.845 |
| 83 | 2.22 | 0.0790 | 0.2333 | 0.4659 | 0.0001 | 0.682 |
| 84 | 2.25 | 0.0676 | 0.1991 | 0.3976 | 0.0001 | 0.799 |
| 85 | 2.28 | 0.0716 | 0.2110 | 0.4213 | 0.0011 | 0.750 |
| 86 | 2.32 | 0.0822 | 0.2418 | 0.4827 | 0.0000 | 0.658 |
| 87 | 2.39 | 0.1316 | 0.3868 | 0.7721 | 0.0006 | 0.411 |
| 88 | 2.49 | 0.0936 | 0.2746 | 0.5480 | 0.0000 | 0.580 |
| 89 | 2.62 | 0.1088 | 0.3191 | 0.6367 | 0.0000 | 0.499 |
| 90 | 3.09 | 0.0454 | 0.1337 | 0.2669 | 0.0001 | 1.19 |
| 91 | 3.52 | 0.0332 | 0.0950 | 0.1891 | 0.0000 | 1.68 |
| 92 | 3.52 | 0.0326 | 0.0933 | 0.1858 | 0.0000 | 1.71 |
| 93 | 3.60 | 0.0325 | 0.0927 | 0.1844 | 0.0000 | 1.72 |
| 94 | 3.62 | 0.0367 | 0.1046 | 0.2082 | 0.0000 | 1.52 |
| 95 | 4.38 | 0.0179 | 0.0526 | 0.1050 | 0.0000 | 3.03 |
| 96 | 6.02 | 0.0100 | 0.0274 | 0.0543 | 0.0691 | 1.65 |
| 97 | 6.87 | 0.0607 | 0.2093 | 0.4251 | 0.0526 | 0.608 |
| 98 | 7.02 | 0.0353 | 0.1197 | 0.2428 | 0.2274 | 0.459 |
| 99 | 7.08 | 0.0524 | 0.1791 | 0.3635 | 0.0245 | 0.782 |
| 100 | 7.22 | 0.0350 | 0.1205 | 0.2449 | 0.0811 | 0.789 |
| 101 | 7.51 | 0.0482 | 0.1622 | 0.3288 | the rule fails | none |
| 102 | 7.68 | 0.0670 | 0.2081 | 0.4180 | the rule fails | none |
| 103 | 7.69 | 0.0894 | 0.2815 | 0.5664 | 0.2409 | 0.305 |
| 104 | 7.90 | 0.0924 | 0.2637 | 0.5247 | 0.0000 | 0.603 |
| 105 | 8.46 | 0.1084 | 0.2922 | 0.5773 | 0.6160 | 0.175 |
| 106 | 8.47 | 0.0764 | 0.2047 | 0.4042 | 0.6272 | 0.191 |
| 107 | 8.65 | 0.0883 | 0.2343 | 0.4619 | 0.6268 | 0.185 |
| 108 | 8.70 | 0.1418 | 0.3744 | 0.7378 | 0.0394 | 0.385 |

Over the whole mesh at 300 K, with the branches numbered by frequency and the means weighted by heat capacity:

| Branch | Mean THz | Heat capacity (kJ/(m³ K)) | Mean speed (km/s) | Mean width (THz) | Particle conductivity (mW/(m K)) |
| --- | --- | --- | --- | --- | --- |
| 1 | 0.39 | 10.1 | 0.611 | 0.0775 | 9.4 |
| 2 | 0.44 | 10.1 | 0.576 | 0.0746 | 10.3 |
| 3 | 0.51 | 10.1 | 0.445 | 0.1007 | 5.0 |
| 4 | 0.55 | 10.1 | 0.311 | 0.0950 | 1.0 |
| 5 | 0.59 | 10.1 | 0.222 | 0.1087 | 0.4 |
| 6 | 0.62 | 10.1 | 0.211 | 0.1067 | 0.3 |
| 7 | 0.65 | 10.1 | 0.183 | 0.1090 | 0.2 |
| 8 | 0.68 | 10.1 | 0.190 | 0.1034 | 0.3 |
| 9 | 0.71 | 10.1 | 0.180 | 0.1018 | 0.3 |
| 10 | 0.74 | 10.1 | 0.156 | 0.1029 | 0.2 |
| 11 | 0.76 | 10.1 | 0.167 | 0.0999 | 0.2 |
| 12 | 0.78 | 10.1 | 0.141 | 0.1008 | 0.1 |
| 13 | 0.81 | 10.1 | 0.130 | 0.0970 | 0.1 |
| 14 | 0.83 | 10.1 | 0.133 | 0.1024 | 0.1 |
| 15 | 0.84 | 10.1 | 0.120 | 0.1037 | 0.1 |
| 16 | 0.86 | 10.1 | 0.146 | 0.1072 | 0.1 |
| 17 | 0.88 | 10.1 | 0.150 | 0.1071 | 0.1 |
| 18 | 0.90 | 10.1 | 0.147 | 0.1038 | 0.1 |
| 19 | 0.92 | 10.1 | 0.137 | 0.1061 | 0.1 |
| 20 | 0.94 | 10.1 | 0.129 | 0.1141 | 0.1 |
| 21 | 0.96 | 10.1 | 0.123 | 0.1175 | 0.1 |
| 22 | 0.97 | 10.1 | 0.113 | 0.1216 | 0.1 |
| 23 | 0.99 | 10.1 | 0.117 | 0.1287 | 0.1 |
| 24 | 1.00 | 10.1 | 0.109 | 0.1338 | 0.1 |
| 25 | 1.02 | 10.1 | 0.128 | 0.1260 | 0.1 |
| 26 | 1.04 | 10.1 | 0.122 | 0.1190 | 0.1 |
| 27 | 1.06 | 10.1 | 0.118 | 0.1170 | 0.1 |
| 28 | 1.08 | 10.1 | 0.120 | 0.1180 | 0.1 |
| 29 | 1.09 | 10.1 | 0.123 | 0.1184 | 0.1 |
| 30 | 1.11 | 10.1 | 0.117 | 0.1162 | 0.1 |
| 31 | 1.13 | 10.1 | 0.127 | 0.1143 | 0.1 |
| 32 | 1.15 | 10.1 | 0.116 | 0.1203 | 0.1 |
| 33 | 1.17 | 10.1 | 0.118 | 0.1255 | 0.1 |
| 34 | 1.18 | 10.1 | 0.110 | 0.1277 | 0.1 |
| 35 | 1.20 | 10.1 | 0.103 | 0.1323 | 0.1 |
| 36 | 1.22 | 10.1 | 0.105 | 0.1366 | 0.1 |
| 37 | 1.23 | 10.1 | 0.112 | 0.1377 | 0.1 |
| 38 | 1.25 | 10.1 | 0.116 | 0.1404 | 0.1 |
| 39 | 1.27 | 10.1 | 0.108 | 0.1451 | 0.1 |
| 40 | 1.29 | 10.1 | 0.111 | 0.1436 | 0.1 |
| 41 | 1.31 | 10.1 | 0.115 | 0.1499 | 0.1 |
| 42 | 1.33 | 10.1 | 0.119 | 0.1567 | 0.1 |
| 43 | 1.34 | 10.1 | 0.110 | 0.1673 | 0.0 |
| 44 | 1.36 | 10.1 | 0.112 | 0.1662 | 0.1 |
| 45 | 1.38 | 10.1 | 0.116 | 0.1700 | 0.1 |
| 46 | 1.40 | 10.1 | 0.117 | 0.1783 | 0.1 |
| 47 | 1.42 | 10.1 | 0.123 | 0.1789 | 0.1 |
| 48 | 1.43 | 10.1 | 0.123 | 0.1721 | 0.1 |
| 49 | 1.45 | 10.1 | 0.144 | 0.1783 | 0.1 |
| 50 | 1.47 | 10.1 | 0.133 | 0.1810 | 0.1 |
| 51 | 1.50 | 10.1 | 0.138 | 0.1885 | 0.1 |
| 52 | 1.52 | 10.1 | 0.120 | 0.1933 | 0.1 |
| 53 | 1.54 | 10.1 | 0.128 | 0.1885 | 0.1 |
| 54 | 1.57 | 10.1 | 0.117 | 0.1858 | 0.1 |
| 55 | 1.60 | 10.1 | 0.136 | 0.1816 | 0.1 |
| 56 | 1.62 | 10.1 | 0.161 | 0.1807 | 0.1 |
| 57 | 1.65 | 10.1 | 0.142 | 0.1888 | 0.1 |
| 58 | 1.67 | 10.1 | 0.121 | 0.2015 | 0.1 |
| 59 | 1.70 | 10.1 | 0.146 | 0.2024 | 0.1 |
| 60 | 1.72 | 10.1 | 0.128 | 0.2011 | 0.1 |
| 61 | 1.75 | 10.1 | 0.126 | 0.2041 | 0.1 |
| 62 | 1.77 | 10.1 | 0.140 | 0.2126 | 0.1 |
| 63 | 1.80 | 10.1 | 0.136 | 0.2175 | 0.1 |
| 64 | 1.82 | 10.1 | 0.121 | 0.2137 | 0.0 |
| 65 | 1.84 | 10.1 | 0.114 | 0.2223 | 0.0 |
| 66 | 1.86 | 10.1 | 0.124 | 0.2277 | 0.0 |
| 67 | 1.89 | 10.1 | 0.118 | 0.2360 | 0.0 |
| 68 | 1.92 | 10.0 | 0.121 | 0.2432 | 0.0 |
| 69 | 1.94 | 10.0 | 0.128 | 0.2401 | 0.0 |
| 70 | 1.96 | 10.0 | 0.125 | 0.2458 | 0.0 |
| 71 | 1.98 | 10.0 | 0.123 | 0.2355 | 0.0 |
| 72 | 2.00 | 10.0 | 0.132 | 0.2456 | 0.0 |
| 73 | 2.03 | 10.0 | 0.144 | 0.2458 | 0.1 |
| 74 | 2.05 | 10.0 | 0.140 | 0.2521 | 0.1 |
| 75 | 2.08 | 10.0 | 0.109 | 0.2387 | 0.0 |
| 76 | 2.10 | 10.0 | 0.118 | 0.2250 | 0.0 |
| 77 | 2.12 | 10.0 | 0.136 | 0.2153 | 0.1 |
| 78 | 2.14 | 10.0 | 0.108 | 0.2226 | 0.0 |
| 79 | 2.16 | 10.0 | 0.091 | 0.2187 | 0.0 |
| 80 | 2.18 | 10.0 | 0.093 | 0.2098 | 0.0 |
| 81 | 2.20 | 10.0 | 0.085 | 0.2219 | 0.0 |
| 82 | 2.23 | 10.0 | 0.093 | 0.2429 | 0.0 |
| 83 | 2.25 | 10.0 | 0.103 | 0.2436 | 0.0 |
| 84 | 2.27 | 10.0 | 0.134 | 0.2570 | 0.0 |
| 85 | 2.30 | 10.0 | 0.112 | 0.2563 | 0.0 |
| 86 | 2.34 | 10.0 | 0.135 | 0.3043 | 0.0 |
| 87 | 2.40 | 10.0 | 0.192 | 0.3368 | 0.1 |
| 88 | 2.50 | 10.0 | 0.146 | 0.2691 | 0.1 |
| 89 | 2.60 | 10.0 | 0.279 | 0.2852 | 0.2 |
| 90 | 3.08 | 9.9 | 0.049 | 0.1323 | 0.0 |
| 91 | 3.53 | 9.9 | 0.029 | 0.0849 | 0.0 |
| 92 | 3.54 | 9.9 | 0.061 | 0.0882 | 0.0 |
| 93 | 3.62 | 9.9 | 0.044 | 0.0981 | 0.0 |
| 94 | 3.63 | 9.8 | 0.060 | 0.0989 | 0.0 |
| 95 | 4.41 | 9.7 | 0.105 | 0.0548 | 0.1 |
| 96 | 6.03 | 9.4 | 0.019 | 0.1563 | 0.0 |
| 97 | 6.89 | 9.2 | 0.105 | 0.9307 | 0.0 |
| 98 | 7.03 | 9.1 | 0.214 | 0.3627 | 0.1 |
| 99 | 7.14 | 9.1 | 0.242 | 0.3822 | 0.1 |
| 100 | 7.24 | 9.1 | 0.132 | 0.5375 | 0.0 |
| 101 | 7.53 | 9.0 | 0.086 | the rule fails | 0.0 |
| 102 | 7.68 | 8.9 | 0.068 | the rule fails | 0.0 |
| 103 | 7.74 | 8.9 | 0.239 | 0.4952 | 0.1 |
| 104 | 7.95 | 8.9 | 0.188 | 0.6674 | 0.0 |
| 105 | 8.46 | 8.7 | 0.173 | 0.7457 | 0.0 |
| 106 | 8.55 | 8.7 | 0.301 | 0.5172 | 0.1 |
| 107 | 8.66 | 8.7 | 0.184 | 0.8977 | 0.0 |
| 108 | 8.83 | 8.6 | 0.659 | 0.4212 | 0.8 |

The heat capacity comes to 1.07 MJ/(m³ K), and the last column to 0.0345 W/(m K). The mean mode moves at 0.15 km/s and has a width of 0.22 THz, against a mean spacing between branches of 9.08/108 = 0.084 THz. Weighted by the particle conductivity, the median speed is 0.98 km/s, the median lifetime 5.1 ps and the median mean free path 5.4 nm.

#### The conductivity

Conductivities are in W/(m K). x, y and z are the Cartesian axes in which the conventional cell's unit vectors are a = (1.000, 0.003, 0.000), b = (−0.238, 0.971, −0.001), c = (0.000, −0.001, 1.000).

| T (K) | xx | yy | zz | yz | xz | xy | Mean as particles | Mean between branches | Mean in total | Width ÷ frequency, capped at 100%, mean by heat capacity |
| --- | --- | --- | --- | --- | --- | --- | --- | --- | --- | --- |
| 50 | 0.341 | 0.291 | 0.246 | 0.002 | 0.001 | −0.036 | 0.209 | 0.083 | 0.293 | 1.9% |
| 100 | 0.232 | 0.207 | 0.188 | 0.001 | 0.000 | −0.012 | 0.101 | 0.108 | 0.209 | 3.8% |
| 150 | 0.199 | 0.181 | 0.170 | 0.001 | 0.000 | −0.006 | 0.068 | 0.115 | 0.183 | 5.5% |
| 200 | 0.182 | 0.167 | 0.159 | 0.001 | 0.000 | −0.004 | 0.051 | 0.118 | 0.169 | 7.2% |
| 300 | 0.164 | 0.152 | 0.147 | 0.000 | 0.000 | −0.003 | 0.034 | 0.120 | 0.154 | 10.7% |
| 400 | 0.154 | 0.144 | 0.139 | 0.000 | 0.000 | −0.004 | 0.026 | 0.120 | 0.146 | 14.2% |
| 500 | 0.148 | 0.138 | 0.134 | 0.000 | 0.000 | −0.005 | 0.021 | 0.119 | 0.140 | 17.7% |
| 600 | 0.143 | 0.134 | 0.129 | 0.000 | 0.000 | −0.005 | 0.017 | 0.118 | 0.136 | 21.3% |
| 750 | 0.138 | 0.129 | 0.124 | 0.000 | 0.000 | −0.007 | 0.014 | 0.117 | 0.131 | 26.5% |
| 900 | 0.135 | 0.126 | 0.121 | 0.000 | 0.000 | −0.008 | 0.012 | 0.115 | 0.127 | 31.8% |

At 300 K the principal values are 0.147, 0.151 and 0.165, and the terms between branches give 78% of the mean. From 300 to 600 K the mean goes as T to the power −0.19, where particles with a classical heat capacity would give −1. The value at 50 K hangs on few modes, and is the least sure.

With the heat capacity C, the mean conductivity gives the diffusivity κ/C, which sets how fast a change of temperature spreads, and the effusivity √(κC), which sets how much heat a surface takes up.

| T (K) | κ (W/(m K)) | C (MJ/(m³ K)) | Diffusivity (mm²/s) | Effusivity (W √s/(m² K)) |
| --- | --- | --- | --- | --- |
| 100 | 0.209 | 0.957 | 0.219 | 450 |
| 300 | 0.154 | 1.07 | 0.144 | 410 |
| 600 | 0.136 | 1.09 | 0.125 | 380 |

#### Which phonons carry it

| Frequency (THz) | Particle conductivity at 300 K (mW/(m K)) |
| --- | --- |
| 0.00 to 0.46 | 23.1 |
| 0.46 to 0.91 | 5.4 |
| 0.91 to 1.37 | 1.9 |
| 1.37 to 1.82 | 1.2 |
| 1.82 to 2.28 | 0.8 |
| 2.28 to 2.73 | 0.4 |
| 2.73 to 3.19 | 0.0 |
| 3.19 to 3.64 | 0.1 |
| 3.64 to 4.10 | 0.0 |
| 4.10 to 4.55 | 0.1 |
| 4.55 to 5.01 | 0.0 |
| 5.01 to 5.46 | 0.0 |
| 5.46 to 5.92 | 0.0 |
| 5.92 to 6.37 | 0.0 |
| 6.37 to 6.83 | 0.0 |
| 6.83 to 7.28 | 0.2 |
| 7.28 to 7.74 | 0.0 |
| 7.74 to 8.19 | 0.1 |
| 8.19 to 8.65 | 0.1 |
| 8.65 to 9.10 | 0.9 |

| Mean free path up to (nm) | Share of the particle conductivity |
| --- | --- |
| 0.060 | 0.6% |
| 0.12 | 4.1% |
| 0.24 | 12.8% |
| 0.48 | 21.2% |
| 0.96 | 27.3% |
| 1.9 | 33.6% |
| 3.9 | 42.0% |
| 7.7 | 58.1% |
| 15 | 89.7% |

Walls a distance L apart add a rate of about v/L to each mode. This is the mean conductivity with them, taking the terms between branches as unchanged, beside that of an isotopically pure crystal.

| T (K) | Large crystal | L = 10 nm | L = 30 nm | L = 100 nm | L = 1,000 nm | No isotopes |
| --- | --- | --- | --- | --- | --- | --- |
| 100 | 0.209 | 0.155 | 0.175 | 0.193 | 0.207 | 0.211 |
| 300 | 0.154 | 0.143 | 0.149 | 0.152 | 0.154 | 0.155 |
| 600 | 0.136 | 0.132 | 0.134 | 0.135 | 0.136 | 0.136 |

#### Convergence

At 300 K, as means over directions in W/(m K):

| Run | Wave vectors | Range of the constants (Å) | As particles | Between branches | Total |
| --- | --- | --- | --- | --- | --- |
| Main | 144 | 6.63 | 0.034 | 0.120 | 0.154 |
| Coarser mesh | 48 | 6.63 | 0.026 | 0.120 | 0.146 |
| Coarser mesh and shorter range | 48 | 5.43 | 0.027 | 0.120 | 0.147 |

The bar below also uses the test against r²SCAN+rVV10 that was made for the thermal expansion, in which the potential's harmonic forces were 0.97 times DFT's, and its anharmonic ones 1.01 times.

The runs' differences give an error bar on the mean at 300 K. Where the finer mesh gives more, what a mesh misses is taken to go as its spacing. The particle part goes as the harmonic constants to the power 3.5, over the square of the cubic ones, and the coherence roughly as the root of the harmonic ones. Scaling each set to match DFT's forces gives the last two rows.

| Source | Arithmetic | Change (W/(m K)) |
| --- | --- | --- |
| Mesh, carried on to an endless one | (0.154 − 0.146)/(∛(144/48) − 1) | 0.018 |
| Range of the constants | 0.147 − 0.146 | 0.001 |
| The potential against DFT, in the particle part | 0.034 × (1.01²/0.97^3.5 − 1) | 0.005 |
| The potential against DFT, in the coherence | 0.120 × (1/√0.97 − 1) | 0.002 |

The root of the sum of their squares is 0.019 W/(m K).

A finite mesh misses the longest sound waves, and relaxation times treat collisions that keep the crystal momentum as if they resisted the flow. Both tend to make the value too low, and leaving out four-phonon scattering and defects makes it too high.

### The polymorph's values

| T (K) | Mean over directions (W/(m K)) | Share from coherence between branches | Spread among orderings |
| --- | --- | --- | --- |
| 100 | 0.206 | 53% | 0.0022 |
| 200 | 0.167 | 71% | 0.0012 |
| 300 | 0.153 | 78% | 0.00083 |
| 600 | 0.135 | 88% | 0.00045 |
| 900 | 0.126 | 91% | 0.00036 |

At 300 K the mean is 0.153 ± 0.017 W/(m K). That bar is the mean's alone, and covers the mesh and the range of the third-order constants, and the potential's difference from DFT. It doesn't cover the harmonic supercell's size, four-phonon scattering, the shift of frequencies with temperature or defects, which may matter more.

At 300 K ordering F1-1 conducts 0.159, 0.145 and 0.152 W/(m K) along its conventional axes a, b and c. Half of its particle part comes from mean free paths under 4.3 nm, and grains of 30 nm would bring the average over the orderings down to 0.148 W/(m K).

The error bar is the weighted mean of the orderings' own, which are 0.016 for ordering F1-1 and 0.019 for ordering F1-2. The formula for the coherence counts beating within one layer, chain or molecular unit as flow, even where no force joins that unit to the next. So it can overstate the conductivity across weak bonds, and with it the mean, which the bar doesn't cover. In ordering F1-1 the modes' widths at 300 K average 12% of their frequencies, counting none as over 100%, and modes wider than their frequency hold 0.0% of the heat capacity. The theory takes the widths to be small, so the value is far rougher than its bar. In ordering F1-2 the modes' widths at 300 K average 11% of their frequencies, counting none as over 100%, and modes wider than their frequency hold 0.0% of the heat capacity. The theory takes the widths to be small, so the value is far rougher than its bar. For these phonons DFT's structure of ordering F1-2 was relaxed afresh in the learned potential, which changed it by −2.6% in volume and up to 0.49 Å in an atom's place. The phonons are those of the result, which can differ from the search's structure too. In ordering F1-1 43% of the rms force at 300 K isn't harmonic, so its values at that temperature and above are rough. In ordering F1-2 43% of the rms force at 300 K isn't harmonic, so its values at that temperature and above are rough. No separate long-range electric term is added to the phonons, so the splitting of longitudinal from transverse optical modes is missing at Γ and rough near it. The values are for a perfect crystal, and assume that the phase survives at each temperature.

The terms between branches here have Lorentzian lines, which overstate the pairs of modes that lie far apart in frequency. A rough test took the modes as damped oscillators instead, with 16 wave vectors, a small supercell and the widths found before. At 300 K it lowers the mean conductivity of ordering F1-1 by 5%, or 6% in the worst direction. So the values with Lorentzians are probably too high by about that much, which their bars don't cover.

Further known sources of error: the Lorentzian lines, which overstate the terms between branches.

## Local structure and the atoms' vibrations of polymorph F1

The phonons here are calculated in the learned interatomic potential that was used for the structure search.

Total scattering and X-ray absorption fine structure see distances between atoms, blurred by vibration. Neighbours tend to move together, so the blur is less than their separate motions would give. For two atoms joined by the unit vector d, the mean square relative displacement is σ² = d·U₁·d + d·U₂·d − 2⟨(d·u₁)(d·u₂)⟩, where U is an atom's own mean square displacement and the last term is summed over all the phonons with their phases.

Polymorph F1 is an ensemble of orderings. This covers ordering F1-1 (P2, 36 atoms) and ordering F1-2 (P1, 36 atoms), which stand for 72% and 27% of its weight at 300 K, each for itself and for any uncalculated orderings that are assigned to it.

### Ordering F1-1

The phonons are the learned potential's, from a supercell of 1224 atoms and a mesh of 8×8×6 wave vectors. Distances are those of its static structure, with no thermal expansion.

#### Near contacts

Each row is a set of contacts that symmetry makes equal, in the first shell of its two elements. Two elements are listed if their shortest distance is within 1.25 times the larger of their nearest-neighbour distances. A shell ends at the widest gap in their distances that begins within 1.35 times the shortest. σ² is in Å². The last column is the share of the two atoms' separate motion at 300 K that their moving together removes.

| Pair | Length (Å) | In the primitive cell | σ² at 20 K | σ² at 100 K | σ² at 200 K | σ² at 300 K | σ² at 450 K | σ² at 600 K | Correlation |
| --- | --- | --- | --- | --- | --- | --- | --- | --- | --- |
| Rb–Mg | 4.583 | 2 | 0.0077 | 0.0165 | 0.0302 | 0.0444 | 0.0660 | 0.0877 | 33% |
| Rb–Mg | 4.626 | 2 | 0.0080 | 0.0174 | 0.0320 | 0.0471 | 0.0700 | 0.0931 | 31% |
| Rb–Mg | 4.641 | 2 | 0.0072 | 0.0149 | 0.0272 | 0.0399 | 0.0593 | 0.0788 | 33% |
| Rb–Mg | 4.665 | 2 | 0.0074 | 0.0159 | 0.0290 | 0.0427 | 0.0634 | 0.0843 | 31% |
| Mg–I | 2.683 | 2 | 0.0031 | 0.0034 | 0.0046 | 0.0061 | 0.0086 | 0.0112 | 89% |
| Mg–I | 2.694 | 2 | 0.0032 | 0.0036 | 0.0049 | 0.0066 | 0.0093 | 0.0122 | 86% |
| Mg–I | 2.697 | 2 | 0.0033 | 0.0037 | 0.0050 | 0.0067 | 0.0095 | 0.0124 | 86% |
| Mg–I | 2.706 | 2 | 0.0033 | 0.0037 | 0.0050 | 0.0068 | 0.0096 | 0.0126 | 85% |
| Mg–I | 2.722 | 2 | 0.0034 | 0.0039 | 0.0054 | 0.0073 | 0.0104 | 0.0136 | 85% |
| Mg–I | 2.725 | 2 | 0.0035 | 0.0039 | 0.0054 | 0.0074 | 0.0106 | 0.0138 | 86% |
| Mg–I | 2.728 | 2 | 0.0035 | 0.0039 | 0.0054 | 0.0074 | 0.0106 | 0.0139 | 84% |
| Mg–I | 2.737 | 2 | 0.0036 | 0.0041 | 0.0058 | 0.0080 | 0.0114 | 0.0150 | 85% |
| Rb–I | 3.726 | 2 | 0.0054 | 0.0132 | 0.0253 | 0.0376 | 0.0561 | 0.0747 | 63% |
| Rb–I | 3.746 | 2 | 0.0055 | 0.0135 | 0.0259 | 0.0385 | 0.0576 | 0.0767 | 53% |
| Rb–I | 3.804 | 2 | 0.0061 | 0.0157 | 0.0303 | 0.0452 | 0.0675 | 0.0899 | 46% |
| Rb–I | 3.808 | 2 | 0.0060 | 0.0157 | 0.0302 | 0.0450 | 0.0673 | 0.0897 | 47% |
| Rb–I | 3.823 | 2 | 0.0062 | 0.0165 | 0.0319 | 0.0475 | 0.0711 | 0.0947 | 44% |
| Rb–I | 3.840 | 2 | 0.0065 | 0.0180 | 0.0348 | 0.0518 | 0.0775 | 0.1033 | 46% |
| Rb–I | 3.866 | 2 | 0.0072 | 0.0206 | 0.0400 | 0.0597 | 0.0893 | 0.1189 | 43% |
| Rb–I | 3.916 | 2 | 0.0071 | 0.0203 | 0.0394 | 0.0587 | 0.0878 | 0.1170 | 31% |
| Rb–I | 4.066 | 2 | 0.0158 | 0.0622 | 0.1232 | 0.1845 | 0.2765 | 0.3685 | −17% |
| Rb–I | 4.186 | 2 | 0.0204 | 0.0854 | 0.1696 | 0.2541 | 0.3809 | 0.5078 | −30% |
| Hg–I | 2.696 | 2 | 0.0014 | 0.0019 | 0.0031 | 0.0045 | 0.0066 | 0.0087 | 89% |
| Hg–I | 3.457 | 2 | 0.0054 | 0.0168 | 0.0329 | 0.0491 | 0.0735 | 0.0979 | 34% |
| Hg–I | 3.537 | 2 | 0.0055 | 0.0173 | 0.0339 | 0.0507 | 0.0758 | 0.1010 | 33% |
| Hg–I | 3.558 | 2 | 0.0068 | 0.0234 | 0.0461 | 0.0690 | 0.1033 | 0.1377 | 18% |
| Hg–I | 3.624 | 2 | 0.0063 | 0.0210 | 0.0412 | 0.0616 | 0.0922 | 0.1229 | 27% |
| Tl–I | 3.328 | 2 | 0.0042 | 0.0120 | 0.0233 | 0.0347 | 0.0519 | 0.0691 | 52% |
| Tl–I | 3.382 | 2 | 0.0050 | 0.0156 | 0.0303 | 0.0453 | 0.0678 | 0.0904 | 44% |
| Tl–I | 3.429 | 2 | 0.0038 | 0.0101 | 0.0194 | 0.0288 | 0.0431 | 0.0574 | 51% |
| Tl–I | 3.450 | 2 | 0.0059 | 0.0198 | 0.0388 | 0.0580 | 0.0868 | 0.1157 | 35% |
| Tl–I | 3.453 | 2 | 0.0037 | 0.0096 | 0.0185 | 0.0275 | 0.0411 | 0.0547 | 48% |
| Tl–I | 3.465 | 2 | 0.0038 | 0.0102 | 0.0197 | 0.0294 | 0.0440 | 0.0586 | 48% |
| Tl–I | 3.475 | 2 | 0.0038 | 0.0104 | 0.0200 | 0.0297 | 0.0444 | 0.0592 | 47% |
| Tl–I | 3.487 | 2 | 0.0040 | 0.0111 | 0.0214 | 0.0319 | 0.0477 | 0.0635 | 47% |
| Tl–I | 3.497 | 2 | 0.0046 | 0.0133 | 0.0259 | 0.0387 | 0.0579 | 0.0771 | 54% |
| Tl–I | 3.533 | 2 | 0.0041 | 0.0116 | 0.0225 | 0.0335 | 0.0502 | 0.0668 | 42% |
| Tl–I | 3.548 | 2 | 0.0049 | 0.0144 | 0.0280 | 0.0418 | 0.0625 | 0.0833 | 46% |
| Tl–I | 3.582 | 2 | 0.0051 | 0.0159 | 0.0311 | 0.0464 | 0.0695 | 0.0926 | 39% |
| Tl–I | 3.595 | 2 | 0.0051 | 0.0154 | 0.0300 | 0.0447 | 0.0669 | 0.0892 | 36% |
| Tl–I | 3.600 | 2 | 0.0065 | 0.0225 | 0.0442 | 0.0661 | 0.0990 | 0.1320 | 22% |
| Tl–I | 3.603 | 2 | 0.0052 | 0.0159 | 0.0310 | 0.0463 | 0.0693 | 0.0923 | 35% |
| Tl–I | 3.605 | 2 | 0.0054 | 0.0169 | 0.0331 | 0.0494 | 0.0739 | 0.0985 | 33% |
| Tl–I | 3.608 | 2 | 0.0051 | 0.0156 | 0.0304 | 0.0454 | 0.0680 | 0.0905 | 37% |
| Tl–I | 3.610 | 2 | 0.0051 | 0.0153 | 0.0299 | 0.0446 | 0.0668 | 0.0890 | 37% |
| Tl–I | 3.611 | 2 | 0.0050 | 0.0151 | 0.0295 | 0.0440 | 0.0658 | 0.0877 | 38% |
| Tl–I | 3.637 | 2 | 0.0060 | 0.0192 | 0.0377 | 0.0563 | 0.0843 | 0.1123 | 39% |
| Tl–I | 3.644 | 2 | 0.0064 | 0.0217 | 0.0427 | 0.0638 | 0.0956 | 0.1274 | 27% |
| Tl–I | 3.649 | 2 | 0.0047 | 0.0143 | 0.0278 | 0.0415 | 0.0621 | 0.0827 | 34% |
| Tl–I | 3.655 | 2 | 0.0055 | 0.0175 | 0.0343 | 0.0513 | 0.0768 | 0.1023 | 28% |
| Tl–I | 3.658 | 2 | 0.0056 | 0.0178 | 0.0349 | 0.0521 | 0.0780 | 0.1040 | 31% |
| Tl–I | 3.663 | 2 | 0.0061 | 0.0201 | 0.0394 | 0.0589 | 0.0882 | 0.1175 | 25% |
| Tl–I | 3.668 | 2 | 0.0068 | 0.0233 | 0.0458 | 0.0685 | 0.1026 | 0.1367 | 31% |
| Tl–I | 3.699 | 2 | 0.0077 | 0.0276 | 0.0544 | 0.0814 | 0.1220 | 0.1626 | 21% |
| Tl–I | 3.703 | 2 | 0.0069 | 0.0235 | 0.0463 | 0.0692 | 0.1036 | 0.1381 | 30% |
| Tl–I | 3.704 | 2 | 0.0057 | 0.0183 | 0.0359 | 0.0536 | 0.0803 | 0.1069 | 27% |
| Tl–I | 3.810 | 2 | 0.0075 | 0.0271 | 0.0534 | 0.0798 | 0.1196 | 0.1594 | 6% |
| Tl–I | 3.813 | 2 | 0.0077 | 0.0281 | 0.0554 | 0.0828 | 0.1241 | 0.1654 | 9% |
| Tl–I | 3.904 | 2 | 0.0080 | 0.0292 | 0.0577 | 0.0863 | 0.1293 | 0.1724 | 0% |
| Tl–I | 4.270 | 2 | 0.0090 | 0.0358 | 0.0709 | 0.1062 | 0.1592 | 0.2122 | 0% |
| Hg–Hg | 2.573 | 1 | 0.0010 | 0.0012 | 0.0019 | 0.0027 | 0.0040 | 0.0053 | 93% |
| Tl–Tl | 3.669 | 1 | 0.0039 | 0.0119 | 0.0231 | 0.0345 | 0.0517 | 0.0689 | 45% |
| Tl–Tl | 3.695 | 1 | 0.0040 | 0.0122 | 0.0238 | 0.0355 | 0.0531 | 0.0708 | 47% |
| Tl–Tl | 3.728 | 1 | 0.0042 | 0.0130 | 0.0254 | 0.0380 | 0.0569 | 0.0758 | 44% |

Where a shell is narrow, a measurement sees its thermal σ² and the static variance of its lengths added together. By kind, and split at any gap of over 0.2 Å, these are:

| Pair | Contacts in the primitive cell | Mean length (Å) | Static variance (Å²) | Thermal σ² at 20 K (Å²) | At 300 K | Range of lengths (Å) | Range of σ² at 300 K |
| --- | --- | --- | --- | --- | --- | --- | --- |
| Rb–Mg | 8 | 4.629 | 0.0009 | 0.0076 | 0.0435 | 4.583 to 4.665 | 0.0399 to 0.0471 |
| Mg–I | 16 | 2.712 | 0.0003 | 0.0034 | 0.0070 | 2.683 to 2.737 | 0.0061 to 0.0080 |
| Rb–I | 20 | 3.878 | 0.0187 | 0.0086 | 0.0823 | 3.726 to 4.186 | 0.0376 to 0.2541 |
| Hg–I from 2.70 Å | 2 | 2.696 | 0.0000 | 0.0014 | 0.0045 | 2.696 to 2.696 | 0.0045 to 0.0045 |
| Hg–I from 3.46 Å | 8 | 3.544 | 0.0036 | 0.0060 | 0.0576 | 3.457 to 3.624 | 0.0491 to 0.0690 |
| Tl–I from 3.33 Å | 64 | 3.596 | 0.0154 | 0.0055 | 0.0510 | 3.328 to 3.904 | 0.0275 to 0.0863 |
| Tl–I from 4.27 Å | 2 | 4.270 | 0.0000 | 0.0090 | 0.1062 | 4.270 to 4.270 | 0.1062 to 0.1062 |
| Hg–Hg | 1 | 2.573 | 0.0000 | 0.0010 | 0.0027 | 2.573 to 2.573 | 0.0027 to 0.0027 |
| Tl–Tl | 3 | 3.697 | 0.0006 | 0.0040 | 0.0360 | 3.669 to 3.728 | 0.0345 to 0.0380 |

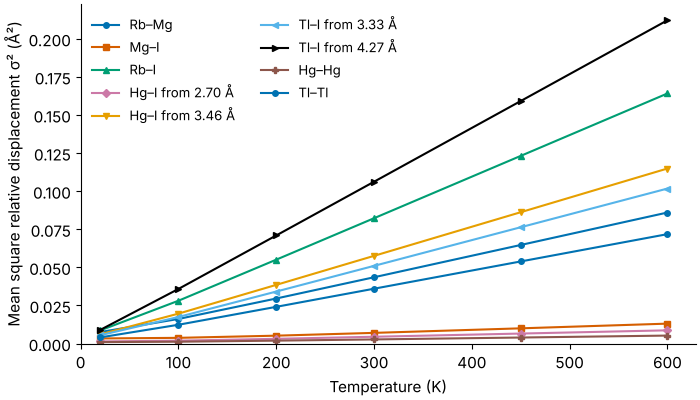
The mean σ² of each kind of near contact in ordering F1-1. A stiff bond has a small value that rises slowly.

#### Pair distribution

Every pair within 13.5 Å adds a Gaussian of variance σ² at its distance. With ρᵢⱼ(r) the pairs of two elements per Å and per atom, each counted from both of its atoms, ρ the atoms per Å³ and w an element's weight, G(r) = Σ wᵢ·wⱼ·ρᵢⱼ(r)/(⟨w⟩²·r) − 4πr·ρ. Here ρ = 1/37.713. For X-rays w is taken as the atomic number, and for neutrons it is the natural element's scattering length in pymatgen's table. At 300 K, in 1/Å²:

| r (Å) | X-rays | neutrons |
| --- | --- | --- |
| 1.20 | −0.40 | −0.40 |
| 1.30 | −0.43 | −0.43 |
| 1.40 | −0.47 | −0.47 |
| 1.50 | −0.50 | −0.50 |
| 1.60 | −0.53 | −0.53 |
| 1.70 | −0.57 | −0.57 |
| 1.80 | −0.60 | −0.60 |
| 1.90 | −0.63 | −0.63 |
| 2.00 | −0.67 | −0.67 |
| 2.10 | −0.70 | −0.70 |
| 2.20 | −0.73 | −0.73 |
| 2.30 | −0.77 | −0.77 |
| 2.40 | −0.80 | −0.80 |
| 2.50 | −0.68 | −0.54 |
| 2.60 | −0.30 | 0.26 |
| 2.70 | −0.22 | 0.51 |
| 2.80 | −0.64 | −0.25 |
| 2.90 | −0.88 | −0.83 |
| 3.00 | −0.84 | −0.86 |
| 3.10 | −0.63 | −0.70 |
| 3.20 | −0.21 | −0.36 |
| 3.30 | 0.44 | 0.16 |
| 3.40 | 1.13 | 0.72 |
| 3.50 | 1.61 | 1.13 |
| 3.60 | 1.68 | 1.22 |
| 3.70 | 1.38 | 1.00 |
| 3.80 | 0.95 | 0.65 |
| 3.90 | 0.61 | 0.33 |
| 4.00 | 0.49 | 0.20 |
| 4.10 | 0.51 | 0.21 |
| 4.20 | 0.49 | 0.31 |
| 4.30 | 0.40 | 0.44 |
| 4.40 | 0.35 | 0.64 |
| 4.50 | 0.37 | 0.83 |
| 4.60 | 0.37 | 0.88 |
| 4.70 | 0.27 | 0.69 |
| 4.80 | 0.06 | 0.33 |
| 4.90 | −0.21 | −0.09 |
| 5.00 | −0.48 | −0.46 |
| 5.10 | −0.71 | −0.72 |
| 5.20 | −0.82 | −0.82 |
| 5.30 | −0.94 | −0.93 |
| 5.40 | −1.13 | −1.11 |
| 5.50 | −1.20 | −1.20 |
| 5.60 | −1.18 | −1.19 |
| 5.70 | −1.11 | −1.12 |
| 5.80 | −0.99 | −0.97 |
| 5.90 | −0.85 | −0.74 |
| 6.00 | −0.69 | −0.44 |
| 6.10 | −0.49 | −0.14 |
| 6.20 | −0.24 | 0.14 |
| 6.30 | 0.10 | 0.38 |
| 6.40 | 0.51 | 0.64 |
| 6.50 | 0.96 | 0.91 |
| 6.60 | 1.35 | 1.15 |
| 6.70 | 1.59 | 1.28 |
| 6.80 | 1.62 | 1.27 |
| 6.90 | 1.45 | 1.11 |
| 7.00 | 1.14 | 0.82 |
| 7.10 | 0.76 | 0.47 |
| 7.20 | 0.39 | 0.13 |
| 7.30 | 0.08 | −0.14 |
| 7.40 | −0.16 | −0.33 |
| 7.50 | −0.33 | −0.42 |
| 7.60 | −0.46 | −0.45 |
| 7.70 | −0.58 | −0.45 |
| 7.80 | −0.70 | −0.46 |
| 7.90 | −0.78 | −0.47 |
| 8.00 | −0.78 | −0.48 |

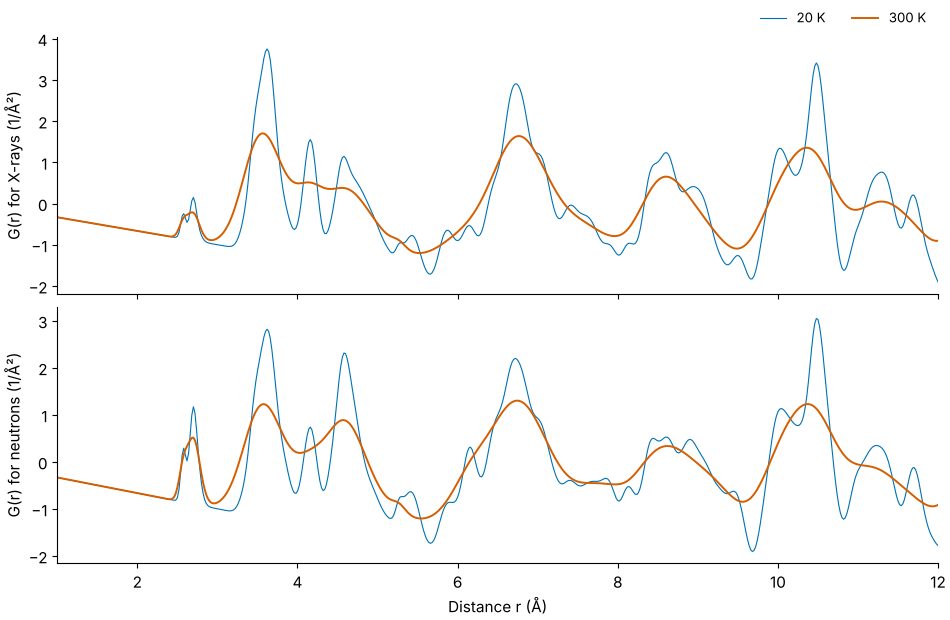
The reduced pair distribution function of ordering F1-1 at 20 and 300 K, weighted for X-rays and for neutrons. The peaks' widths come from harmonic vibration alone, with no instrument's blur.

#### Kinetic energies and isotopes

An atom's kinetic energy K is half of its share of every mode's energy, and its mean force constant is its mass times its mean square angular frequency. K exceeds the classical 3kT/2 by an amount that, when hot, goes as the force constant over the mass, so among one element's sites the stiffest draws the heavy isotopes most. Modes too soft to count elsewhere are given their classical energy here. For a nominal isotope one unit heavier than the element's mean mass m, whether or not it has one, ln β = (K/kT − 3/2)/(m + 1), to first order in the mass. For the first site below at 300 K that is (43.185/25.852 − 1.5)/(24.30 + 1) = 6.74×10⁻³. Between two phases at equilibrium the difference of their 1000 ln β is the vibrational part of the fractionation, per thousand. In the heaviest elements the nucleus's size matters more.

| Element | Atoms | Nearest neighbour (Å) | K at 20 K (meV) | K at 300 K | K at 600 K | Force constant (N/m) | 1000 ln β at 300 K | At 600 K |
| --- | --- | --- | --- | --- | --- | --- | --- | --- |
| Mg | 2 | 2.683 | 22.022 | 43.185 | 79.803 | 87 | 6.74 | 1.72 |
| Mg | 2 | 2.694 | 22.024 | 43.172 | 79.796 | 87 | 6.72 | 1.71 |
| Rb | 1 | 3.804 | 5.246 | 39.009 | 77.671 | 16 | 0.10 | 0.03 |
| Rb | 1 | 3.726 | 5.696 | 39.061 | 77.697 | 19 | 0.13 | 0.03 |
| I | 2 | 2.683 | 6.087 | 39.208 | 77.773 | 44 | 0.13 | 0.03 |
| I | 2 | 2.697 | 6.010 | 39.190 | 77.764 | 42 | 0.12 | 0.03 |
| I | 2 | 2.722 | 6.330 | 39.204 | 77.771 | 43 | 0.13 | 0.03 |
| I | 2 | 2.737 | 6.237 | 39.192 | 77.764 | 42 | 0.13 | 0.03 |
| I | 2 | 3.328 | 5.741 | 39.066 | 77.700 | 29 | 0.09 | 0.02 |
| I | 2 | 2.696 | 7.410 | 39.344 | 77.840 | 57 | 0.17 | 0.04 |
| I | 2 | 2.694 | 6.340 | 39.222 | 77.780 | 45 | 0.13 | 0.03 |
| I | 2 | 2.728 | 6.120 | 39.184 | 77.760 | 41 | 0.12 | 0.03 |
| I | 2 | 2.725 | 6.184 | 39.192 | 77.764 | 42 | 0.13 | 0.03 |
| I | 2 | 2.706 | 6.179 | 39.200 | 77.769 | 43 | 0.13 | 0.03 |
| Hg | 2 | 2.573 | 6.632 | 39.384 | 77.862 | 97 | 0.12 | 0.03 |
| Tl | 2 | 3.328 | 4.157 | 38.907 | 77.620 | 21 | 0.02 | 0.01 |
| Tl | 2 | 3.382 | 4.082 | 38.899 | 77.617 | 20 | 0.02 | 0.01 |
| Tl | 1 | 3.637 | 3.538 | 38.852 | 77.593 | 12 | 0.01 | 0.00 |
| Tl | 1 | 3.450 | 4.020 | 38.895 | 77.614 | 19 | 0.02 | 0.01 |
| Tl | 1 | 3.453 | 4.227 | 38.913 | 77.624 | 22 | 0.03 | 0.01 |
| Tl | 1 | 3.548 | 3.855 | 38.879 | 77.606 | 16 | 0.02 | 0.00 |

### Ordering F1-2

The phonons are the learned potential's, from a supercell of 1152 atoms and a mesh of 8×8×6 wave vectors. Distances are those of its static structure, with no thermal expansion.

#### Near contacts

Each row is a set of contacts that symmetry makes equal, in the first shell of its two elements. Two elements are listed if their shortest distance is within 1.25 times the larger of their nearest-neighbour distances. A shell ends at the widest gap in their distances that begins within 1.35 times the shortest. σ² is in Å². The last column is the share of the two atoms' separate motion at 300 K that their moving together removes.

| Pair | Length (Å) | In the primitive cell | σ² at 20 K | σ² at 100 K | σ² at 200 K | σ² at 300 K | σ² at 450 K | σ² at 600 K | Correlation |
| --- | --- | --- | --- | --- | --- | --- | --- | --- | --- |
| Rb–Mg | 4.509 | 1 | 0.0070 | 0.0141 | 0.0254 | 0.0373 | 0.0554 | 0.0736 | 35% |
| Rb–Mg | 4.525 | 1 | 0.0071 | 0.0146 | 0.0266 | 0.0390 | 0.0579 | 0.0770 | 35% |
| Rb–Mg | 4.531 | 1 | 0.0071 | 0.0146 | 0.0266 | 0.0390 | 0.0580 | 0.0771 | 34% |
| Rb–Mg | 4.547 | 1 | 0.0073 | 0.0154 | 0.0280 | 0.0412 | 0.0612 | 0.0814 | 33% |
| Rb–Mg | 4.606 | 1 | 0.0078 | 0.0168 | 0.0308 | 0.0454 | 0.0675 | 0.0897 | 32% |
| Rb–Mg | 4.620 | 1 | 0.0078 | 0.0168 | 0.0309 | 0.0455 | 0.0677 | 0.0899 | 32% |
| Rb–Mg | 4.647 | 1 | 0.0080 | 0.0178 | 0.0328 | 0.0483 | 0.0718 | 0.0955 | 30% |
| Rb–Mg | 4.661 | 1 | 0.0080 | 0.0177 | 0.0327 | 0.0482 | 0.0718 | 0.0954 | 30% |
| Mg–I | 2.685 | 1 | 0.0031 | 0.0034 | 0.0046 | 0.0061 | 0.0087 | 0.0113 | 89% |
| Mg–I | 2.685 | 1 | 0.0031 | 0.0034 | 0.0046 | 0.0061 | 0.0087 | 0.0113 | 89% |
| Mg–I | 2.692 | 1 | 0.0032 | 0.0036 | 0.0048 | 0.0065 | 0.0092 | 0.0121 | 86% |
| Mg–I | 2.698 | 1 | 0.0033 | 0.0036 | 0.0049 | 0.0066 | 0.0094 | 0.0123 | 86% |
| Mg–I | 2.698 | 1 | 0.0033 | 0.0036 | 0.0050 | 0.0067 | 0.0095 | 0.0124 | 86% |
| Mg–I | 2.699 | 1 | 0.0033 | 0.0037 | 0.0050 | 0.0068 | 0.0096 | 0.0126 | 86% |
| Mg–I | 2.708 | 1 | 0.0033 | 0.0037 | 0.0051 | 0.0068 | 0.0097 | 0.0127 | 85% |
| Mg–I | 2.709 | 1 | 0.0033 | 0.0037 | 0.0051 | 0.0069 | 0.0098 | 0.0128 | 85% |
| Mg–I | 2.713 | 1 | 0.0034 | 0.0038 | 0.0052 | 0.0070 | 0.0100 | 0.0131 | 85% |
| Mg–I | 2.716 | 1 | 0.0034 | 0.0038 | 0.0052 | 0.0071 | 0.0101 | 0.0132 | 86% |
| Mg–I | 2.721 | 1 | 0.0034 | 0.0038 | 0.0053 | 0.0072 | 0.0103 | 0.0134 | 85% |
| Mg–I | 2.726 | 1 | 0.0035 | 0.0039 | 0.0055 | 0.0074 | 0.0106 | 0.0139 | 86% |
| Mg–I | 2.727 | 1 | 0.0035 | 0.0040 | 0.0056 | 0.0076 | 0.0108 | 0.0142 | 85% |
| Mg–I | 2.730 | 1 | 0.0035 | 0.0039 | 0.0055 | 0.0075 | 0.0107 | 0.0140 | 84% |
| Mg–I | 2.732 | 1 | 0.0035 | 0.0040 | 0.0056 | 0.0076 | 0.0108 | 0.0142 | 84% |
| Mg–I | 2.739 | 1 | 0.0037 | 0.0041 | 0.0059 | 0.0080 | 0.0115 | 0.0151 | 85% |
| Rb–I | 3.733 | 1 | 0.0053 | 0.0125 | 0.0238 | 0.0353 | 0.0528 | 0.0703 | 49% |
| Rb–I | 3.737 | 1 | 0.0054 | 0.0129 | 0.0246 | 0.0366 | 0.0547 | 0.0729 | 49% |
| Rb–I | 3.743 | 1 | 0.0054 | 0.0132 | 0.0253 | 0.0376 | 0.0562 | 0.0748 | 49% |
| Rb–I | 3.752 | 1 | 0.0055 | 0.0135 | 0.0258 | 0.0383 | 0.0573 | 0.0763 | 48% |
| Rb–I | 3.767 | 1 | 0.0057 | 0.0142 | 0.0271 | 0.0404 | 0.0604 | 0.0804 | 44% |
| Rb–I | 3.783 | 1 | 0.0058 | 0.0147 | 0.0282 | 0.0419 | 0.0627 | 0.0835 | 43% |
| Rb–I | 3.786 | 1 | 0.0058 | 0.0148 | 0.0284 | 0.0423 | 0.0632 | 0.0842 | 44% |
| Rb–I | 3.807 | 1 | 0.0061 | 0.0159 | 0.0307 | 0.0457 | 0.0683 | 0.0910 | 39% |
| Rb–I | 3.824 | 1 | 0.0067 | 0.0185 | 0.0357 | 0.0533 | 0.0797 | 0.1062 | 43% |
| Rb–I | 3.839 | 1 | 0.0069 | 0.0192 | 0.0372 | 0.0555 | 0.0831 | 0.1107 | 45% |
| Rb–I | 3.860 | 1 | 0.0065 | 0.0177 | 0.0343 | 0.0511 | 0.0765 | 0.1019 | 33% |
| Rb–I | 3.862 | 1 | 0.0067 | 0.0183 | 0.0355 | 0.0529 | 0.0791 | 0.1053 | 38% |
| Rb–I | 3.871 | 1 | 0.0068 | 0.0188 | 0.0364 | 0.0543 | 0.0813 | 0.1083 | 36% |
| Rb–I | 3.872 | 1 | 0.0067 | 0.0183 | 0.0355 | 0.0530 | 0.0792 | 0.1055 | 32% |
| Rb–I | 3.873 | 1 | 0.0065 | 0.0177 | 0.0342 | 0.0510 | 0.0763 | 0.1016 | 35% |
| Rb–I | 3.904 | 1 | 0.0070 | 0.0199 | 0.0386 | 0.0576 | 0.0861 | 0.1147 | 28% |
| Rb–I | 3.906 | 1 | 0.0094 | 0.0310 | 0.0609 | 0.0911 | 0.1364 | 0.1817 | 21% |
| Rb–I | 4.127 | 1 | 0.0115 | 0.0414 | 0.0816 | 0.1221 | 0.1830 | 0.2439 | −12% |
| Rb–I | 4.186 | 1 | 0.0083 | 0.0276 | 0.0541 | 0.0808 | 0.1210 | 0.1612 | 4% |
| Rb–I | 4.278 | 1 | 0.0084 | 0.0281 | 0.0550 | 0.0821 | 0.1230 | 0.1639 | 2% |
| Hg–I | 2.699 | 1 | 0.0014 | 0.0019 | 0.0032 | 0.0045 | 0.0067 | 0.0088 | 89% |
| Hg–I | 2.706 | 1 | 0.0014 | 0.0020 | 0.0033 | 0.0047 | 0.0069 | 0.0092 | 88% |
| Hg–I | 3.472 | 1 | 0.0055 | 0.0172 | 0.0336 | 0.0503 | 0.0752 | 0.1003 | 32% |
| Hg–I | 3.506 | 1 | 0.0064 | 0.0213 | 0.0418 | 0.0625 | 0.0936 | 0.1247 | 23% |
| Hg–I | 3.522 | 1 | 0.0062 | 0.0205 | 0.0402 | 0.0600 | 0.0899 | 0.1198 | 23% |
| Hg–I | 3.533 | 1 | 0.0065 | 0.0216 | 0.0425 | 0.0635 | 0.0952 | 0.1268 | 26% |
| Hg–I | 3.536 | 1 | 0.0056 | 0.0177 | 0.0346 | 0.0516 | 0.0773 | 0.1030 | 31% |
| Hg–I | 3.572 | 1 | 0.0059 | 0.0188 | 0.0368 | 0.0550 | 0.0824 | 0.1098 | 29% |
| Hg–I | 3.583 | 1 | 0.0060 | 0.0196 | 0.0384 | 0.0574 | 0.0860 | 0.1146 | 29% |
| Hg–I | 3.587 | 1 | 0.0064 | 0.0210 | 0.0413 | 0.0617 | 0.0924 | 0.1232 | 28% |
| Tl–I | 3.316 | 1 | 0.0039 | 0.0104 | 0.0201 | 0.0300 | 0.0448 | 0.0597 | 54% |
| Tl–I | 3.334 | 1 | 0.0040 | 0.0110 | 0.0212 | 0.0316 | 0.0473 | 0.0630 | 52% |
| Tl–I | 3.350 | 1 | 0.0045 | 0.0135 | 0.0262 | 0.0391 | 0.0586 | 0.0780 | 49% |
| Tl–I | 3.391 | 1 | 0.0048 | 0.0146 | 0.0284 | 0.0424 | 0.0634 | 0.0844 | 45% |
| Tl–I | 3.405 | 1 | 0.0053 | 0.0168 | 0.0329 | 0.0492 | 0.0736 | 0.0981 | 41% |
| Tl–I | 3.430 | 1 | 0.0036 | 0.0095 | 0.0182 | 0.0271 | 0.0405 | 0.0540 | 50% |
| Tl–I | 3.448 | 1 | 0.0037 | 0.0099 | 0.0191 | 0.0284 | 0.0425 | 0.0566 | 51% |
| Tl–I | 3.464 | 1 | 0.0039 | 0.0108 | 0.0209 | 0.0311 | 0.0465 | 0.0619 | 47% |
| Tl–I | 3.466 | 1 | 0.0038 | 0.0101 | 0.0195 | 0.0290 | 0.0434 | 0.0578 | 48% |
| Tl–I | 3.466 | 1 | 0.0039 | 0.0105 | 0.0203 | 0.0302 | 0.0451 | 0.0601 | 47% |
| Tl–I | 3.474 | 1 | 0.0038 | 0.0102 | 0.0196 | 0.0292 | 0.0437 | 0.0582 | 46% |
| Tl–I | 3.475 | 1 | 0.0038 | 0.0102 | 0.0197 | 0.0293 | 0.0438 | 0.0584 | 49% |
| Tl–I | 3.479 | 1 | 0.0039 | 0.0108 | 0.0208 | 0.0309 | 0.0462 | 0.0616 | 44% |
| Tl–I | 3.484 | 1 | 0.0039 | 0.0104 | 0.0201 | 0.0300 | 0.0448 | 0.0597 | 46% |
| Tl–I | 3.501 | 1 | 0.0040 | 0.0110 | 0.0212 | 0.0315 | 0.0471 | 0.0628 | 44% |
| Tl–I | 3.505 | 1 | 0.0048 | 0.0143 | 0.0277 | 0.0414 | 0.0619 | 0.0825 | 53% |
| Tl–I | 3.513 | 1 | 0.0048 | 0.0141 | 0.0274 | 0.0409 | 0.0613 | 0.0816 | 57% |
| Tl–I | 3.513 | 1 | 0.0040 | 0.0111 | 0.0215 | 0.0320 | 0.0478 | 0.0637 | 44% |
| Tl–I | 3.515 | 1 | 0.0049 | 0.0147 | 0.0286 | 0.0427 | 0.0640 | 0.0852 | 51% |
| Tl–I | 3.527 | 1 | 0.0066 | 0.0228 | 0.0448 | 0.0670 | 0.1004 | 0.1338 | 26% |
| Tl–I | 3.529 | 1 | 0.0041 | 0.0114 | 0.0220 | 0.0328 | 0.0490 | 0.0653 | 42% |
| Tl–I | 3.546 | 1 | 0.0058 | 0.0191 | 0.0374 | 0.0559 | 0.0837 | 0.1116 | 29% |
| Tl–I | 3.550 | 1 | 0.0052 | 0.0158 | 0.0308 | 0.0459 | 0.0687 | 0.0916 | 42% |
| Tl–I | 3.568 | 1 | 0.0051 | 0.0155 | 0.0303 | 0.0453 | 0.0678 | 0.0903 | 46% |
| Tl–I | 3.575 | 1 | 0.0106 | 0.0424 | 0.0840 | 0.1258 | 0.1886 | 0.2514 | 9% |
| Tl–I | 3.579 | 1 | 0.0051 | 0.0155 | 0.0302 | 0.0451 | 0.0676 | 0.0900 | 38% |
| Tl–I | 3.580 | 1 | 0.0051 | 0.0154 | 0.0300 | 0.0448 | 0.0671 | 0.0893 | 41% |
| Tl–I | 3.585 | 1 | 0.0050 | 0.0152 | 0.0296 | 0.0441 | 0.0661 | 0.0880 | 44% |
| Tl–I | 3.588 | 1 | 0.0043 | 0.0123 | 0.0238 | 0.0354 | 0.0530 | 0.0706 | 42% |
| Tl–I | 3.589 | 1 | 0.0050 | 0.0151 | 0.0294 | 0.0438 | 0.0656 | 0.0874 | 37% |
| Tl–I | 3.594 | 1 | 0.0053 | 0.0165 | 0.0322 | 0.0481 | 0.0721 | 0.0960 | 38% |
| Tl–I | 3.598 | 1 | 0.0054 | 0.0167 | 0.0326 | 0.0487 | 0.0729 | 0.0971 | 44% |
| Tl–I | 3.601 | 1 | 0.0053 | 0.0162 | 0.0317 | 0.0474 | 0.0709 | 0.0945 | 42% |
| Tl–I | 3.601 | 1 | 0.0050 | 0.0150 | 0.0292 | 0.0435 | 0.0652 | 0.0868 | 38% |
| Tl–I | 3.602 | 1 | 0.0050 | 0.0152 | 0.0296 | 0.0441 | 0.0660 | 0.0880 | 38% |
| Tl–I | 3.607 | 1 | 0.0054 | 0.0170 | 0.0331 | 0.0495 | 0.0741 | 0.0987 | 36% |
| Tl–I | 3.608 | 1 | 0.0051 | 0.0156 | 0.0305 | 0.0455 | 0.0681 | 0.0907 | 37% |
| Tl–I | 3.613 | 1 | 0.0057 | 0.0184 | 0.0359 | 0.0537 | 0.0804 | 0.1071 | 32% |
| Tl–I | 3.614 | 1 | 0.0059 | 0.0194 | 0.0379 | 0.0567 | 0.0849 | 0.1131 | 30% |
| Tl–I | 3.614 | 1 | 0.0051 | 0.0154 | 0.0301 | 0.0449 | 0.0672 | 0.0895 | 33% |
| Tl–I | 3.616 | 1 | 0.0055 | 0.0173 | 0.0339 | 0.0507 | 0.0759 | 0.1011 | 34% |
| Tl–I | 3.617 | 1 | 0.0053 | 0.0166 | 0.0325 | 0.0485 | 0.0727 | 0.0968 | 31% |
| Tl–I | 3.622 | 1 | 0.0052 | 0.0160 | 0.0312 | 0.0466 | 0.0697 | 0.0929 | 35% |
| Tl–I | 3.622 | 1 | 0.0044 | 0.0127 | 0.0247 | 0.0369 | 0.0552 | 0.0735 | 38% |
| Tl–I | 3.636 | 1 | 0.0054 | 0.0170 | 0.0332 | 0.0496 | 0.0743 | 0.0990 | 32% |
| Tl–I | 3.639 | 1 | 0.0054 | 0.0169 | 0.0330 | 0.0492 | 0.0737 | 0.0982 | 32% |
| Tl–I | 3.642 | 1 | 0.0056 | 0.0180 | 0.0352 | 0.0525 | 0.0787 | 0.1048 | 29% |
| Tl–I | 3.647 | 1 | 0.0058 | 0.0189 | 0.0370 | 0.0552 | 0.0827 | 0.1102 | 30% |
| Tl–I | 3.667 | 1 | 0.0059 | 0.0195 | 0.0382 | 0.0571 | 0.0855 | 0.1139 | 25% |
| Tl–I | 3.676 | 1 | 0.0053 | 0.0163 | 0.0318 | 0.0475 | 0.0712 | 0.0948 | 30% |
| Tl–I | 3.691 | 1 | 0.0059 | 0.0193 | 0.0378 | 0.0564 | 0.0845 | 0.1126 | 24% |
| Tl–I | 3.695 | 1 | 0.0059 | 0.0191 | 0.0375 | 0.0561 | 0.0839 | 0.1118 | 27% |
| Tl–I | 3.697 | 1 | 0.0075 | 0.0273 | 0.0538 | 0.0805 | 0.1205 | 0.1607 | 8% |
| Tl–I | 3.711 | 1 | 0.0055 | 0.0174 | 0.0340 | 0.0508 | 0.0760 | 0.1013 | 29% |
| Tl–I | 3.717 | 1 | 0.0072 | 0.0253 | 0.0499 | 0.0746 | 0.1118 | 0.1490 | 13% |
| Tl–I | 3.746 | 1 | 0.0065 | 0.0224 | 0.0440 | 0.0658 | 0.0986 | 0.1314 | 17% |
| Tl–I | 3.751 | 1 | 0.0064 | 0.0217 | 0.0426 | 0.0637 | 0.0954 | 0.1271 | 20% |
| Tl–I | 3.761 | 1 | 0.0070 | 0.0247 | 0.0486 | 0.0727 | 0.1090 | 0.1452 | 11% |
| Tl–I | 3.768 | 1 | 0.0068 | 0.0236 | 0.0464 | 0.0693 | 0.1039 | 0.1384 | 12% |
| Tl–I | 3.801 | 1 | 0.0074 | 0.0264 | 0.0520 | 0.0778 | 0.1165 | 0.1553 | 28% |
| Tl–I | 3.849 | 1 | 0.0060 | 0.0195 | 0.0383 | 0.0573 | 0.0857 | 0.1143 | 20% |
| Tl–I | 3.871 | 1 | 0.0070 | 0.0246 | 0.0485 | 0.0725 | 0.1087 | 0.1448 | 10% |
| Tl–I | 3.973 | 1 | 0.0092 | 0.0349 | 0.0691 | 0.1034 | 0.1550 | 0.2066 | 2% |
| Tl–I | 3.978 | 1 | 0.0090 | 0.0340 | 0.0672 | 0.1006 | 0.1508 | 0.2010 | 4% |
| Tl–I | 4.091 | 1 | 0.0100 | 0.0391 | 0.0775 | 0.1161 | 0.1740 | 0.2319 | −2% |
| Hg–Hg | 2.576 | 1 | 0.0010 | 0.0012 | 0.0019 | 0.0028 | 0.0040 | 0.0053 | 93% |
| Tl–Tl | 3.677 | 1 | 0.0040 | 0.0119 | 0.0233 | 0.0348 | 0.0521 | 0.0694 | 44% |
| Tl–Tl | 3.708 | 1 | 0.0040 | 0.0122 | 0.0238 | 0.0355 | 0.0532 | 0.0709 | 45% |
| Tl–Tl | 3.739 | 1 | 0.0042 | 0.0129 | 0.0252 | 0.0377 | 0.0564 | 0.0752 | 42% |

Where a shell is narrow, a measurement sees its thermal σ² and the static variance of its lengths added together. By kind, and split at any gap of over 0.2 Å, these are:

| Pair | Contacts in the primitive cell | Mean length (Å) | Static variance (Å²) | Thermal σ² at 20 K (Å²) | At 300 K | Range of lengths (Å) | Range of σ² at 300 K |
| --- | --- | --- | --- | --- | --- | --- | --- |
| Rb–Mg | 8 | 4.581 | 0.0031 | 0.0075 | 0.0430 | 4.509 to 4.661 | 0.0373 to 0.0483 |
| Mg–I | 16 | 2.711 | 0.0003 | 0.0034 | 0.0070 | 2.685 to 2.739 | 0.0061 to 0.0080 |
| Rb–I from 3.73 Å | 17 | 3.819 | 0.0033 | 0.0064 | 0.0493 | 3.733 to 3.906 | 0.0353 to 0.0911 |
| Rb–I from 4.13 Å | 3 | 4.197 | 0.0039 | 0.0094 | 0.0950 | 4.127 to 4.278 | 0.0808 to 0.1221 |
| Hg–I from 2.70 Å | 2 | 2.702 | 0.0000 | 0.0014 | 0.0046 | 2.699 to 2.706 | 0.0045 to 0.0047 |
| Hg–I from 3.47 Å | 8 | 3.539 | 0.0014 | 0.0061 | 0.0578 | 3.472 to 3.587 | 0.0503 to 0.0635 |
| Tl–I | 65 | 3.604 | 0.0214 | 0.0055 | 0.0512 | 3.316 to 4.091 | 0.0271 to 0.1258 |
| Hg–Hg | 1 | 2.576 | 0.0000 | 0.0010 | 0.0028 | 2.576 to 2.576 | 0.0028 to 0.0028 |
| Tl–Tl | 3 | 3.708 | 0.0006 | 0.0040 | 0.0360 | 3.677 to 3.739 | 0.0348 to 0.0377 |

#### Pair distribution

Every pair within 13.5 Å adds a Gaussian of variance σ² at its distance. With ρᵢⱼ(r) the pairs of two elements per Å and per atom, each counted from both of its atoms, ρ the atoms per Å³ and w an element's weight, G(r) = Σ wᵢ·wⱼ·ρᵢⱼ(r)/(⟨w⟩²·r) − 4πr·ρ. Here ρ = 1/37.866. For X-rays w is taken as the atomic number, and for neutrons it is the natural element's scattering length in pymatgen's table. At 300 K, in 1/Å²:

| r (Å) | X-rays | neutrons |
| --- | --- | --- |
| 1.20 | −0.40 | −0.40 |
| 1.30 | −0.43 | −0.43 |
| 1.40 | −0.46 | −0.46 |
| 1.50 | −0.50 | −0.50 |
| 1.60 | −0.53 | −0.53 |
| 1.70 | −0.56 | −0.56 |
| 1.80 | −0.60 | −0.60 |
| 1.90 | −0.63 | −0.63 |
| 2.00 | −0.66 | −0.66 |
| 2.10 | −0.70 | −0.70 |
| 2.20 | −0.73 | −0.73 |
| 2.30 | −0.76 | −0.76 |
| 2.40 | −0.79 | −0.79 |
| 2.50 | −0.69 | −0.56 |
| 2.60 | −0.30 | 0.26 |
| 2.70 | −0.22 | 0.52 |
| 2.80 | −0.62 | −0.23 |
| 2.90 | −0.88 | −0.83 |
| 3.00 | −0.84 | −0.86 |
| 3.10 | −0.63 | −0.70 |
| 3.20 | −0.21 | −0.36 |
| 3.30 | 0.44 | 0.16 |
| 3.40 | 1.14 | 0.73 |
| 3.50 | 1.62 | 1.13 |
| 3.60 | 1.68 | 1.22 |
| 3.70 | 1.38 | 1.00 |
| 3.80 | 0.92 | 0.63 |
| 3.90 | 0.58 | 0.31 |
| 4.00 | 0.46 | 0.17 |
| 4.10 | 0.48 | 0.17 |
| 4.20 | 0.45 | 0.25 |
| 4.30 | 0.35 | 0.38 |
| 4.40 | 0.32 | 0.61 |
| 4.50 | 0.38 | 0.85 |
| 4.60 | 0.43 | 0.94 |
| 4.70 | 0.38 | 0.79 |
| 4.80 | 0.19 | 0.44 |
| 4.90 | −0.09 | 0.00 |
| 5.00 | −0.39 | −0.40 |
| 5.10 | −0.66 | −0.70 |
| 5.20 | −0.82 | −0.84 |
| 5.30 | −0.97 | −0.95 |
| 5.40 | −1.16 | −1.14 |
| 5.50 | −1.24 | −1.23 |
| 5.60 | −1.22 | −1.23 |
| 5.70 | −1.13 | −1.16 |
| 5.80 | −1.02 | −1.01 |
| 5.90 | −0.88 | −0.79 |
| 6.00 | −0.73 | −0.50 |
| 6.10 | −0.54 | −0.18 |
| 6.20 | −0.29 | 0.10 |
| 6.30 | 0.04 | 0.35 |
| 6.40 | 0.46 | 0.60 |
| 6.50 | 0.94 | 0.89 |
| 6.60 | 1.40 | 1.18 |
| 6.70 | 1.69 | 1.37 |
| 6.80 | 1.74 | 1.38 |
| 6.90 | 1.54 | 1.21 |
| 7.00 | 1.18 | 0.89 |
| 7.10 | 0.76 | 0.50 |
| 7.20 | 0.35 | 0.13 |
| 7.30 | 0.01 | −0.18 |
| 7.40 | −0.24 | −0.39 |
| 7.50 | −0.42 | −0.49 |
| 7.60 | −0.54 | −0.51 |
| 7.70 | −0.64 | −0.50 |
| 7.80 | −0.73 | −0.49 |
| 7.90 | −0.80 | −0.50 |
| 8.00 | −0.81 | −0.51 |

#### Kinetic energies and isotopes

An atom's kinetic energy K is half of its share of every mode's energy, and its mean force constant is its mass times its mean square angular frequency. K exceeds the classical 3kT/2 by an amount that, when hot, goes as the force constant over the mass, so among one element's sites the stiffest draws the heavy isotopes most. Modes too soft to count elsewhere are given their classical energy here. For a nominal isotope one unit heavier than the element's mean mass m, whether or not it has one, ln β = (K/kT − 3/2)/(m + 1), to first order in the mass. For the first site below at 300 K that is (43.199/25.852 − 1.5)/(24.30 + 1) = 6.76×10⁻³. Between two phases at equilibrium the difference of their 1000 ln β is the vibrational part of the fractionation, per thousand. In the heaviest elements the nucleus's size matters more.

| Element | Atoms | Nearest neighbour (Å) | K at 20 K (meV) | K at 300 K | K at 600 K | Force constant (N/m) | 1000 ln β at 300 K | At 600 K |
| --- | --- | --- | --- | --- | --- | --- | --- | --- |
| Mg | 1 | 2.685 | 22.064 | 43.199 | 79.810 | 87 | 6.76 | 1.72 |
| Mg | 1 | 2.698 | 22.059 | 43.181 | 79.800 | 87 | 6.73 | 1.72 |
| Mg | 1 | 2.685 | 22.088 | 43.208 | 79.815 | 88 | 6.77 | 1.73 |
| Mg | 1 | 2.692 | 22.002 | 43.166 | 79.793 | 87 | 6.71 | 1.71 |
| Rb | 1 | 3.824 | 5.234 | 39.005 | 77.670 | 15 | 0.10 | 0.03 |
| Rb | 1 | 3.733 | 5.862 | 39.076 | 77.705 | 20 | 0.13 | 0.03 |
| I | 1 | 2.685 | 6.108 | 39.208 | 77.773 | 44 | 0.13 | 0.03 |
| I | 1 | 2.698 | 6.046 | 39.191 | 77.764 | 42 | 0.12 | 0.03 |
| I | 1 | 2.721 | 6.325 | 39.205 | 77.771 | 43 | 0.13 | 0.03 |
| I | 1 | 2.727 | 6.054 | 39.181 | 77.759 | 41 | 0.12 | 0.03 |
| I | 1 | 3.316 | 5.984 | 39.093 | 77.714 | 32 | 0.10 | 0.02 |
| I | 1 | 2.699 | 7.205 | 39.318 | 77.827 | 55 | 0.16 | 0.04 |
| I | 1 | 3.334 | 5.870 | 39.078 | 77.706 | 30 | 0.09 | 0.02 |
| I | 1 | 2.706 | 7.221 | 39.315 | 77.826 | 54 | 0.16 | 0.04 |
| I | 1 | 2.698 | 6.402 | 39.226 | 77.782 | 46 | 0.14 | 0.03 |
| I | 1 | 2.730 | 6.138 | 39.183 | 77.760 | 41 | 0.12 | 0.03 |
| I | 1 | 2.692 | 6.161 | 39.206 | 77.772 | 44 | 0.13 | 0.03 |
| I | 1 | 2.732 | 6.187 | 39.188 | 77.762 | 42 | 0.12 | 0.03 |
| I | 1 | 2.699 | 6.111 | 39.198 | 77.768 | 43 | 0.13 | 0.03 |
| I | 1 | 2.716 | 6.023 | 39.182 | 77.760 | 41 | 0.12 | 0.03 |
| I | 1 | 2.709 | 6.182 | 39.196 | 77.767 | 43 | 0.13 | 0.03 |
| I | 1 | 2.713 | 6.076 | 39.185 | 77.761 | 41 | 0.12 | 0.03 |
| I | 1 | 2.685 | 6.159 | 39.213 | 77.776 | 44 | 0.13 | 0.03 |
| I | 1 | 2.739 | 6.348 | 39.204 | 77.770 | 43 | 0.13 | 0.03 |
| I | 1 | 2.708 | 6.279 | 39.207 | 77.772 | 44 | 0.13 | 0.03 |
| I | 1 | 2.726 | 6.298 | 39.203 | 77.770 | 43 | 0.13 | 0.03 |
| Hg | 1 | 2.576 | 6.567 | 39.369 | 77.854 | 95 | 0.11 | 0.03 |
| Hg | 1 | 2.576 | 6.572 | 39.374 | 77.857 | 96 | 0.11 | 0.03 |
| Tl | 1 | 3.513 | 3.656 | 38.863 | 77.598 | 14 | 0.02 | 0.00 |
| Tl | 1 | 3.334 | 4.141 | 38.905 | 77.620 | 21 | 0.02 | 0.01 |
| Tl | 1 | 3.391 | 4.068 | 38.898 | 77.616 | 19 | 0.02 | 0.01 |
| Tl | 1 | 3.316 | 4.203 | 38.911 | 77.622 | 22 | 0.03 | 0.01 |
| Tl | 1 | 3.350 | 4.090 | 38.900 | 77.617 | 20 | 0.02 | 0.01 |
| Tl | 1 | 3.405 | 4.091 | 38.901 | 77.618 | 20 | 0.02 | 0.01 |
| Tl | 1 | 3.474 | 4.112 | 38.903 | 77.618 | 20 | 0.02 | 0.01 |
| Tl | 1 | 3.546 | 3.951 | 38.887 | 77.611 | 18 | 0.02 | 0.01 |

### Limits

As a test, six supercells were drawn from the harmonic phonons' own distribution of displacements, with zero-point motion. This is the rms force that the harmonic constants miss in them, as a share of the whole, at the first of 100, 300 and 600 K where it passes 40%. The test's supercell is smaller than the phonons', and has harmonic constants of its own. A large share need not shift an element's mean frequency much.

| T (K) | All atoms of ordering F1-1 | Mg | Rb | I | Hg | Tl |
| --- | --- | --- | --- | --- | --- | --- |
| 300 | 43% | 31% | 55% | 42% | 38% | 58% |

| T (K) | All atoms of ordering F1-2 | Mg | Rb | I | Hg | Tl |
| --- | --- | --- | --- | --- | --- | --- |
| 300 | 43% | 31% | 53% | 43% | 38% | 57% |

The motion is harmonic, so the peaks are symmetric. These values have no error bar of their own. For these phonons DFT's structure of ordering F1-2 was relaxed afresh in the learned potential, which changed it by −2.6% in volume and up to 0.49 Å in an atom's place. The phonons are those of the result, which can differ from the search's structure too. In ordering F1-1 43% of the rms force at 300 K isn't harmonic, so its values at that temperature and above are rough. In ordering F1-2 43% of the rms force at 300 K isn't harmonic, so its values at that temperature and above are rough. No separate long-range electric term is added to the phonons, so the splitting of longitudinal from transverse optical modes is missing at Γ and rough near it. Neutrons are strongly absorbed by natural Hg, and that absorption is left out.
